# Simulated properties of CsRbTlCoCl6, polymorph F1 (part 5 of 5)

The nominal charges in CsRbTlCoCl6 are Cs +1, Rb +1, Tl +1, Co +3 and Cl -1. A structure search gave the polymorphs and their orderings their names. “The learned potential” is the interatomic potential of that search. PET-MAD and PET-OMat are open learned potentials, and are named wherever they're used. These logs supplement a report on the compound, whose other calculations supply the inputs that aren't derived here.

F1-1, one ordering of polymorph F1, as relaxed in r²SCAN+rVV10 with no U, in fractional coordinates:
P-1; a 10.430, b 11.644, c 12.156, α 116.0, β 101.6, γ 105.7
Cs 2i 0.560 0.769 0.211
Cs 2i 0.369 0.562 0.635
Rb 2i 0.255 0.995 0.249
Rb 2i 0.937 0.231 0.287
Tl 2i 0.871 0.584 0.111
Tl 1b 0.000 0.000 0.500
Tl 1d 0.500 0.000 0.000
Co 2i 0.754 0.286 0.613
Co 2i 0.764 0.732 0.893
Cl 2i 0.727 0.694 0.689
Cl 2i 0.600 0.581 0.915
Cl 2i 0.740 0.940 0.994
Cl 2i 0.806 0.337 0.824
Cl 2i 0.925 0.922 0.257
Cl 2i 0.766 0.072 0.513
Cl 2i 0.977 0.731 0.964
Cl 2i 0.585 0.088 0.244
Cl 2i 0.837 0.758 0.436
Cl 2i 0.084 0.572 0.418
Cl 2i 0.466 0.726 0.457
Cl 2i 0.332 0.759 0.944
Cs has 9 Cl at 3.37–4.01 Å; Rb has 9 Cl at 3.29–3.93 Å; Tl has 6 Cl at 2.53–3.66 Å (uncounted ones from 3.72); Co has 4 Cl at 2.23–2.30 Å.
By those neighbours, the Cs polyhedra share corners, edges and faces with one another and form sheets; the Rb polyhedra share corners, edges and faces with one another and form sheets; the Tl polyhedra share corners and edges with one another and form sheets; no two Co share an anion. All the bonds between cations and anions together form a three-dimensional network.

A calculation below may use another cell or other axes, or relax the structure again.

## Native point defects in polymorph F1 of CsRbTlCoCl₆

### The set-up

The host is state F1-1, which belongs to polymorph F1. Its space group is P-1, with 40 atoms in its smallest cell. Only one of the polymorph's orderings was used, and it stands for orderings with 28% of the weight at 300 K.

Each defect is put in a supercell of 80 atoms, whose edges are 12.62, 13.36 and 14.34 Å and whose angles are 93.5°, 98.7° and 95.2°. A defect lies 12.62 Å from its nearest image. The supercell's vectors are the rows (0, −1, −1), (1, 1, 0) and (1, 0, 1) in the small cell's. The cell is held at the perfect crystal's size and shape, as suits a dilute defect, and all the atoms move, with no symmetry imposed.

The energies are from VASP in r²SCAN+rVV10, with plane waves to 330 eV and lighter PAW datasets than the crystal's own relaxation had, as is usual for supercells. The supercell has one k-point, (0.230, −0.230, 0.250), chosen so that the waves of the shortest lattice vectors are small there, which is meant to average a defect level's dispersion. A second point, (0.230, −0.313, −0.125), is used to measure the error of that choice. VASP's output for the small cell, with these settings, ended as follows.

```
       N       E                     dE             d eps       ncg     rms          rms(c)
...
DAV:  29    -0.614962222328E+03   -0.10399E-03   -0.22926E-05  7890   0.384E-02    0.272E-02
DAV:  30    -0.614962499906E+03   -0.27758E-03   -0.29486E-04 13050   0.133E-01    0.402E-02
DAV:  31    -0.614962689036E+03   -0.18913E-03   -0.25301E-04 12680   0.101E-01    0.442E-02
DAV:  32    -0.614962789954E+03   -0.10092E-03   -0.10258E-04 10760   0.612E-02    0.282E-02
DAV:  33    -0.614962866105E+03   -0.76151E-04   -0.12336E-04 11280   0.756E-02    0.187E-02
DAV:  34    -0.614962917919E+03   -0.51814E-04   -0.20739E-04 11930   0.108E-01    0.210E-02
DAV:  35    -0.614962967613E+03   -0.49694E-04   -0.12914E-04 10880   0.464E-02    0.132E-02
DAV:  36    -0.614962981641E+03   -0.14028E-04   -0.95338E-06  6600   0.237E-02
   1 F= -.61496298E+03 E0= -.61496298E+03  d E =-.193135E-20  mag=    -0.0000

  free  energy   TOTEN  =      -614.96298164 eV
  energy  without entropy=     -614.96298164  energy(sigma->0) =     -614.96298164
```

The perfect supercell's runs took 16 min of wall time on 60 CPU cores. VASP's last iterations for it, and its energy in eV, were these.

```
       N       E                     dE             d eps       ncg     rms          rms(c)
...
DAV:  15    -0.122995377249E+04   -0.13873E-02   -0.81570E-03  1755   0.184E-01    0.419E-01
DAV:  16    -0.122995323665E+04    0.53584E-03   -0.28522E-03  1725   0.111E-01    0.279E-01
DAV:  17    -0.122995357344E+04   -0.33678E-03   -0.16333E-03  1470   0.763E-02    0.170E-01
DAV:  18    -0.122995440003E+04   -0.82660E-03   -0.11552E-03   990   0.118E-01    0.104E-01
DAV:  19    -0.122995485642E+04   -0.45638E-03   -0.13651E-03  1470   0.713E-02    0.145E-01
DAV:  20    -0.122995486007E+04   -0.36548E-05   -0.85876E-05   780   0.260E-02
   1 F= -.12299549E+04 E0= -.12299549E+04  d E =-.129997E-24  mag=     0.0000

  free  energy   TOTEN  =     -1229.95486007 eV
  energy  without entropy=    -1229.95486007  energy(sigma->0) =    -1229.95486007
```

With the second sampling of k, which measures the error of the first, it gave this.

```
   1 F= -.12299486E+04 E0= -.12299486E+04  d E =-.162094E-23  mag=    -0.0000
```

Its levels round the gap, in eV, were these.

```
 spin component 1
 k-point     1 :       0.2300   -0.2300    0.2500
  band No.  band energies     occupation
    315      -0.3406      1.00000
    316      -0.3262      1.00000
    317      -0.3030      1.00000
    318      -0.2998      1.00000
    319      -0.2394      1.00000
    320      -0.2308      1.00000
    321       1.8916      0.00000
    322       1.9496      0.00000
    323       2.0925      0.00000
    324       2.0977      0.00000
    325       3.2551      0.00000
    326       3.2553      0.00000
 spin component 2
 k-point     1 :       0.2300   -0.2300    0.2500
  band No.  band energies     occupation
    315      -0.3399      1.00000
    316      -0.3254      1.00000
    317      -0.3025      1.00000
    318      -0.2993      1.00000
    319      -0.2385      1.00000
    320      -0.2301      1.00000
    321       1.8917      0.00000
    322       1.9496      0.00000
    323       2.0923      0.00000
    324       2.0976      0.00000
    325       3.2543      0.00000
    326       3.2548      0.00000
```

It printed this electrostatic potential at each atom, as an electron's energy in eV. Its atoms are Cl 1 to 48, Co 49 to 56, Rb 57 to 64, Cs 65 to 72 and Tl 73 to 80.

```
       1 -97.0397       2 -97.1300       3 -97.5099       4 -97.3084       5 -97.4597
       6 -97.1287       7 -97.4941       8 -96.9739       9 -97.5273      10 -97.3476
      11 -96.9743      12 -97.3469      13 -97.3072      14 -96.9584      15 -97.4937
      16 -97.0400      17 -97.5266      18 -96.9580      19 -97.5123      20 -96.8151
      21 -97.4615      22 -97.2846      23 -96.8151      24 -97.2850      25 -97.0385
      26 -97.1295      27 -97.5093      28 -97.3087      29 -97.4598      30 -97.1289
      31 -97.4942      32 -96.9728      33 -97.5259      34 -97.3466      35 -96.9747
      36 -97.3463      37 -97.3072      38 -96.9594      39 -97.4931      40 -97.0398
      41 -97.5256      42 -96.9565      43 -97.5109      44 -96.8150      45 -97.4608
      46 -97.2845      47 -96.8143      48 -97.2841      49 -92.6238      50 -92.6472
      51 -92.6464      52 -92.6245      53 -92.6235      54 -92.6457      55 -92.6465
      56 -92.6244      57 -15.4506      58 -15.5023      59 -15.5024      60 -15.4508
      61 -15.4522      62 -15.5027      63 -15.5015      64 -15.4520      65 -54.3958
      66 -54.5882      67 -54.5861      68 -54.3980      69 -54.3982      70 -54.5859
      71 -54.5859      72 -54.3973      73 -93.6255      74 -93.6250      75 -94.5471
      76 -94.5824      77 -93.6249      78 -93.6230      79 -94.5466      80 -94.5806
```

With these settings the largest force in the small cell was 0.176 eV/Å, so its atoms were relaxed again, which left 0.018 eV/Å on a 3×3×3 mesh. All the work on the small cell took 40 min of wall time on 60 CPU cores. The perfect supercell's energy is −1229.9549 eV, or −15.3744 eV per atom, against −614.9630/40 = −15.3741 from the small cell on that mesh. Defects are compared with the perfect supercell, and the second sampling shows how much of that difference cancels. The ions' moments start with 2 Co up and 2 Co down in the cell of 40 atoms, an order taken from the study of its magnetism. A Hubbard term is added, with U − J = 2.2 eV on the d shell of Co (fitted so that the shell has HSE06's moment), in the crystal and in every phase that holds that element.

A defect's formation energy is

E_f = E_defect − E_perfect + E_corr − Σ n_i μ_i + q (E_v + E_F),

where n_i atoms of element i are added from a reservoir at the chemical potential μ_i, q is the defect's charge, E_v is the top of the valence band, E_F is the Fermi level above it, and E_corr removes what the charge owes to the cell's finite size. The sections that follow find each term.

### The band edges and the screening

These are the small cell's levels, in eV, at the k-points that hold the valence band's top and the conduction band's bottom.

```
 spin component 2
 k-point    13 :       0.3333   -0.3333    0.3333
  band No.  band energies     occupation
    157      -0.4470      1.00000
    158      -0.3372      1.00000
    159      -0.2996      1.00000
    160      -0.2236      1.00000
    161       1.9725      0.00000
    162       2.0632      0.00000
    163       3.2533      0.00000

 spin component 1
 k-point     2 :       0.0000    0.0000    0.0000
  band No.  band energies     occupation
    158      -0.3441      1.00000
    159      -0.3263      1.00000
    160      -0.2489      1.00000
    161       1.8759      0.00000
    162       2.1151      0.00000
    163       3.2555      0.00000
    164       3.2649      0.00000
```

In the small cell the valence band's top is at −0.224 eV and the conduction band's bottom at 1.876 eV, from the cell's mean electrostatic potential. That is a gap of 2.10 eV with the Hubbard term, against 1.21 eV with the fuller PAW datasets and cutoff of the crystal's own relaxation and no such term, where the spins were also parallel.

The edges aren't shifted to a hybrid functional's here, so E_v = −0.224 eV and the gap of 2.10 eV are those of r²SCAN+rVV10+U. The calculation of the optical properties, which has its error bar, gave this polymorph an HSE06 gap of 2.69 eV, 0.59 eV wider than the one used here. So a level's distance from an edge may be off by about that much, and the free carriers are probably overcounted.

A charged defect is screened by both the electrons and the relaxed ions, so its correction needs the static permittivity.

The tensor is the one that DFT gave for this polymorph's dielectric response, and its principal values are 6.0, 7.7 and 9.0.

| Static permittivity | x | y | z |
|---|---|---|---|
| x | 7.72 | −1.23 | −0.66 |
| y | −1.23 | 6.98 | 0.13 |
| z | −0.66 | 0.13 | 8.03 |

### The chemical potentials

The potentials must add up to the crystal's energy, and mustn't be so high that another phase would grow instead. From the competing phases that the structure search had relaxed in its learned potential, those that bound this region were picked, with the pure elements, and calculated with the supercells' settings. Each takes the form that that potential puts lowest at 0 K, or a nearly equal one, so molecular elements are solids or lone molecules with no thermal energy. A U suits ions and not metals, so the pure metals that have one, and their alloys, may be far too high, the more so if they ran without moments. That shifts their Δμ and every value against the pure elements, but cancels under any condition that those phases don't bound. A phase whose cell had already been relaxed in DFT, for the crystal's stability, keeps that cell, and only its atoms move. A large or difficult phase's cell was relaxed in the machine-learned potential that the table names, and only its atoms in DFT.

VASP's last line for each phase is this, with the cell that it's for.

```
Cl4             1 F= -.23795499E+02 E0= -.23795499E+02  d E =-.137388E-20
Cl16Co4Cs8      1 F= -.38976310E+03 E0= -.38976310E+03  d E =-.117003E-12  mag=    12.0010
Cl6Co2Cs2       1 F= -.12481611E+03 E0= -.12481611E+03  d E =-.855880E-15  mag=     6.0002
Cl6Co2Rb2       1 F= -.10247555E+03 E0= -.10247555E+03  d E =-.328411E-17  mag=     6.0000
Co1Cl2          1 F= -.27122623E+02 E0= -.27122623E+02  d E =-.153637E-33  mag=     3.0000
Cs6Co2Cl10      1 F= -.26482107E+03 E0= -.26482107E+03  d E =-.158955E-23  mag=     5.9999
Co4Tl4Cl12      1 F= -.35270950E+03 E0= -.35270950E+03  d E =-.190161E-26  mag=    12.0000
Cs2Rb4Co2Cl10   1 F= -.22064900E+03 E0= -.22064900E+03  d E =-.263691E-12  mag=     5.9996
Rb6Co2Cl10      1 F= -.19830108E+03 E0= -.19830108E+03  d E =-.367587E-22  mag=     5.9998
Tl64Cl96        1 F= -.41124883E+04 E0= -.41124883E+04  d E =-.179192E-18
Rb1Cl1          1 F= -.23873168E+02 E0= -.23873168E+02  d E =-.101457E-27
Tl4Cl8          1 F= -.26953367E+03 E0= -.26953367E+03  d E =-.750515E-15
Tl1Cl1          1 F= -.60970638E+02 E0= -.60970638E+02  d E =-.955820E-38
Cl18Cs6Tl4      1 F= -.50758389E+03 E0= -.50758389E+03  d E =-.195733E-36
Cs8Tl4Cl20      1 F= -.57766579E+03 E0= -.57766579E+03  d E =-.904326E-22
Cl24Rb12Tl4     1 F= -.58475338E+03 E0= -.58475338E+03  d E =-.628254E-14
Cs11Tl6Cl29     1 F= -.83136906E+03 E0= -.83136906E+03  d E =-.273387E-24
Co2             1 F= -.22767456E+02 E0= -.22764840E+02  d E =-.523210E-02  mag=     3.6702
Cs1             1 F= -.24565724E+02 E0= -.24560810E+02  d E =-.982762E-02
Cs24Tl8Cl48     1 F= -.14353209E+04 E0= -.14353209E+04  d E =-.966823E-30
Rb2Tl2Cl8       1 F= -.19572811E+03 E0= -.19572811E+03  d E =-.497299E-18
Rb1             1 F= -.13636544E+02 E0= -.13634711E+02  d E =-.366629E-02
Tl2             1 F= -.10563659E+03 E0= -.10563469E+03  d E =-.380432E-02
```

A phase's energy is its E0 over its atoms, and its formation energy is that less the pure elements' in the same proportions. For the crystal that is −15.3741 − (0.1000 × (−24.5608) + 0.1000 × (−13.6347) + 0.1000 × (−52.8173) + 0.1000 × (−11.3824) + 0.6000 × (−5.9489)) = −1.565 eV per atom.

| Phase | Space group | Energy (eV/atom) | Formation energy (eV/atom) | In the learned potential | Source | Wall time |
|---|---|---|---|---|---|---|
| Cl | Cmce | −5.9489 | 0.000 | 0.000 | DFT | 3 min on 16 CPU cores, with the cell's relaxation |
| Cs₂CoCl₄ | Pnma | −13.9201 | −1.877 | −1.761 | DFT | 8 min on 60 CPU cores, with the cell held |
| CsCoCl₃ | P6_3/mmc | −12.4816 | −1.724 | −1.567 | DFT | 3 min on 16 CPU cores, with the cell held |
| RbCoCl₃ | P6_3/mmc | −10.2476 | −1.675 | −1.520 | DFT | 4 min on 16 CPU cores, with the cell held |
| CoCl₂ | R-3m | −9.0409 | −1.281 | −1.001 | DFT | 8 min on 16 CPU cores, with the cell's relaxation |
| Cs₃CoCl₅ | I4/mcm | −14.7123 | −1.956 | −1.866 | DFT | 21 min on 60 CPU cores, with the cell's relaxation |
| TlCoCl₃ | Pnma | −17.6355 | −1.226 | −1.018 | DFT | 75 min on 60 CPU cores, with the cell's relaxation |
| CsRb₂CoCl₅ | I4/mcm | −12.2583 | −1.930 | −1.845 | DFT | 46 min on 60 CPU cores, with the cell's relaxation |
| Rb₃CoCl₅ | I4/mcm | −11.0167 | −1.902 | −1.819 | DFT | 76 min on 60 CPU cores, with the cell's relaxation |
| Tl₂Cl₃ | Pnma | −25.7031 | −1.007 | −0.915 | DFT, in PET-MAD's cell | 50 min on 60 CPU cores, with the cell held |
| RbCl | Fm-3m | −11.9366 | −2.145 | −2.170 | DFT | 2 min on 16 CPU cores, with the cell's relaxation |
| TlCl₂ | I4_1/a | −22.4611 | −0.889 | −0.834 | DFT | 6 min on 16 CPU cores, with the cell's relaxation |
| TlCl | Pm-3m | −30.4853 | −1.102 | −0.981 | DFT | 1 min on 16 CPU cores, with the cell's relaxation |
| Cs₃Tl₂Cl₉ | R-3c | −18.1280 | −1.495 | −1.451 | DFT | 2 min on 60 CPU cores, with the cell held |
| Cs₂TlCl₅ | Pnma | −18.0521 | −1.592 | −1.552 | DFT | 8 min on 60 CPU cores, with the cell's relaxation |
| Rb₃TlCl₆ | P2_1/c | −14.6188 | −1.677 | −1.652 | DFT | 8 min on 60 CPU cores, with the cell held |
| Cs₁₁Tl₆Cl₂₉ | C2/m | −18.0732 | −1.560 | −1.521 | DFT, in PET-MAD's cell | 9 min on 60 CPU cores, with the cell held |
| Co | P-3m1 | −11.3824 | 0.000 | 0.000 | DFT | 5 min on 16 CPU cores, with the cell's relaxation |
| Cs | Im-3m | −24.5608 | 0.000 | 0.000 | DFT | 1 min on 16 CPU cores, with the cell's relaxation |
| Cs₃TlCl₆ | Pbcm | −17.9415 | −1.722 | −1.691 | DFT, in PET-MAD's cell | 23 min on 60 CPU cores, with the cell held |
| RbTlCl₄ | I4_1/a | −16.3107 | −1.269 | −1.254 | DFT | 8 min on 16 CPU cores, with the cell's relaxation |
| Rb | I4/mmm | −13.6347 | 0.000 | 0.000 | DFT | 42 s on 16 CPU cores, with the cell held |
| Tl | P6_3/mmc | −52.8173 | 0.000 | 0.000 | DFT | 3 min on 16 CPU cores, with the cell's relaxation |
| CsRbTlCoCl₆ | P-1 | −15.3741 | −1.565 |  | DFT |  |

With these settings the crystal lies 24 meV per atom above a mixture of CsCoCl₃, Tl₂Cl₃ and Rb₃TlCl₆, so no chemical potentials make it stable. A choice has to be made, and the one made here is to raise every other phase by those 24 meV per atom. The crystal then just touches that mixture, and the potentials can move only as far as the mixture's own can. This describes a metastable crystal that is kept from splitting, and a potential can exceed its pure element's by that much.

Writing Δμ for a potential less the pure element's, the crystal requires 0.1000 Δμ(Cs) + 0.1000 Δμ(Rb) + 0.1000 Δμ(Tl) + 0.1000 Δμ(Co) + 0.6000 Δμ(Cl) = −1.565 eV. The region's corners are these, in eV.

| Δμ(Cs) | Δμ(Rb) | Δμ(Tl) | Δμ(Co) | Δμ(Cl) | Phases that it touches |
|---|---|---|---|---|---|
| −4.06 | −3.82 | −1.58 | −2.69 | −0.58 | CsCoCl₃, RbCoCl₃, TlCoCl₃, Tl₂Cl₃, Cs₃Tl₂Cl₉, Rb₃TlCl₆ |
| −4.03 | −3.79 | −1.56 | −2.67 | −0.60 | CsCoCl₃, RbCoCl₃, Tl₂Cl₃, TlCl, Cs₃Tl₂Cl₉, Rb₃TlCl₆ |

So the neighbouring phases leave the potentials no room, and there is only one condition, fixed by those rival phases.

### Choosing each defect's site

The small cell has 21 distinct sites, and the widest corners of the atoms' Voronoi cells give 8 distinct voids. Its vectors are (10.430, 0.047, 0.016), (−3.205, 11.194, 0.020) and (−2.427, −6.251, 10.140) Å.

| Site | Fractional coordinates | In the small cell | Nearest atom (Å) |
|---|---|---|---|
| Cs1 | 0.560 0.769 0.211 | 2 |  |
| Cs2 | 0.369 0.562 0.635 | 2 |  |
| Rb1 | 0.255 0.995 0.249 | 2 |  |
| Rb2 | 0.937 0.231 0.287 | 2 |  |
| Tl1 | 0.871 0.584 0.111 | 2 |  |
| Tl2 | 0.000 0.000 0.500 | 1 |  |
| Tl3 | 0.500 0.000 0.000 | 1 |  |
| Co1 | 0.754 0.286 0.613 | 2 |  |
| Co2 | 0.764 0.732 0.893 | 2 |  |
| Cl1 | 0.727 0.694 0.689 | 2 |  |
| Cl2 | 0.600 0.581 0.915 | 2 |  |
| Cl3 | 0.740 0.940 0.994 | 2 |  |
| Cl4 | 0.806 0.337 0.824 | 2 |  |
| Cl5 | 0.925 0.922 0.257 | 2 |  |
| Cl6 | 0.766 0.072 0.513 | 2 |  |
| Cl7 | 0.977 0.731 0.964 | 2 |  |
| Cl8 | 0.585 0.088 0.244 | 2 |  |
| Cl9 | 0.837 0.758 0.436 | 2 |  |
| Cl10 | 0.084 0.572 0.418 | 2 |  |
| Cl11 | 0.466 0.726 0.457 | 2 |  |
| Cl12 | 0.332 0.759 0.944 | 2 |  |
| void 1 | 0.462 0.944 0.392 | 2 | 2.85 |
| void 2 | 0.043 0.046 0.114 | 2 | 2.84 |
| void 3 | 0.677 0.529 0.209 | 2 | 2.61 |
| void 4 | 0.822 0.490 0.264 | 2 | 2.61 |
| void 5 | 0.078 0.579 0.821 | 2 | 2.51 |
| void 6 | 0.612 0.420 0.017 | 2 | 2.51 |
| void 7 | 0.170 0.601 0.709 | 2 | 2.49 |
| void 8 | 0.579 0.604 0.308 | 2 | 2.48 |

Every vacancy, interstitial and antisite was first relaxed, shaken and neutral, in the potential PET-MAD, with the far atoms held, and the lowest site of each kind went on to DFT. Cations and anions were put on one another's sites only where their electronegativities are close. Such a potential knows no charge states, so a charged defect may prefer another site. The table gives the energy that it returned for each, in eV, with a star where the relaxation hadn't ended. The perfect supercell's was −305.140.

| Defect | Sites | Chosen |
|---|---|---|
| Cs vacancy | Cs1 −299.796; Cs2 −299.721 | Cs1 |
| Cs interstitial | void 1 −307.542; void 2 −307.555; void 3 −307.737; void 4 −308.401*; void 5 −308.180*; void 6 −307.887*; void 7 −308.210; void 8 −307.774* | void 4 |
| Cs-on-Rb antisite | Rb1 −305.044; Rb2 −305.137 | Rb2 |
| Cs-on-Tl antisite | Tl1 −305.594; Tl2 −305.644*; Tl3 −305.165 | Tl2 |
| Cs-on-Co antisite | Co1 −299.533*; Co2 −298.836* | Co1 |
| Rb vacancy | Rb1 −299.822; Rb2 −299.817 | Rb1 |
| Rb interstitial | void 1 −307.794; void 2 −307.763; void 3 −308.140; void 4 −308.706*; void 5 −308.630*; void 6 −308.201*; void 7 −308.512*; void 8 −308.124 | void 4 |
| Rb-on-Cs antisite | Cs1 −305.115; Cs2 −305.179 | Cs2 |
| Rb-on-Tl antisite | Tl1 −305.644; Tl2 −305.772; Tl3 −305.459 | Tl2 |
| Rb-on-Co antisite | Co1 −299.763*; Co2 −299.158 | Co1 |
| Tl vacancy | Tl1 −300.200; Tl2 −300.904; Tl3 −300.857 | Tl2 |
| Tl interstitial | void 1 −308.450; void 2 −308.481; void 3 −308.052; void 4 −308.277; void 5 −308.237; void 6 −308.101; void 7 −308.330; void 8 −307.858* | void 2 |
| Tl-on-Cs antisite | Cs1 −304.553; Cs2 −304.676 | Cs2 |
| Tl-on-Rb antisite | Rb1 −304.606; Rb2 −304.582 | Rb1 |
| Tl-on-Co antisite | Co1 −300.711*; Co2 −300.582 | Co1 |
| Co vacancy | Co1 −294.669; Co2 −294.408 | Co1 |
| Co interstitial | void 1 −312.533; void 2 −312.623; void 3 −310.701*; void 4 −311.846; void 5 −311.576*; void 6 −310.929*; void 7 −311.809; void 8 −311.846* | void 2 |
| Co-on-Cs antisite | Cs1 −306.678; Cs2 −307.277 | Cs2 |
| Co-on-Rb antisite | Rb1 −306.560; Rb2 −306.838 | Rb2 |
| Co-on-Tl antisite | Tl1 −308.644*; Tl2 −309.015; Tl3 −308.726 | Tl2 |
| Cl vacancy | Cl1 −301.602; Cl2 −301.522; Cl3 −301.683; Cl4 −301.636; Cl5 −301.627*; Cl6 −301.858; Cl7 −301.651; Cl8 −301.400*; Cl9 −302.232; Cl10 −301.806; Cl11 −301.746*; Cl12 −302.128 | Cl9 |
| Cl interstitial | void 1 −308.219*; void 2 −308.246*; void 3 −306.614; void 4 −306.696; void 5 −306.671; void 6 −306.677; void 7 −306.706; void 8 −306.608 | void 2 |

Together these 88 relaxations took 3 min of wall time on 60 CPU cores.

As a check on that choice, the same relaxations were made in PET-OMat. The two potentials move the perfect crystal's atoms from DFT's places by 0.63 and 0.03 Å (root mean square). Where the second prefers another site, that one went to DFT too, and the lower energy counts.

| Defect | Sites |
|---|---|
| Cs vacancy | Cs1 −271.307; Cs2 −271.322 |
| Cs interstitial | void 1 −277.553; void 2 −277.433; void 3 −277.659*; void 4 −277.000; void 5 −277.421*; void 6 −276.994*; void 7 −277.044; void 8 −277.285* |
| Cs-on-Rb antisite | Rb1 −275.521; Rb2 −275.549 |
| Cs-on-Tl antisite | Tl1 −276.175; Tl2 −274.556; Tl3 −274.767 |
| Cs-on-Co antisite | Co1 −270.311; Co2 −270.198* |
| Rb vacancy | Rb1 −271.211; Rb2 −271.222 |
| Rb interstitial | void 1 −277.925; void 2 −277.860; void 3 −277.317; void 4 −277.678*; void 5 −277.815*; void 6 −277.364*; void 7 −277.437; void 8 −277.627* |
| Rb-on-Cs antisite | Cs1 −275.699; Cs2 −275.666 |
| Rb-on-Tl antisite | Tl1 −276.233; Tl2 −275.036; Tl3 −275.193 |
| Rb-on-Co antisite | Co1 −270.747; Co2 −270.513* |
| Tl vacancy | Tl1 −272.011; Tl2 −270.577; Tl3 −270.562 |
| Tl interstitial | void 1 −277.597; void 2 −277.561; void 3 −277.170; void 4 −277.519*; void 5 −277.584; void 6 −277.205; void 7 −277.425*; void 8 −277.313* |
| Tl-on-Cs antisite | Cs1 −275.032; Cs2 −275.026 |
| Tl-on-Rb antisite | Rb1 −274.996; Rb2 −274.996 |
| Tl-on-Co antisite | Co1 −270.407; Co2 −270.384 |
| Co vacancy | Co1 −266.703; Co2 −266.655 |
| Co interstitial | void 1 −280.905; void 2 −281.205; void 3 −280.641; void 4 −281.042; void 5 −281.572; void 6 −280.464; void 7 −281.403*; void 8 −280.701* |
| Co-on-Cs antisite | Cs1 −277.368*; Cs2 −277.246* |
| Co-on-Rb antisite | Rb1 −277.766*; Rb2 −277.071 |
| Co-on-Tl antisite | Tl1 −278.362; Tl2 −280.058; Tl3 −279.977 |
| Cl vacancy | Cl1 −272.401; Cl2 −271.809; Cl3 −271.967*; Cl4 −272.311; Cl5 −272.710; Cl6 −272.010; Cl7 −272.060; Cl8 −272.880; Cl9 −272.529; Cl10 −271.804; Cl11 −272.010; Cl12 −272.523 |
| Cl interstitial | void 1 −277.171; void 2 −277.174; void 3 −276.659; void 4 −276.487; void 5 −276.617; void 6 −276.782; void 7 −276.476*; void 8 −276.713 |

Together these 88 relaxations took 2 min of wall time on 60 CPU cores.

### How a charged supercell is read

A charged supercell has a neutralising background, and its charge meets its own images. The correction is that of Kumagai and Oba: the energy of a point charge's lattice in the permittivity above is taken away, and so is q times the constant by which the potential at the far atoms differs from that point charge's. The scatter about that constant, to which strain, shifted layers and any carrier held far from the defect also add, goes into the error bar. One thing is added to their method. A host atom whose potential misses the far atoms' median by over 1.5 V, and five times their median miss, has usually changed its charge or its bonds. So it and its nearest neighbours aren't counted among the far atoms.

Each defect's orbitals are measured from the perfect supercell's highest filled level, −0.230 eV, after aligning the two cells' mean potentials. Those well inside its gap, which ends at 2.12 eV on this scale, are listed, with the last filled and first empty ones. That highest level isn't E_v, since the supercell's one k-point misses the true band edges. In the same functional those lie at 0.01 and 2.11 eV on this scale. Atoms are numbered as in each supercell.

An orbital spans 1/Σw² atoms, where w are its shares in the atoms' spheres. The perfect supercell's highest filled and lowest empty orbitals span 8.8 and 12.5. A carrier counts as gone to a band if its orbital spans over 40% as many atoms as that band's, and lies no more than 0.35 eV into the gap from it. If the orbital closely resembles the band's own, twice that depth is allowed. An orbital that spans at most 12 atoms, and is centred within 3.2 Å of the defect, always counts as the defect's own. So does one that is mostly on a single ion, or whose band's edge is itself a level of single ions.

### The defects, one by one

Each energy's error bar adds these in quadrature, in this order: its change with the second sampling of k, the charge times the scatter of the far atoms' potentials, and the energy that the optimiser still expected to gain, or that of the last three steps where a large force was left. The sum goes up to the next 0.01 eV, unless it's within 0.003 eV of the one below, and is never under 0.01 eV. In VASP's lines F is the free energy and E0 the energy without smearing, which is the one used, and the count of steps starts again whenever the program did. Each defect's first charges were guessed from its ions' nominal charges or valence electrons, and go up to three steps towards neutral or just past it. The cheaper defects at least got a further charge where the last was stable and wouldn't repel another carrier, or lost a carrier to a band, and some a second start where two charges had relaxed to different structures. Where a cation can lose or gain a lone pair, a charge two away from the nominal one was also started that way, though its carriers may have ended elsewhere, as its orbitals show. A transition level's error bar is found in the same way, from the difference of its two states' changes with k and from their other parts, over the change of charge.

The nominal charges, +1 for Cs, +1 for Rb, +1 for Tl, +3 for Co and −1 for Cl, balance the formula and choose the charges and dopants that are tried. They needn't be the ions' real ones.

#### The Cs vacancy, on site Cs1

##### Charge +1, started with one Tl oxidised by two

VASP printed this energy after each step of the relaxation, in eV, and then these last iterations.

```
   1 F= -.11981833E+04 E0= -.11981723E+04  d E =-.219328E-01  mag=    -0.0021
   1 F= -.11994086E+04 E0= -.11993981E+04  d E =-.119941E+04  mag=     0.1057
   2 F= -.11994577E+04 E0= -.11994476E+04  d E =-.119946E+04  mag=     0.0677
   3 F= -.11994682E+04 E0= -.11994586E+04  d E =-.119947E+04  mag=    -0.0783
   4 F= -.11994952E+04 E0= -.11994863E+04  d E =-.119950E+04  mag=    -0.0562
   5 F= -.11992579E+04 E0= -.11992495E+04  d E =-.119926E+04  mag=     0.0907
   6 F= -.11995363E+04 E0= -.11995272E+04  d E =-.119954E+04  mag=     0.0815
   7 F= -.11995065E+04 E0= -.11994976E+04  d E =-.119951E+04  mag=     0.2371
   8 F= -.11995388E+04 E0= -.11995301E+04  d E =-.119954E+04  mag=     0.2002
   9 F= -.11994161E+04 E0= -.11994080E+04  d E =-.119942E+04  mag=     0.2708
  10 F= -.11990006E+04 E0= -.11989945E+04  d E =-.119900E+04  mag=     0.5871
  11 F= -.11993933E+04 E0= -.11993865E+04  d E =-.119939E+04  mag=     0.6805
  12 F= -.11992158E+04 E0= -.11992092E+04  d E =-.119922E+04  mag=     0.6740
  13 F= -.11993939E+04 E0= -.11993875E+04  d E =-.119939E+04  mag=     0.6730
   1 F= -.11994185E+04 E0= -.11994137E+04  d E =-.957404E-02  mag=     0.6490
   1 F= -.11995561E+04 E0= -.11995476E+04  d E =-.169302E-01  mag=     0.2206

       N       E                     dE             d eps       ncg     rms          rms(c)
DAV:   1    -0.119956118219E+04   -0.11996E+04   -0.33023E-02   992   0.299E-01    0.199E+00
DAV:   2    -0.119955833766E+04    0.28445E-02   -0.27193E-03   792   0.232E-01    0.175E+00
DAV:   3    -0.119955620627E+04    0.21314E-02   -0.32347E-03   712   0.120E-01    0.110E+00
DAV:   4    -0.119955608542E+04    0.12085E-03   -0.23408E-03   704   0.730E-02
   1 F= -.11995561E+04 E0= -.11995476E+04  d E =-.169302E-01  mag=     0.2206

  free  energy   TOTEN  =     -1199.55608542 eV
  energy  without entropy=    -1199.53915518  energy(sigma->0) =    -1199.54762030
```

It started from the atoms of charge −1, with that cation's neighbours drawn in. In 16 steps F fell by 1.37 eV, E0 ended at −1199.5476 eV, and the largest force ended at 0.198 eV/Å. The relaxation hadn't ended, with about 0.06 eV still to gain, so the energy is an upper bound. The cell's moment is 0.35 μB, against 0.00 without the defect. The relaxation and the second sampling of k took 404 min of wall time on 16 CPU cores.

Its atoms are Cl 1 to 48, Co 49 to 56, Rb 57 to 64, Cs 65 to 71 and Tl 72 to 79. These are the relaxed atoms nearest to the defect, and any others that moved far, with the moments that VASP found in their spheres.

| Atom | From the defect (Å) | Offset x, y, z (Å) | Moved (Å) | Moment (μB) |
|---|---|---|---|---|
| Cl12 | 3.34 | −0.94 −3.11 −0.77 | 0.07 | 0.00 |
| Cl1 | 3.44 | 3.20 1.10 0.60 | 0.06 | 0.14 |
| Cl16 | 3.46 | 0.60 −0.84 −3.30 | 0.07 | −0.09 |
| Cl17 | 3.48 | −0.83 3.14 1.25 | 0.07 | 0.00 |
| Cl20 | 3.63 | 0.92 2.94 −1.91 | 0.14 | −0.14 |
| Cl22 | 3.64 | −1.71 0.24 3.21 | 0.07 | 0.00 |
| Cl2 | 3.80 | 1.80 −1.55 2.97 | 0.16 | 0.15 |
| Co50 | 3.97 | 2.97 0.28 2.62 | 0.03 | 2.87 |
| Cl14 | 4.00 | −2.59 1.57 −2.60 | 0.41 | −0.13 |
| Cl23 | 4.09 | 2.95 −2.68 −0.92 | 0.09 | 0.09 |
| Rb59 | 4.28 | −3.85 1.71 0.76 | 0.19 | 0.00 |
| Co52 | 4.31 | −1.13 3.22 −2.63 | 0.12 | −2.81 |
| Cl42 | 4.42 | −4.21 −1.20 −0.60 | 0.15 | 0.09 |
| Cl3 | 4.58 | 1.86 1.95 3.70 | 0.05 | 0.09 |

VASP's levels round the last filled one were these, in eV.

```
 spin component 1
 k-point     1 :       0.2300   -0.2300    0.2500
  band No.  band energies     occupation
    310      -0.6980      1.00000
    311      -0.6349      1.00000
    312      -0.5066      1.00000
    313      -0.4377      1.00000
    314      -0.4132      1.00000
    315      -0.3378      0.84549
    316      -0.3171      0.32909
    317       1.7938      0.00000
    318       1.8520      0.00000
    319       1.9703      0.00000
    320       2.0370      0.00000
    321       2.3105      0.00000
 spin component 2
 k-point     1 :       0.2300   -0.2300    0.2500
  band No.  band energies     occupation
    310      -0.6755      1.00000
    311      -0.6150      1.00000
    312      -0.5512      1.00000
    313      -0.4330      1.00000
    314      -0.4082      1.00000
    315      -0.3297      0.67223
    316      -0.3089      0.15320
    317       1.7014      0.00000
    318       1.7929      0.00000
    319       1.8502      0.00000
    320       1.9223      0.00000
    321       2.0226      0.00000
```

The mean potential at the atoms differs from the perfect cell's so that +0.225 eV is added to each, and the perfect cell's highest filled level, −0.230 eV, is taken away. The shares are from VASP's projections on the atoms.

| Spin | Band | Level (eV) | Filling | Atoms spanned | Largest shares |
|---|---|---|---|---|---|
| up | 315 | 0.12 | 0.85 | 4.8 | Co56 34%, Co55 28%, Cl38 7% |
| up | 316 | 0.14 | 0.33 | 4.3 | Co52 41%, Co51 21%, Cl20 9% |
| down | 315 | 0.13 | 0.67 | 4.5 | Co53 39%, Co54 23%, Cl42 7% |
| down | 316 | 0.15 | 0.15 | 3.3 | Co50 52%, Co49 14%, Cl2 7% |

The orbital that holds the hole, or part of it, spans 4.5 atoms and lies near the valence band's edge, so the hole has gone to the band. From this start the defect doesn't localise that carrier, so this isn't counted as a charge state of its own. The carrier is taken as free, which leaves out any weaker binding.

##### Charge 0, from Cs2

VASP printed this energy after each step of the relaxation, in eV, and then these last iterations.

```
   1 F= -.11997616E+04 E0= -.11997569E+04  d E =-.950997E-02  mag=     0.4582
   1 F= -.11998783E+04 E0= -.11998739E+04  d E =-.119988E+04  mag=     0.5198
   2 F= -.11998981E+04 E0= -.11998935E+04  d E =-.119990E+04  mag=     0.4840
   3 F= -.11989782E+04 E0= -.11989723E+04  d E =-.119898E+04  mag=     0.1949
   4 F= -.11994861E+04 E0= -.11994819E+04  d E =-.119949E+04  mag=     0.6403
   5 F= -.11988586E+04 E0= -.11988531E+04  d E =-.119886E+04  mag=     0.4034
   6 F= -.11996140E+04 E0= -.11996095E+04  d E =-.119961E+04  mag=     0.5574
   7 F= -.11992431E+04 E0= -.11992400E+04  d E =-.119924E+04  mag=     0.7643
   8 F= -.11997375E+04 E0= -.11997345E+04  d E =-.119974E+04  mag=     0.7375
   9 F= -.11996817E+04 E0= -.11996817E+04  d E =-.119968E+04  mag=     1.0000
  10 F= -.11998253E+04 E0= -.11998253E+04  d E =-.119983E+04  mag=     1.0000
  11 F= -.11998572E+04 E0= -.11998572E+04  d E =-.119986E+04  mag=     1.0000
  12 F= -.11998547E+04 E0= -.11998547E+04  d E =-.119985E+04  mag=     1.0000
   1 F= -.11998577E+04 E0= -.11998577E+04  d E =-.103510E-21  mag=     1.0000
   1 F= -.11999069E+04 E0= -.11999019E+04  d E =-.995530E-02  mag=     0.4230

       N       E                     dE             d eps       ncg     rms          rms(c)
DAV:   1    -0.119990767803E+04   -0.11999E+04   -0.26878E-03   900   0.157E-01    0.917E-01
DAV:   2    -0.119990706034E+04    0.61769E-03   -0.81888E-04   735   0.921E-02    0.689E-01
DAV:   3    -0.119990692568E+04    0.13466E-03   -0.19367E-04   750   0.477E-02
   1 F= -.11999069E+04 E0= -.11999019E+04  d E =-.995530E-02  mag=     0.4230

  free  energy   TOTEN  =     -1199.90692568 eV
  energy  without entropy=    -1199.89697039  energy(sigma->0) =    -1199.90194803
```

It started from PET-OMat's structure, with the bonds round one or two ions bent to hold the extra charge, slightly shaken. In 15 steps F fell by 0.15 eV, E0 ended at −1199.9019 eV, and the largest force ended at 0.105 eV/Å. The cell's moment is 0.41 μB, against 0.00 without the defect. The relaxation and the second sampling of k took 69 min of wall time on 60 CPU cores.

Its atoms are Cl 1 to 48, Co 49 to 56, Rb 57 to 64, Cs 65 to 71 and Tl 72 to 79. These are the relaxed atoms nearest to the defect, and any others that moved far, with the moments that VASP found in their spheres.

| Atom | From the defect (Å) | Offset x, y, z (Å) | Moved (Å) | Moment (μB) |
|---|---|---|---|---|
| Cl12 | 3.36 | −0.92 −3.15 −0.73 | 0.02 | 0.00 |
| Cl16 | 3.40 | 0.62 −0.79 −3.25 | 0.05 | −0.07 |
| Cl1 | 3.41 | 3.18 1.08 0.57 | 0.06 | 0.15 |
| Cl17 | 3.50 | −0.84 3.16 1.26 | 0.05 | 0.00 |
| Cl20 | 3.62 | 0.96 2.98 −1.81 | 0.05 | −0.09 |
| Cl22 | 3.62 | −1.69 0.25 3.19 | 0.07 | 0.00 |
| Cl2 | 3.74 | 1.76 −1.53 2.93 | 0.11 | 0.14 |
| Cl14 | 3.85 | −2.58 1.54 −2.41 | 0.22 | −0.09 |
| Co50 | 3.92 | 2.94 0.27 2.58 | 0.06 | 2.86 |
| Cl23 | 4.08 | 2.92 −2.68 −0.96 | 0.08 | 0.07 |
| Co52 | 4.24 | −1.13 3.22 −2.53 | 0.03 | −2.75 |
| Rb59 | 4.31 | −3.87 1.73 0.78 | 0.16 | 0.00 |
| Cl42 | 4.37 | −4.17 −1.20 −0.55 | 0.09 | 0.05 |
| Cl3 | 4.56 | 1.90 1.96 3.65 | 0.08 | 0.09 |

VASP's levels round the last filled one were these, in eV.

```
 spin component 1
 k-point     1 :       0.2300   -0.2300    0.2500
  band No.  band energies     occupation
    311      -0.5301      1.00000
    312      -0.4491      1.00000
    313      -0.4244      1.00000
    314      -0.3818      1.00000
    315      -0.3517      0.99996
    316      -0.3032      0.70418
    317       1.7746      0.00000
    318       1.8529      0.00000
    319       1.9644      0.00000
    320       2.0374      0.00000
    321       2.7769      0.00000
    322       2.9307      0.00000
 spin component 2
 k-point     1 :       0.2300   -0.2300    0.2500
  band No.  band energies     occupation
    310      -0.5582      1.00000
    311      -0.5315      1.00000
    312      -0.4415      1.00000
    313      -0.4317      1.00000
    314      -0.4198      1.00000
    315      -0.3336      0.99636
    316      -0.2882      0.29950
    317       1.6942      0.00000
    318       1.7730      0.00000
    319       1.8360      0.00000
    320       1.9076      0.00000
    321       2.0282      0.00000
```

The mean potential at the atoms differs from the perfect cell's so that +0.179 eV is added to each, and the perfect cell's highest filled level, −0.230 eV, is taken away. The shares are from VASP's projections on the atoms.

| Spin | Band | Level (eV) | Filling | Atoms spanned | Largest shares |
|---|---|---|---|---|---|
| up | 316 | 0.11 | 0.70 | 4.1 | Co52 43%, Co51 19%, Cl20 11% |
| up | 317 | 2.18 | 0.00 | 6.7 | Tl79 34%, Cl41 9%, Cl33 9% |
| down | 315 | 0.08 | 1.00 | 3.8 | Co53 46%, Co54 16%, Cl42 10% |
| down | 316 | 0.12 | 0.30 | 2.3 | Co50 64%, Cl1 7%, Cl2 7% |

The orbital that holds the hole, or part of it, spans 4.1 atoms and lies near the valence band's edge, so the hole has gone to the band. From this start the defect doesn't localise that carrier, so this isn't counted as a charge state of its own. The carrier is taken as free, which leaves out any weaker binding.

##### Charge 0, another start

VASP printed this energy after each step of the relaxation, in eV, and then these last iterations.

```
   1 F= -.11994772E+04 E0= -.11994726E+04  d E =-.908060E-02  mag=    -0.8242
   1 F= -.11997669E+04 E0= -.11997640E+04  d E =-.119977E+04  mag=    -0.7361
   2 F= -.11998315E+04 E0= -.11998273E+04  d E =-.119983E+04  mag=    -0.7454
   3 F= -.11998449E+04 E0= -.11998391E+04  d E =-.119984E+04  mag=    -0.7169
   4 F= -.11998351E+04 E0= -.11998280E+04  d E =-.119984E+04  mag=    -0.6443
   5 F= -.11998016E+04 E0= -.11997955E+04  d E =-.119980E+04  mag=    -0.3723
   6 F= -.11998553E+04 E0= -.11998498E+04  d E =-.119986E+04  mag=    -0.5268
   7 F= -.11998583E+04 E0= -.11998528E+04  d E =-.119986E+04  mag=    -0.5122
   8 F= -.11998597E+04 E0= -.11998539E+04  d E =-.119986E+04  mag=    -0.4945
   9 F= -.11998607E+04 E0= -.11998550E+04  d E =-.119986E+04  mag=    -0.4996
  10 F= -.11998606E+04 E0= -.11998546E+04  d E =-.119986E+04  mag=    -0.5161
  11 F= -.11998613E+04 E0= -.11998554E+04  d E =-.119986E+04  mag=    -0.4993
   1 F= -.11998621E+04 E0= -.11998565E+04  d E =-.111765E-01  mag=    -0.4845

       N       E                     dE             d eps       ncg     rms          rms(c)
...
DAV:  18    -0.119986216190E+04    0.34874E-03   -0.16744E-03  1425   0.179E-01    0.122E+00
DAV:  19    -0.119986111983E+04    0.10421E-02   -0.68062E-04  1125   0.970E-02    0.117E+00
DAV:  20    -0.119986045435E+04    0.66549E-03   -0.31881E-04   870   0.126E-01    0.810E-01
DAV:  21    -0.119986128002E+04   -0.82567E-03   -0.12588E-03  1440   0.165E-01    0.505E-01
DAV:  22    -0.119986203675E+04   -0.75673E-03   -0.98278E-04  1350   0.145E-01    0.405E-01
DAV:  23    -0.119986205190E+04   -0.15149E-04   -0.17403E-04   780   0.566E-02
   1 F= -.11998621E+04 E0= -.11998565E+04  d E =-.111765E-01  mag=    -0.4845

  free  energy   TOTEN  =     -1199.86205190 eV
  energy  without entropy=    -1199.85087537  energy(sigma->0) =    -1199.85646363
```

It started from PET-MAD's structure, with the bonds round one or two ions bent to hold the extra charge, slightly shaken. In 13 steps F fell by 0.38 eV, E0 ended at −1199.8565 eV, and the largest force ended at 0.026 eV/Å. The cell's moment is −0.46 μB, against 0.00 without the defect. The relaxation and the second sampling of k took 32 min of wall time on 60 CPU cores.

Its atoms are Cl 1 to 48, Co 49 to 56, Rb 57 to 64, Cs 65 to 71 and Tl 72 to 79. These are the relaxed atoms nearest to the defect, and any others that moved far, with the moments that VASP found in their spheres.

| Atom | From the defect (Å) | Offset x, y, z (Å) | Moved (Å) | Moment (μB) |
|---|---|---|---|---|
| Cl6 | 3.25 | −0.26 −3.00 −1.23 | 0.16 | −0.10 |
| Cl31 | 3.35 | 0.37 1.47 2.98 | 0.11 | 0.04 |
| Cl33 | 3.43 | −0.77 3.33 0.28 | 0.09 | 0.00 |
| Cl26 | 3.45 | 1.69 −0.19 −3.00 | 0.07 | 0.08 |
| Cl5 | 3.51 | 3.17 1.42 0.43 | 0.05 | 0.00 |
| Cl13 | 3.54 | −3.37 −1.01 −0.34 | 0.08 | −0.09 |
| Cl20 | 3.54 | −1.42 −2.09 2.48 | 0.05 | −0.15 |
| Cl46 | 3.63 | −1.70 1.55 −2.81 | 0.08 | 0.00 |
| Cl10 | 3.72 | 2.44 −1.55 2.34 | 0.09 | 0.00 |
| Tl72 | 4.22 | 3.88 −1.35 −0.93 | 0.27 | 0.00 |
| Tl74 | 4.26 | 3.02 0.83 2.89 | 0.14 | 0.00 |
| Co52 | 4.27 | −3.47 −1.73 1.78 | 0.06 | −2.81 |
| Tl77 | 4.44 | −2.51 −1.72 −3.23 | 0.20 | 0.00 |
| Rb57 | 4.48 | −3.86 2.23 0.35 | 0.16 | 0.00 |

VASP's levels round the last filled one were these, in eV.

```
 spin component 1
 k-point     1 :       0.2300   -0.2300    0.2500
  band No.  band energies     occupation
    310      -0.6373      1.00000
    311      -0.5799      1.00000
    312      -0.4874      1.00000
    313      -0.4442      1.00000
    314      -0.4163      1.00000
    315      -0.3399      0.95149
    316      -0.3098      0.32043
    317       1.7423      0.00000
    318       1.8881      0.00000
    319       1.9084      0.00000
    320       2.0649      0.00000
    321       2.2522      0.00000
 spin component 2
 k-point     1 :       0.2300   -0.2300    0.2500
  band No.  band energies     occupation
    311      -0.5008      1.00000
    312      -0.4917      1.00000
    313      -0.4701      1.00000
    314      -0.4288      1.00000
    315      -0.4015      1.00000
    316      -0.3250      0.72808
    317       1.7521      0.00000
    318       1.9001      0.00000
    319       1.9125      0.00000
    320       2.0582      0.00000
    321       2.8662      0.00000
    322       2.9359      0.00000
```

The mean potential at the atoms differs from the perfect cell's so that +0.176 eV is added to each, and the perfect cell's highest filled level, −0.230 eV, is taken away. The shares are from VASP's projections on the atoms.

| Spin | Band | Level (eV) | Filling | Atoms spanned | Largest shares |
|---|---|---|---|---|---|
| up | 315 | 0.07 | 0.95 | 4.3 | Co56 42%, Co55 21%, Cl38 8% |
| up | 316 | 0.10 | 0.32 | 4.1 | Co52 43%, Co51 19%, Cl20 10% |
| down | 316 | 0.08 | 0.73 | 4 | Co54 44%, Co53 19%, Cl26 10% |
| down | 317 | 2.16 | 0.00 | 7.6 | Tl75 30%, Tl78 12%, Cl9 8% |

The orbital that holds the hole, or part of it, spans 4 atoms and lies near the valence band's edge, so the hole has gone to the band. From this start the defect doesn't localise that carrier, so this isn't counted as a charge state of its own. The carrier is taken as free, which leaves out any weaker binding.

##### Charge −1, from Cs2

VASP printed this energy after each step of the relaxation, in eV, and then these last iterations.

```
   1 F= -.11999954E+04 E0= -.11999954E+04  d E =-.233266E-21  mag=     0.0067
   1 F= -.12001181E+04 E0= -.12001181E+04  d E =-.120012E+04  mag=    -0.0000
   2 F= -.12001811E+04 E0= -.12001811E+04  d E =-.120018E+04  mag=    -0.0000
   3 F= -.12001896E+04 E0= -.12001896E+04  d E =-.120019E+04  mag=    -0.0000
   4 F= -.12001958E+04 E0= -.12001958E+04  d E =-.120020E+04  mag=    -0.0000
   5 F= -.12001994E+04 E0= -.12001994E+04  d E =-.120020E+04  mag=     0.0000
   6 F= -.12001996E+04 E0= -.12001996E+04  d E =-.120020E+04  mag=     0.0000
   7 F= -.12002001E+04 E0= -.12002001E+04  d E =-.120020E+04  mag=     0.0000
   8 F= -.12002007E+04 E0= -.12002007E+04  d E =-.120020E+04  mag=     0.0000
   1 F= -.12002015E+04 E0= -.12002015E+04  d E =-.297345E-18  mag=     0.0000
   1 F= -.12001000E+04 E0= -.12001000E+04  d E =-.129144E-16  mag=     0.0000
   1 F= -.12002002E+04 E0= -.12002002E+04  d E =-.301887E-14  mag=     5.9923

       N       E                     dE             d eps       ncg     rms          rms(c)
...
DAV:  16    -0.120021389509E+04    0.13170E-01   -0.68780E-02  1710   0.847E-01    0.587E-01
DAV:  17    -0.120020671828E+04    0.71768E-02   -0.18482E-02  1740   0.527E-01    0.437E-01
DAV:  18    -0.120020078368E+04    0.59346E-02   -0.10014E-02  1980   0.672E-01    0.296E-01
DAV:  19    -0.120019947982E+04    0.13039E-02   -0.14865E-02  1740   0.603E-01    0.148E-01
DAV:  20    -0.120020004800E+04   -0.56818E-03   -0.96186E-03  1680   0.288E-01    0.187E-01
DAV:  21    -0.120020018735E+04   -0.13935E-03   -0.14149E-03  1335   0.798E-02
   1 F= -.12002002E+04 E0= -.12002002E+04  d E =-.301887E-14  mag=     5.9923

  free  energy   TOTEN  =     -1200.20018735 eV
  energy  without entropy=    -1200.20018735  energy(sigma->0) =    -1200.20018735
```

At this charge every ion could keep its nominal one. It started from the perfect crystal's positions, slightly shaken. In 12 steps F fell by 0.20 eV, E0 ended at −1200.2002 eV, and the largest force ended at 0.031 eV/Å. The cell's moment is 6.00 μB, against 0.00 without the defect. The relaxation and the second sampling of k took 10 min of wall time on 60 CPU cores.

Its atoms are Cl 1 to 48, Co 49 to 56, Rb 57 to 64, Cs 65 to 71 and Tl 72 to 79. These are the relaxed atoms nearest to the defect, and any others that moved far, with the moments that VASP found in their spheres.

| Atom | From the defect (Å) | Offset x, y, z (Å) | Moved (Å) | Moment (μB) |
|---|---|---|---|---|
| Cl12 | 3.33 | −0.94 −3.11 −0.73 | 0.05 | 0.00 |
| Cl1 | 3.40 | 3.17 1.11 0.55 | 0.04 | 0.05 |
| Cl16 | 3.42 | 0.61 −0.83 −3.26 | 0.04 | −0.06 |
| Cl17 | 3.51 | −0.85 3.16 1.26 | 0.04 | 0.00 |
| Cl20 | 3.64 | 0.95 2.99 −1.83 | 0.08 | 0.05 |
| Cl22 | 3.66 | −1.74 0.26 3.21 | 0.08 | 0.00 |
| Cl2 | 3.81 | 1.70 −1.61 3.00 | 0.15 | 0.04 |
| Co50 | 3.91 | 2.91 0.25 2.60 | 0.09 | 2.69 |
| Cl14 | 3.94 | −2.66 1.55 −2.46 | 0.30 | 0.05 |
| Cl23 | 4.12 | 2.93 −2.73 −0.99 | 0.13 | 0.05 |
| Co52 | 4.26 | −1.14 3.20 −2.57 | 0.07 | 2.69 |
| Rb59 | 4.28 | −3.84 1.73 0.76 | 0.19 | 0.00 |
| Cl42 | 4.39 | −4.19 −1.22 −0.56 | 0.11 | 0.05 |
| Cs66 | 4.56 | 3.70 0.32 −2.64 | 0.17 | 0.00 |

On the way, 1 of the magnetic ions' moments turned over, so this energy also has that change of spin order in it.

VASP's levels round the last filled one were these, in eV.

```
 spin component 1
 k-point     1 :       0.2300   -0.2300    0.2500
  band No.  band energies     occupation
    314      -0.5353      1.00000
    315      -0.5288      1.00000
    316      -0.5002      1.00000
    317      -0.4487      1.00000
    318      -0.4272      1.00000
    319      -0.3381      1.00000
    320       1.7172      0.00000
    321       1.8831      0.00000
    322       1.9423      0.00000
    323       2.0124      0.00000
    324       3.0548      0.00000
    325       3.0740      0.00000
 spin component 2
 k-point     1 :       0.2300   -0.2300    0.2500
  band No.  band energies     occupation
    308      -0.4339      1.00000
    309      -0.3996      1.00000
    310      -0.3784      1.00000
    311      -0.3268      1.00000
    312      -0.2702      1.00000
    313      -0.2074      1.00000
    314       1.7164      0.00000
    315       1.8563      0.00000
    316       1.9394      0.00000
    317       1.9900      0.00000
    318       3.0438      0.00000
    319       3.0689      0.00000
```

The mean potential at the atoms differs from the perfect cell's so that +0.134 eV is added to each, and the perfect cell's highest filled level, −0.230 eV, is taken away. The shares are from VASP's projections on the atoms.

| Spin | Band | Level (eV) | Filling | Atoms spanned | Largest shares |
|---|---|---|---|---|---|
| up | 319 | 0.03 | 1.00 | 2.3 | Co51 64%, Cl16 10%, Cl11 8% |
| up | 320 | 2.08 | 0.00 | 5.5 | Tl79 37%, Cl41 10%, Cl33 10% |
| down | 313 | 0.16 | 1.00 | 3.4 | Co50 52%, Cl1 9%, Co52 9% |
| down | 314 | 2.08 | 0.00 | 5.6 | Tl79 37%, Cl41 10%, Cl33 10% |

VASP's potentials at the atoms were these, in eV.

```
       1 -96.8925       2 -97.0743       3 -97.6123       4 -97.4463       5 -97.5689
       6 -97.2615       7 -97.6583       8 -96.9843       9 -97.5679      10 -97.5110
      11 -97.1207      12 -97.4458      13 -97.3887      14 -96.9444      15 -97.6531
      16 -96.9483      17 -97.5094      18 -97.1093      19 -97.5723      20 -96.7305
      21 -97.5619      22 -97.2201      23 -96.8466      24 -97.2758      25 -97.2591
      26 -97.3562      27 -97.7659      28 -97.4901      29 -97.6464      30 -97.3022
      31 -97.6644      32 -97.1859      33 -97.7354      34 -97.4600      35 -97.1053
      36 -97.4961      37 -97.4862      38 -97.1621      39 -97.6462      40 -97.2605
      41 -97.7320      42 -97.1161      43 -97.7443      44 -97.0537      45 -97.6519
      46 -97.5075      47 -97.0473      48 -97.5034      49 -92.7127      50 -92.6029
      51 -92.7097      52 -92.6719      53 -92.8148      54 -92.8763      55 -92.8383
      56 -92.8321      57 -15.6741      58 -15.6624      59 -15.6322      60 -15.6752
      61 -15.5863      62 -15.5904      63 -15.6674      64 -15.5565      65 -54.5975
      66 -54.6031      67 -54.5409      68 -54.5421      69 -54.8420      70 -54.8195
      71 -54.6177      72 -93.8436      73 -93.8514      74 -94.7003      75 -94.6082
      76 -93.6852      77 -93.7803      78 -94.7086      79 -94.8120
```

The point-charge model gives +0.202 eV for the images. Beyond 6.31 Å the 46 far atoms' potentials differ from the model's by +0.110 V, with a scatter of 0.041 V. So E_corr = 0.202 − (−1)(0.110) = +0.313 eV.

E_defect − E_perfect = −1200.2002 − (−1229.9549) = 29.755 eV.

With the second sampling of k the same atoms gave this.

```
   1 F= -.12001870E+04 E0= -.12001870E+04  d E =-.407082E-11  mag=     6.0000
```

There the difference is −1200.1870 − (−1229.9487) = 29.762 eV. The error bar is √(0.007² + 0.041² + 0.002²), which is rounded to 0.04 eV.

Against the pure elements, with E_F = 0, E_f = 29.755 + (0.313) + (−24.561) + (−1)(−0.224) = 5.73 ± 0.04 eV. It becomes 5.73 + (−4.03) = 1.70 eV when fixed by the rival phases.

##### Charge −1, another start

VASP printed this energy after each step of the relaxation, in eV, and then these last iterations.

```
   1 F= -.11999642E+04 E0= -.11999642E+04  d E =-.162211E-28  mag=     0.0003
   1 F= -.12000926E+04 E0= -.12000926E+04  d E =-.120009E+04  mag=    -0.0001
   2 F= -.12001493E+04 E0= -.12001493E+04  d E =-.120015E+04  mag=     0.0003
   3 F= -.12001593E+04 E0= -.12001593E+04  d E =-.120016E+04  mag=    -0.0002
   4 F= -.12001651E+04 E0= -.12001651E+04  d E =-.120017E+04  mag=    -0.0001
   5 F= -.12001683E+04 E0= -.12001683E+04  d E =-.120017E+04  mag=     0.0002
   1 F= -.12001690E+04 E0= -.12001690E+04  d E =-.460508E-13  mag=     0.0000

       N       E                     dE             d eps       ncg     rms          rms(c)
...
DAV:   3    -0.120018423493E+04    0.66200E-01   -0.12540E-01  1530   0.602E-01    0.109E+00
DAV:   4    -0.120016849364E+04    0.15741E-01   -0.15329E-01  1380   0.639E-01    0.399E-01
DAV:   5    -0.120017017910E+04   -0.16855E-02   -0.25769E-02  1410   0.307E-01    0.566E-01
DAV:   6    -0.120016971339E+04    0.46571E-03   -0.37565E-03  1650   0.157E-01    0.232E-01
DAV:   7    -0.120016908398E+04    0.62940E-03   -0.21683E-03  1365   0.959E-02    0.188E-01
DAV:   8    -0.120016900102E+04    0.82964E-04   -0.62092E-04  1140   0.541E-02
   1 F= -.12001690E+04 E0= -.12001690E+04  d E =-.460508E-13  mag=     0.0000

  free  energy   TOTEN  =     -1200.16900102 eV
  energy  without entropy=    -1200.16900102  energy(sigma->0) =    -1200.16900102
```

At this charge every ion could keep its nominal one. It started from the perfect crystal's positions, slightly shaken. In 7 steps F fell by 0.20 eV, E0 ended at −1200.1690 eV, and the largest force ended at 0.039 eV/Å. The cell's moment is 0.00 μB, against 0.00 without the defect. The relaxation and the second sampling of k took 12 min of wall time on 60 CPU cores.

Its atoms are Cl 1 to 48, Co 49 to 56, Rb 57 to 64, Cs 65 to 71 and Tl 72 to 79. These are the relaxed atoms nearest to the defect, and any others that moved far, with the moments that VASP found in their spheres.

| Atom | From the defect (Å) | Offset x, y, z (Å) | Moved (Å) | Moment (μB) |
|---|---|---|---|---|
| Cl6 | 3.30 | −0.25 −3.04 −1.27 | 0.10 | −0.05 |
| Cl31 | 3.34 | 0.40 1.48 2.97 | 0.10 | 0.04 |
| Cl26 | 3.44 | 1.69 −0.21 −2.99 | 0.06 | 0.05 |
| Cl33 | 3.44 | −0.78 3.34 0.30 | 0.08 | 0.00 |
| Cl5 | 3.55 | 3.21 1.45 0.45 | 0.03 | 0.00 |
| Cl20 | 3.58 | −1.41 −2.12 2.52 | 0.09 | −0.05 |
| Cl13 | 3.59 | −3.43 −0.99 −0.38 | 0.07 | −0.04 |
| Cl46 | 3.62 | −1.70 1.55 −2.80 | 0.07 | 0.00 |
| Cl10 | 3.75 | 2.48 −1.54 2.35 | 0.12 | 0.00 |
| Tl72 | 4.21 | 3.87 −1.33 −0.97 | 0.28 | 0.00 |
| Co52 | 4.28 | −3.48 −1.76 1.77 | 0.05 | −2.68 |
| Tl74 | 4.28 | 3.04 0.83 2.90 | 0.12 | 0.00 |
| Tl77 | 4.38 | −2.47 −1.79 −3.14 | 0.21 | 0.00 |
| Rb57 | 4.47 | −3.87 2.22 0.36 | 0.16 | 0.00 |

VASP's levels round the last filled one were these, in eV.

```
 spin component 1
 k-point     1 :       0.2300   -0.2300    0.2500
  band No.  band energies     occupation
    311      -0.4630      1.00000
    312      -0.4449      1.00000
    313      -0.3982      1.00000
    314      -0.3678      1.00000
    315      -0.3620      1.00000
    316      -0.2882      1.00000
    317       1.7388      0.00000
    318       1.8688      0.00000
    319       1.9167      0.00000
    320       2.0241      0.00000
    321       3.1181      0.00000
    322       3.1413      0.00000
 spin component 2
 k-point     1 :       0.2300   -0.2300    0.2500
  band No.  band energies     occupation
    311      -0.4895      1.00000
    312      -0.4704      1.00000
    313      -0.4465      1.00000
    314      -0.4264      1.00000
    315      -0.3929      1.00000
    316      -0.3422      1.00000
    317       1.7383      0.00000
    318       1.8696      0.00000
    319       1.9161      0.00000
    320       2.0184      0.00000
    321       3.0730      0.00000
    322       3.1229      0.00000
```

The mean potential at the atoms differs from the perfect cell's so that +0.132 eV is added to each, and the perfect cell's highest filled level, −0.230 eV, is taken away. The shares are from VASP's projections on the atoms.

| Spin | Band | Level (eV) | Filling | Atoms spanned | Largest shares |
|---|---|---|---|---|---|
| up | 316 | 0.07 | 1.00 | 3.8 | Co52 46%, Co51 14%, Cl20 14% |
| up | 317 | 2.10 | 0.00 | 7 | Tl75 32%, Tl78 9%, Cl17 9% |
| down | 316 | 0.02 | 1.00 | 4.1 | Co54 44%, Co53 18%, Cl26 10% |
| down | 317 | 2.10 | 0.00 | 6.9 | Tl75 33%, Cl9 9%, Cl17 9% |

VASP's potentials at the atoms were these, in eV.

```
       1 -97.2328       2 -97.3246       3 -97.7386       4 -97.3802       5 -97.5123
       6 -97.1022       7 -97.6411       8 -97.1369       9 -97.7333      10 -97.3824
      11 -97.0685      12 -97.4497      13 -97.3581      14 -97.0960      15 -97.6380
      16 -97.2023      17 -97.7202      18 -97.1030      19 -97.7329      20 -96.7542
      21 -97.5209      22 -97.4770      23 -96.9861      24 -97.4658      25 -97.2052
      26 -97.1106      27 -97.6615      28 -97.4128      29 -97.6512      30 -97.3072
      31 -97.5696      32 -97.1168      33 -97.5168      34 -97.5140      35 -97.1460
      36 -97.4916      37 -97.3816      38 -97.0774      39 -97.4786      40 -97.2152
      41 -97.6226      42 -97.1193      43 -97.5939      44 -96.9774      45 -97.6223
      46 -97.2696      47 -96.9675      48 -97.2844      49 -92.7785      50 -92.8370
      51 -92.7582      52 -92.6971      53 -92.7630      54 -92.7460      55 -92.8045
      56 -92.7332      57 -15.5561      58 -15.6988      59 -15.7208      60 -15.6165
      61 -15.6504      62 -15.6402      63 -15.6333      64 -15.6369      65 -54.7864
      66 -54.7329      67 -54.6017      68 -54.6577      69 -54.7384      70 -54.7896
      71 -54.6137      72 -93.7150      73 -93.7587      74 -94.6248      75 -94.7843
      76 -93.7689      77 -93.6894      78 -94.7313      79 -94.6452
```

The point-charge model gives +0.202 eV for the images. Beyond 6.31 Å the 44 far atoms' potentials differ from the model's by +0.088 V, with a scatter of 0.052 V. So E_corr = 0.202 − (−1)(0.088) = +0.290 eV.

E_defect − E_perfect = −1200.1690 − (−1229.9549) = 29.786 eV.

With the second sampling of k the same atoms gave this.

```
   1 F= -.12001559E+04 E0= -.12001559E+04  d E =-.100101E-16  mag=     0.0000
```

There the difference is −1200.1559 − (−1229.9487) = 29.793 eV. The error bar is √(0.007² + 0.052² + 0.001²), which is rounded to 0.05 eV.

Against the pure elements, with E_F = 0, E_f = 29.786 + (0.290) + (−24.561) + (−1)(−0.224) = 5.74 ± 0.05 eV. It becomes 5.74 + (−4.03) = 1.71 eV when fixed by the rival phases. The first start shown for this charge has a formation energy lower by 0.008 eV, and that one counts.

##### Its transition levels

Only charge −1 counts as a state of its own, so no level is found.

#### The Cs interstitial, from void 4

##### Charge +1, from void 3

VASP printed this energy after each step of the relaxation, in eV, and then these last iterations.

```
   1 F= -.12577056E+04 E0= -.12577056E+04  d E =-.969987E-16  mag=     0.0010
   1 F= -.12582983E+04 E0= -.12582983E+04  d E =-.125830E+04  mag=     5.9971
   2 F= -.12584657E+04 E0= -.12584657E+04  d E =-.125847E+04  mag=     6.0003
   3 F= -.12585038E+04 E0= -.12585038E+04  d E =-.125850E+04  mag=     6.0018
   4 F= -.12585237E+04 E0= -.12585237E+04  d E =-.125852E+04  mag=     5.9999
   5 F= -.12585323E+04 E0= -.12585323E+04  d E =-.125853E+04  mag=     6.0005
   6 F= -.12585379E+04 E0= -.12585379E+04  d E =-.125854E+04  mag=     6.0001
   7 F= -.12585394E+04 E0= -.12585394E+04  d E =-.125854E+04  mag=     5.9998
   1 F= -.12585409E+04 E0= -.12585409E+04  d E =-.341976E-11  mag=     6.0000

       N       E                     dE             d eps       ncg     rms          rms(c)
...
DAV:   4    -0.125854020301E+04    0.30197E-01   -0.30492E-01  1470   0.836E-01    0.542E-01
DAV:   5    -0.125854393091E+04   -0.37279E-02   -0.47417E-02  1485   0.392E-01    0.846E-01
DAV:   6    -0.125854348683E+04    0.44407E-03   -0.40553E-03  1830   0.223E-01    0.405E-01
DAV:   7    -0.125854126594E+04    0.22209E-02   -0.39650E-03  1710   0.168E-01    0.189E-01
DAV:   8    -0.125854085377E+04    0.41217E-03   -0.21421E-03  1530   0.102E-01    0.897E-02
DAV:   9    -0.125854086793E+04   -0.14152E-04   -0.46524E-04  1020   0.392E-02
   1 F= -.12585409E+04 E0= -.12585409E+04  d E =-.341976E-11  mag=     6.0000

  free  energy   TOTEN  =     -1258.54086793 eV
  energy  without entropy=    -1258.54086793  energy(sigma->0) =    -1258.54086793
```

At this charge every ion could keep its nominal one. It started from PET-OMat's structure, slightly shaken. In 9 steps F fell by 0.84 eV, E0 ended at −1258.5409 eV, and the largest force ended at 0.018 eV/Å. The cell's moment is 6.00 μB, against 0.00 without the defect. The relaxation and the second sampling of k took 62 min of wall time on 60 CPU cores.

Its atoms are Cl 1 to 48, Co 49 to 56, Rb 57 to 64, Cs 65 to 73 and Tl 74 to 81. These are the relaxed atoms nearest to the defect, and any others that moved far, with the moments that VASP found in their spheres.

| Atom | From the defect (Å) | Offset x, y, z (Å) | Moved (Å) | Moment (μB) |
|---|---|---|---|---|
| Cs73 (the defect's) | 0.00 | 0.00 0.00 0.00 |  | 0.00 |
| Cl24 | 3.25 | −0.61 −3.05 −0.94 | 0.19 | 0.00 |
| Cl37 | 3.37 | 3.18 1.10 0.22 | 0.11 | −0.04 |
| Cl26 | 3.43 | −1.78 1.77 −2.33 | 0.47 | 0.04 |
| Cl10 | 3.48 | −1.67 0.40 3.02 | 0.15 | 0.00 |
| Cl38 | 3.50 | 1.69 −1.53 2.66 | 0.10 | −0.05 |
| Cl5 | 3.54 | −0.69 3.31 1.05 | 0.09 | 0.00 |
| Cl28 | 3.60 | 1.00 −0.66 −3.40 | 0.21 | 0.05 |
| Co56 | 3.86 | 3.04 0.26 2.36 | 0.10 | −2.69 |
| Tl74 | 3.95 | 2.01 2.23 −2.58 | 3.36 | 0.00 |
| Cl35 | 4.02 | 2.90 −2.52 −1.16 | 0.06 | 0.05 |
| Cl6 | 4.28 | −4.11 −1.02 −0.63 | 0.18 | −0.04 |
| Cs67 | 4.31 | −2.49 −2.79 2.14 | 0.08 | 0.00 |
| Cl39 | 4.37 | 1.91 2.00 3.39 | 0.07 | −0.04 |
| Co54 | 4.71 | −0.98 3.86 −2.52 | 0.37 | 2.66 |
| Tl75 | 5.00 | 4.19 −0.32 −2.72 | 0.52 | 0.00 |
| Cl32 | 5.06 | 0.90 4.72 −1.61 | 1.74 | 0.05 |
| Cl27 | 6.03 | −2.42 5.30 −1.55 | 0.34 | 0.04 |
| Cl19 | 6.10 | −3.97 −4.34 −1.60 | 0.52 | −0.03 |
| Rb59 | 7.63 | 2.60 5.49 −4.61 | 0.44 | 0.00 |

On the way, 1 of the magnetic ions' moments turned over, so this energy also has that change of spin order in it.

These pairs are much closer than any of their kind in the perfect crystal: Tl–Tl at 3.36 Å.

VASP's levels round the last filled one were these, in eV.

```
 spin component 1
 k-point     1 :       0.2300   -0.2300    0.2500
  band No.  band energies     occupation
    322      -0.3255      1.00000
    323      -0.2605      1.00000
    324      -0.2419      1.00000
    325      -0.1394      1.00000
    326      -0.1178      1.00000
    327      -0.0348      1.00000
    328       2.0324      0.00000
    329       2.0752      0.00000
    330       2.2452      0.00000
    331       2.3044      0.00000
    332       3.2432      0.00000
    333       3.3822      0.00000
 spin component 2
 k-point     1 :       0.2300   -0.2300    0.2500
  band No.  band energies     occupation
    316      -0.2457      1.00000
    317      -0.2310      1.00000
    318      -0.1783      1.00000
    319      -0.1458      1.00000
    320      -0.1123      1.00000
    321      -0.0536      1.00000
    322       2.0273      0.00000
    323       2.0812      0.00000
    324       2.1867      0.00000
    325       2.3021      0.00000
    326       3.1408      0.00000
    327       3.2217      0.00000
```

The mean potential at the atoms differs from the perfect cell's so that −0.118 eV is added to each, and the perfect cell's highest filled level, −0.230 eV, is taken away. The shares are from VASP's projections on the atoms.

| Spin | Band | Level (eV) | Filling | Atoms spanned | Largest shares |
|---|---|---|---|---|---|
| up | 327 | 0.08 | 1.00 | 3.6 | Co52 48%, Co51 15%, Cl20 10% |
| up | 328 | 2.14 | 0.00 | 11 | Tl76 22%, Tl77 15%, Cl5 6% |
| down | 321 | 0.06 | 1.00 | 3.8 | Co50 47%, Co49 16%, Cl8 8% |
| down | 322 | 2.14 | 0.00 | 8.5 | Tl76 29%, Cl12 7%, Cl10 7% |

VASP's potentials at the atoms were these, in eV.

```
       1 -96.8494       2 -96.9262       3 -97.4276       4 -97.1165       5 -97.3932
       6 -96.9278       7 -97.3440       8 -96.7338       9 -97.4488      10 -97.3463
      11 -96.7395      12 -97.3328      13 -97.0768      14 -96.7890      15 -97.2750
      16 -96.8799      17 -97.4205      18 -96.8051      19 -97.2737      20 -96.5814
      21 -97.5275      22 -97.3477      23 -96.7280      24 -97.0817      25 -97.0094
      26 -97.1086      27 -97.4926      28 -97.2347      29 -97.2794      30 -97.1795
      31 -97.4715      32 -97.1728      33 -97.2604      34 -97.1540      35 -97.0355
      36 -97.1445      37 -97.2481      38 -96.9369      39 -97.4517      40 -96.9272
      41 -97.2540      42 -97.2099      43 -97.5906      44 -96.7366      45 -97.2887
      46 -97.0051      47 -96.7144      48 -96.9895      49 -92.4630      50 -92.4301
      51 -92.4979      52 -92.4149      53 -92.6455      54 -92.6809      55 -92.5814
      56 -92.6115      57 -15.2069      58 -15.2891      59 -15.4805      60 -15.3005
      61 -15.3211      62 -15.3842      63 -15.2677      64 -15.2689      65 -54.2624
      66 -54.3757      67 -54.4812      68 -54.2192      69 -54.2066      70 -54.4530
      71 -54.3718      72 -54.3182      73 -54.7042      74 -93.7596      75 -93.6488
      76 -94.5182      77 -94.4368      78 -93.3688      79 -93.3645      80 -94.3399
      81 -94.3214
```

The point-charge model gives +0.202 eV for the images. Beyond 6.31 Å the 44 far atoms' potentials differ from the model's by −0.083 V, with a scatter of 0.099 V. So E_corr = 0.202 − (+1)(−0.083) = +0.286 eV.

E_defect − E_perfect = −1258.5409 − (−1229.9549) = −28.586 eV.

With the second sampling of k the same atoms gave this.

```
   1 F= -.12585277E+04 E0= -.12585277E+04  d E =-.138185E-15  mag=     6.0000
```

There the difference is −1258.5277 − (−1229.9487) = −28.579 eV. The error bar is √(0.007² + 0.099² + 0.003²), which is rounded to 0.10 eV.

Against the pure elements, with E_F = 0, E_f = −28.586 + (0.286) − (−24.561) + (+1)(−0.224) = −3.96 ± 0.10 eV. It becomes −3.96 − (−4.03) = 0.06 eV when fixed by the rival phases.

##### Charge +1, another start

VASP printed this energy after each step of the relaxation, in eV, and then these last iterations.

```
   1 F= -.12501288E+04 E0= -.12501288E+04  d E =-.366124E-12  mag=     0.0006
   1 F= -.12550274E+04 E0= -.12550274E+04  d E =-.125503E+04  mag=     6.0011
   2 F= -.12563898E+04 E0= -.12563898E+04  d E =-.125639E+04  mag=     6.0016
   3 F= -.12571082E+04 E0= -.12571082E+04  d E =-.125711E+04  mag=     6.0003
   4 F= -.12573188E+04 E0= -.12573188E+04  d E =-.125732E+04  mag=     5.9998
   5 F= -.12574894E+04 E0= -.12574894E+04  d E =-.125749E+04  mag=     6.0007
   6 F= -.12575988E+04 E0= -.12575988E+04  d E =-.125760E+04  mag=     5.9997
   7 F= -.12576491E+04 E0= -.12576491E+04  d E =-.125765E+04  mag=     6.0008
   8 F= -.12576847E+04 E0= -.12576847E+04  d E =-.125768E+04  mag=     5.9996
   9 F= -.12577019E+04 E0= -.12577019E+04  d E =-.125770E+04  mag=     5.9997
  10 F= -.12577119E+04 E0= -.12577119E+04  d E =-.125771E+04  mag=     6.0003
  11 F= -.12577194E+04 E0= -.12577194E+04  d E =-.125772E+04  mag=     6.0002
  12 F= -.12577235E+04 E0= -.12577235E+04  d E =-.125772E+04  mag=     5.9998
  13 F= -.12577252E+04 E0= -.12577252E+04  d E =-.125773E+04  mag=     6.0000
  14 F= -.12577269E+04 E0= -.12577269E+04  d E =-.125773E+04  mag=     5.9995
   1 F= -.12577288E+04 E0= -.12577288E+04  d E =-.361988E-19  mag=     6.0000

       N       E                     dE             d eps       ncg     rms          rms(c)
...
DAV:   4    -0.125772514469E+04    0.38525E-01   -0.48035E-01  1410   0.103E+00    0.765E-01
DAV:   5    -0.125773041875E+04   -0.52741E-02   -0.64911E-02  1485   0.469E-01    0.101E+00
DAV:   6    -0.125773111732E+04   -0.69857E-03   -0.63990E-03  1770   0.219E-01    0.416E-01
DAV:   7    -0.125772879659E+04    0.23207E-02   -0.74848E-03  1455   0.158E-01    0.284E-01
DAV:   8    -0.125772878145E+04    0.15137E-04   -0.21132E-03  1590   0.879E-02    0.828E-02
DAV:   9    -0.125772877509E+04    0.63590E-05   -0.10058E-04   780   0.228E-02
   1 F= -.12577288E+04 E0= -.12577288E+04  d E =-.361988E-19  mag=     6.0000

  free  energy   TOTEN  =     -1257.72877509 eV
  energy  without entropy=    -1257.72877509  energy(sigma->0) =    -1257.72877509
```

At this charge every ion could keep its nominal one. It started from PET-MAD's structure, slightly shaken. In 16 steps F fell by 7.60 eV, E0 ended at −1257.7288 eV, and the largest force ended at 0.025 eV/Å. The cell's moment is 6.00 μB, against 0.00 without the defect. The relaxation and the second sampling of k took 19 min of wall time on 60 CPU cores.

Its atoms are Cl 1 to 48, Co 49 to 56, Rb 57 to 64, Cs 65 to 73 and Tl 74 to 81. These are the relaxed atoms nearest to the defect, and any others that moved far, with the moments that VASP found in their spheres.

| Atom | From the defect (Å) | Offset x, y, z (Å) | Moved (Å) | Moment (μB) |
|---|---|---|---|---|
| Cs73 (the defect's) | 0.00 | 0.00 0.00 0.00 |  | 0.00 |
| Cl38 | 3.08 | 0.77 0.98 2.82 | 1.15 | 0.05 |
| Cl24 | 3.19 | −2.26 −0.95 −2.04 | 0.43 | 0.00 |
| Cl35 | 3.20 | 1.88 −0.54 −2.53 | 0.53 | −0.05 |
| Cl37 | 3.44 | 1.83 2.88 −0.44 | 0.31 | 0.04 |
| Rb58 | 3.49 | 0.27 −3.39 0.79 | 0.95 | 0.00 |
| Tl74 | 3.54 | −1.20 2.96 −1.52 | 0.57 | 0.00 |
| Cl40 | 3.58 | 3.13 −1.62 0.66 | 0.53 | −0.04 |
| Co56 | 3.75 | 1.99 2.59 1.84 | 0.47 | 2.68 |
| Cl10 | 3.82 | −2.42 2.42 1.70 | 0.43 | 0.00 |
| Cl18 | 4.02 | −1.22 −1.97 3.28 | 0.32 | 0.04 |
| Co55 | 4.12 | 3.78 −0.87 −1.38 | 0.11 | −2.68 |
| Cs67 | 4.16 | −3.89 −0.63 1.32 | 0.30 | 0.00 |
| Cl28 | 4.54 | −0.25 1.60 −4.24 | 0.10 | 0.04 |
| Cl39 | 5.26 | 0.94 4.49 2.59 | 0.44 | 0.04 |
| Rb63 | 5.43 | −1.13 0.73 5.26 | 0.46 | 0.00 |
| Cl29 | 6.35 | 1.49 −6.17 0.17 | 0.40 | 0.00 |

On the way, 1 of the magnetic ions' moments turned over, so this energy also has that change of spin order in it.

These pairs are much closer than any of their kind in the perfect crystal: Rb–Cs at 3.49 Å and Tl–Cs at 3.54 Å.

VASP's levels round the last filled one were these, in eV.

```
 spin component 1
 k-point     1 :       0.2300   -0.2300    0.2500
  band No.  band energies     occupation
    322      -0.3482      1.00000
    323      -0.2964      1.00000
    324      -0.2446      1.00000
    325      -0.1956      1.00000
    326      -0.1673      1.00000
    327      -0.0847      1.00000
    328       2.0119      0.00000
    329       2.1295      0.00000
    330       2.1578      0.00000
    331       2.2359      0.00000
    332       3.3206      0.00000
    333       3.3536      0.00000
 spin component 2
 k-point     1 :       0.2300   -0.2300    0.2500
  band No.  band energies     occupation
    316      -0.2175      1.00000
    317      -0.1935      1.00000
    318      -0.1914      1.00000
    319      -0.1442      1.00000
    320      -0.1186      1.00000
    321      -0.1025      1.00000
    322       2.0121      0.00000
    323       2.1010      0.00000
    324       2.1623      0.00000
    325       2.2118      0.00000
    326       3.2607      0.00000
    327       3.3130      0.00000
```

The mean potential at the atoms differs from the perfect cell's so that −0.123 eV is added to each, and the perfect cell's highest filled level, −0.230 eV, is taken away. The shares are from VASP's projections on the atoms.

| Spin | Band | Level (eV) | Filling | Atoms spanned | Largest shares |
|---|---|---|---|---|---|
| up | 327 | 0.02 | 1.00 | 4.7 | Co52 32%, Co51 31%, Cl14 8% |
| up | 328 | 2.12 | 0.00 | 8.6 | Tl77 27%, Tl80 12%, Cl17 7% |
| down | 321 | 0.01 | 1.00 | 5.6 | Co50 37%, Co56 12%, Co49 10% |
| down | 322 | 2.12 | 0.00 | 9.1 | Tl77 26%, Tl80 13%, Cl17 7% |

VASP's potentials at the atoms were these, in eV.

```
       1 -96.8836       2 -96.8872       3 -97.4806       4 -97.0965       5 -97.5182
       6 -96.9560       7 -97.3052       8 -96.7824       9 -97.4766      10 -97.1911
      11 -96.8425      12 -97.0755      13 -97.1304      14 -96.7809      15 -97.4394
      16 -96.8837      17 -97.3862      18 -96.9618      19 -97.3411      20 -96.7768
      21 -97.3230      22 -97.2982      23 -96.6154      24 -97.2347      25 -96.9465
      26 -97.2769      27 -97.4787      28 -97.1523      29 -97.4758      30 -97.0073
      31 -97.2415      32 -97.1672      33 -97.4112      34 -97.2152      35 -97.0773
      36 -97.2915      37 -97.1948      38 -96.8407      39 -97.4256      40 -97.1744
      41 -97.3052      42 -96.7736      43 -97.4165      44 -96.7102      45 -97.4349
      46 -97.0229      47 -96.7513      48 -97.0299      49 -92.5348      50 -92.4990
      51 -92.5235      52 -92.4915      53 -92.4986      54 -92.6599      55 -92.6290
      56 -92.5403      57 -15.3449      58 -15.6729      59 -15.2215      60 -15.1539
      61 -15.2364      62 -15.1409      63 -15.0426      64 -15.2609      65 -54.2445
      66 -54.3960      67 -54.4362      68 -54.1705      69 -54.2932      70 -54.3707
      71 -54.4513      72 -54.2158      73 -54.8172      74 -93.5293      75 -93.5572
      76 -94.4126      77 -94.4848      78 -93.3657      79 -93.4185      80 -94.5002
      81 -94.3769
```

The point-charge model gives +0.202 eV for the images. Beyond 6.31 Å the 47 far atoms' potentials differ from the model's by −0.086 V, with a scatter of 0.086 V. So E_corr = 0.202 − (+1)(−0.086) = +0.288 eV.

E_defect − E_perfect = −1257.7288 − (−1229.9549) = −27.774 eV.

With the second sampling of k the same atoms gave this.

```
   1 F= -.12577163E+04 E0= -.12577163E+04  d E =-.315644E-21  mag=     5.9999
```

There the difference is −1257.7163 − (−1229.9487) = −27.768 eV. The error bar is √(0.006² + 0.086² + 0.001²), which is rounded to 0.09 eV.

Against the pure elements, with E_F = 0, E_f = −27.774 + (0.288) − (−24.561) + (+1)(−0.224) = −3.15 ± 0.09 eV. It becomes −3.15 − (−4.03) = 0.88 eV when fixed by the rival phases. The first start shown for this charge has a formation energy lower by 0.815 eV, and that one counts.

##### Charge 0, from void 3

VASP printed this energy after each step of the relaxation, in eV, and then these last iterations.

```
   1 F= -.12552239E+04 E0= -.12552225E+04  d E =-.293664E-02  mag=    -1.0020
   1 F= -.12563168E+04 E0= -.12563116E+04  d E =-.125632E+04  mag=     5.6786
   2 F= -.12565773E+04 E0= -.12565722E+04  d E =-.125658E+04  mag=     5.6477
   3 F= -.12566559E+04 E0= -.12566510E+04  d E =-.125666E+04  mag=     5.6032
   4 F= -.12567035E+04 E0= -.12567034E+04  d E =-.125670E+04  mag=     5.0078
   5 F= -.12568296E+04 E0= -.12568296E+04  d E =-.125683E+04  mag=     4.9977
   6 F= -.12568203E+04 E0= -.12568203E+04  d E =-.125682E+04  mag=     5.0006
   7 F= -.12568841E+04 E0= -.12568841E+04  d E =-.125688E+04  mag=     5.0003
   8 F= -.12568904E+04 E0= -.12568904E+04  d E =-.125689E+04  mag=     4.9999
   9 F= -.12568945E+04 E0= -.12568945E+04  d E =-.125689E+04  mag=     5.0000
  10 F= -.12568958E+04 E0= -.12568958E+04  d E =-.125690E+04  mag=     4.9995
  11 F= -.12568980E+04 E0= -.12568980E+04  d E =-.125690E+04  mag=     5.0001
   1 F= -.12568996E+04 E0= -.12568996E+04  d E =-.170788E-17  mag=     5.0000
   1 F= -.12566971E+04 E0= -.12566971E+04  d E =-.198487E-29  mag=    10.9997
   1 F= -.12564427E+04 E0= -.12564427E+04  d E =-.196396E-28  mag=    13.0168
   1 F= -.12568433E+04 E0= -.12568433E+04  d E =-.325542E-19  mag=    11.0002
   1 F= -.12569169E+04 E0= -.12569169E+04  d E =-.358983E-17  mag=    10.9796
   1 F= -.12568938E+04 E0= -.12568938E+04  d E =-.117062E-30  mag=    10.9863
   1 F= -.12569161E+04 E0= -.12569161E+04  d E =-.981077E-23  mag=    11.0000
   1 F= -.12569175E+04 E0= -.12569175E+04  d E =-.617324E-25  mag=    11.0000

       N       E                     dE             d eps       ncg     rms          rms(c)
...
DAV:  10    -0.125692209546E+04    0.61463E-02   -0.34432E-03  1890   0.374E-01    0.317E-01
DAV:  11    -0.125691798115E+04    0.41143E-02   -0.11075E-02  1845   0.373E-01    0.237E-01
DAV:  12    -0.125691777248E+04    0.20866E-03   -0.94139E-03  1770   0.214E-01    0.186E-01
DAV:  13    -0.125691792257E+04   -0.15009E-03   -0.19280E-03  1380   0.886E-02    0.180E-01
DAV:  14    -0.125691750162E+04    0.42096E-03   -0.86016E-04  1395   0.195E-01    0.112E-01
DAV:  15    -0.125691748628E+04    0.15336E-04   -0.15297E-03  1590   0.118E-01
   1 F= -.12569175E+04 E0= -.12569175E+04  d E =-.617324E-25  mag=    11.0000

  free  energy   TOTEN  =     -1256.91748628 eV
  energy  without entropy=    -1256.91748628  energy(sigma->0) =    -1256.91748628
```

It has 1 electron more than the nominal charges would give. It started from PET-OMat's structure, with the bonds round one or two ions bent to hold the extra charge, slightly shaken. In 20 steps F fell by 1.69 eV, E0 ended at −1256.9175 eV, and the largest force ended at 0.045 eV/Å. The cell's moment is 11.00 μB, against 0.00 without the defect. The relaxation and the second sampling of k took 36 min of wall time on 60 CPU cores.

Its atoms are Cl 1 to 48, Co 49 to 56, Rb 57 to 64, Cs 65 to 73 and Tl 74 to 81. These are the relaxed atoms nearest to the defect, and any others that moved far, with the moments that VASP found in their spheres.

| Atom | From the defect (Å) | Offset x, y, z (Å) | Moved (Å) | Moment (μB) |
|---|---|---|---|---|
| Cs73 (the defect's) | 0.00 | 0.00 0.00 0.00 |  | 0.00 |
| Cl24 | 3.26 | −0.64 −3.05 −0.97 | 0.18 | 0.00 |
| Cl37 | 3.37 | 3.21 1.04 0.13 | 0.16 | 0.04 |
| Cl10 | 3.42 | −1.77 0.24 2.92 | 0.26 | −0.11 |
| Cl5 | 3.45 | −0.64 3.31 0.74 | 0.32 | −0.10 |
| Cl26 | 3.48 | −1.79 1.79 −2.40 | 0.50 | 0.04 |
| Cl38 | 3.50 | 1.74 −1.53 2.62 | 0.17 | 0.05 |
| Cl28 | 3.63 | 0.90 −0.68 −3.45 | 0.21 | 0.05 |
| Co56 | 3.89 | 3.13 0.23 2.29 | 0.22 | 2.68 |
| Tl74 | 3.89 | 1.95 2.19 −2.57 | 3.28 | 0.00 |
| Cl35 | 4.00 | 2.82 −2.56 −1.21 | 0.09 | 0.05 |
| Cs67 | 4.34 | −2.57 −2.85 2.03 | 0.15 | 0.00 |
| Tl76 | 4.38 | −0.68 2.68 3.40 | 0.19 | −0.31 |
| Cl6 | 4.40 | −4.22 −0.99 −0.72 | 0.20 | −0.04 |
| Co54 | 4.72 | −0.96 3.89 −2.50 | 0.43 | 2.67 |
| Tl75 | 5.11 | 4.13 −0.38 −2.98 | 0.60 | 0.00 |
| Cl32 | 5.25 | 0.97 4.84 −1.79 | 1.83 | 0.04 |
| Cl19 | 6.03 | −3.94 −4.26 −1.67 | 0.62 | −0.03 |
| Rb64 | 6.09 | 1.75 −3.83 −4.40 | 0.36 | 0.00 |
| Cl27 | 6.09 | −2.40 5.37 −1.58 | 0.33 | 0.04 |
| Rb59 | 7.67 | 2.60 5.49 −4.68 | 0.46 | 0.00 |

On the way, 2 of the magnetic ions' moments turned over, so this energy also has that change of spin order in it.

These pairs are much closer than any of their kind in the perfect crystal: Tl–Tl at 3.39 Å.

VASP's levels round the last filled one were these, in eV.

```
 spin component 1
 k-point     1 :       0.2300   -0.2300    0.2500
  band No.  band energies     occupation
    325      -0.4232      1.00000
    326      -0.3414      1.00000
    327      -0.3101      1.00000
    328      -0.2140      1.00000
    329      -0.2016      1.00000
    330      -0.1091      1.00000
    331       1.7360      0.00000
    332       1.9537      0.00000
    333       2.1633      0.00000
    334       2.2123      0.00000
    335       3.3030      0.00000
    336       3.3667      0.00000
 spin component 2
 k-point     1 :       0.2300   -0.2300    0.2500
  band No.  band energies     occupation
    314      -0.2077      1.00000
    315      -0.1818      1.00000
    316      -0.1560      1.00000
    317      -0.1373      1.00000
    318      -0.1170      1.00000
    319       1.1831      1.00000
    320       1.9673      0.00000
    321       2.1267      0.00000
    322       2.1671      0.00000
    323       3.1306      0.00000
    324       3.2530      0.00000
    325       3.2931      0.00000
```

The mean potential at the atoms differs from the perfect cell's so that −0.143 eV is added to each, and the perfect cell's highest filled level, −0.230 eV, is taken away. The shares are from VASP's projections on the atoms.

| Spin | Band | Level (eV) | Filling | Atoms spanned | Largest shares |
|---|---|---|---|---|---|
| up | 330 | −0.02 | 1.00 | 4.3 | Co52 42%, Co51 20%, Cl20 9% |
| up | 331 | 1.82 | 0.00 | 4.5 | Tl76 41%, Cl10 12%, Cl12 12% |
| down | 319 | 1.27 | 1.00 | 4.8 | Tl76 39%, Cl10 13%, Cl12 12% |
| down | 320 | 2.05 | 0.00 | 6.4 | Tl77 34%, Cl9 10%, Cl17 9% |

E_defect − E_perfect = −1256.9175 − (−1229.9549) = −26.963 eV.

With the second sampling of k the same atoms gave this.

```
   1 F= -.12569025E+04 E0= -.12569025E+04  d E =-.204897E-21  mag=    11.0000
```

There the difference is −1256.9025 − (−1229.9487) = −26.954 eV. The error bar is √(0.009² + 0.002²), which is rounded to 0.01 eV.

Against the pure elements, with E_F = 0, E_f = −26.963 − (−24.561) = −2.40 ± 0.01 eV. It becomes −2.40 − (−4.03) = 1.62 eV when fixed by the rival phases.

##### Charge 0, another start

VASP printed this energy after each step of the relaxation, in eV, and then these last iterations.

```
   1 F= -.12493470E+04 E0= -.12493466E+04  d E =-.747385E-03  mag=    -0.9999
   1 F= -.12535305E+04 E0= -.12535305E+04  d E =-.125353E+04  mag=     7.0006
   2 F= -.12548943E+04 E0= -.12548943E+04  d E =-.125489E+04  mag=     6.9997
   3 F= -.12555814E+04 E0= -.12555814E+04  d E =-.125558E+04  mag=     6.9999
   4 F= -.12557624E+04 E0= -.12557624E+04  d E =-.125576E+04  mag=     6.9998
   5 F= -.12558991E+04 E0= -.12558991E+04  d E =-.125590E+04  mag=     6.9997
   6 F= -.12559731E+04 E0= -.12559731E+04  d E =-.125597E+04  mag=     6.9996
   7 F= -.12560223E+04 E0= -.12560223E+04  d E =-.125602E+04  mag=     7.0000
   8 F= -.12560502E+04 E0= -.12560502E+04  d E =-.125605E+04  mag=     6.9999
   9 F= -.12560660E+04 E0= -.12560660E+04  d E =-.125607E+04  mag=     6.9999
  10 F= -.12560757E+04 E0= -.12560757E+04  d E =-.125608E+04  mag=     6.9998
  11 F= -.12560822E+04 E0= -.12560822E+04  d E =-.125608E+04  mag=     6.9999
  12 F= -.12560864E+04 E0= -.12560864E+04  d E =-.125609E+04  mag=     7.0001
   1 F= -.12560875E+04 E0= -.12560875E+04  d E =-.573325E-28  mag=     7.0000
   1 F= -.12560470E+04 E0= -.12560470E+04  d E =-.114018E-12  mag=     7.0000
   1 F= -.12560876E+04 E0= -.12560876E+04  d E =-.234852E-26  mag=     6.9997

       N       E                     dE             d eps       ncg     rms          rms(c)
...
DAV:  12    -0.125608891090E+04    0.39297E-02   -0.13462E-02  1845   0.295E-01    0.282E-01
DAV:  13    -0.125608883185E+04    0.79049E-04   -0.67723E-03  1470   0.143E-01    0.196E-01
DAV:  14    -0.125608857118E+04    0.26066E-03   -0.80103E-04  1290   0.578E-02    0.125E-01
DAV:  15    -0.125608771951E+04    0.85167E-03   -0.14657E-03  1650   0.154E-01    0.184E-01
DAV:  16    -0.125608759254E+04    0.12697E-03   -0.19198E-03  1650   0.114E-01    0.197E-01
DAV:  17    -0.125608762450E+04   -0.31958E-04   -0.65071E-04  1185   0.482E-02
   1 F= -.12560876E+04 E0= -.12560876E+04  d E =-.234852E-26  mag=     6.9997

  free  energy   TOTEN  =     -1256.08762450 eV
  energy  without entropy=    -1256.08762450  energy(sigma->0) =    -1256.08762450
```

It has 1 electron more than the nominal charges would give. It started from PET-MAD's structure, with the bonds round one or two ions bent to hold the extra charge, slightly shaken. In 16 steps F fell by 6.74 eV, E0 ended at −1256.0876 eV, and the largest force ended at 0.048 eV/Å. The cell's moment is 7.00 μB, against 0.00 without the defect. The relaxation and the second sampling of k took 35 min of wall time on 60 CPU cores.

Its atoms are Cl 1 to 48, Co 49 to 56, Rb 57 to 64, Cs 65 to 73 and Tl 74 to 81. These are the relaxed atoms nearest to the defect, and any others that moved far, with the moments that VASP found in their spheres.

| Atom | From the defect (Å) | Offset x, y, z (Å) | Moved (Å) | Moment (μB) |
|---|---|---|---|---|
| Cs73 (the defect's) | 0.00 | 0.00 0.00 0.00 |  | 0.00 |
| Cl38 | 3.08 | 0.88 1.16 2.72 | 1.32 | 0.05 |
| Cl24 | 3.23 | −2.18 −1.01 −2.16 | 0.40 | 0.00 |
| Cl35 | 3.23 | 1.80 −0.69 −2.59 | 0.46 | −0.04 |
| Cl37 | 3.44 | 1.92 2.78 −0.63 | 0.32 | 0.04 |
| Rb58 | 3.49 | 0.34 −3.43 0.53 | 0.91 | 0.00 |
| Cl10 | 3.50 | −2.38 2.16 1.40 | 0.59 | 0.11 |
| Tl74 | 3.52 | −1.12 2.88 −1.69 | 0.55 | 0.00 |
| Cl40 | 3.62 | 3.17 −1.66 0.52 | 0.56 | −0.04 |
| Co56 | 3.78 | 2.26 2.56 1.63 | 0.54 | 2.67 |
| Cl18 | 3.82 | −1.06 −1.98 3.08 | 0.35 | 0.04 |
| Cs67 | 4.08 | −3.87 −0.72 1.09 | 0.34 | 0.00 |
| Co55 | 4.20 | 3.78 −0.96 −1.58 | 0.17 | −2.68 |
| Cl28 | 4.67 | −0.25 1.47 −4.43 | 0.16 | 0.04 |
| Cl44 | 5.16 | 4.34 1.89 2.06 | 0.33 | 0.05 |
| Tl76 | 5.28 | −1.31 4.50 2.44 | 0.59 | 0.30 |
| Rb63 | 5.28 | −1.02 0.73 5.13 | 0.47 | 0.00 |
| Tl75 | 5.37 | 2.82 1.93 −4.14 | 0.47 | 0.00 |
| Cl39 | 5.48 | 1.72 4.59 2.45 | 1.03 | 0.10 |
| Cl43 | 6.23 | 5.19 −2.64 −2.22 | 0.32 | −0.04 |
| Cl29 | 6.41 | 1.55 −6.22 −0.03 | 0.41 | 0.00 |
| Cl27 | 8.43 | −2.97 7.46 −2.56 | 0.31 | 0.04 |
| Rb62 | 8.90 | −2.78 8.43 0.65 | 0.37 | 0.00 |

On the way, 1 of the magnetic ions' moments turned over, so this energy also has that change of spin order in it.

These pairs are much closer than any of their kind in the perfect crystal: Rb–Cs at 3.49 Å and Tl–Cs at 3.52 Å.

VASP's levels round the last filled one were these, in eV.

```
 spin component 1
 k-point     1 :       0.2300   -0.2300    0.2500
  band No.  band energies     occupation
    323      -0.2989      1.00000
    324      -0.2561      1.00000
    325      -0.2250      1.00000
    326      -0.1817      1.00000
    327      -0.1492      1.00000
    328       1.0144      1.00000
    329       1.9287      0.00000
    330       2.0689      0.00000
    331       2.1585      0.00000
    332       3.2603      0.00000
    333       3.2903      0.00000
    334       3.3145      0.00000
 spin component 2
 k-point     1 :       0.2300   -0.2300    0.2500
  band No.  band energies     occupation
    316      -0.2173      1.00000
    317      -0.1764      1.00000
    318      -0.1146      1.00000
    319      -0.0862      1.00000
    320      -0.0442      1.00000
    321      -0.0001      1.00000
    322       1.5406      0.00000
    323       1.9267      0.00000
    324       2.0735      0.00000
    325       2.1580      0.00000
    326       3.2441      0.00000
    327       3.2897      0.00000
```

The mean potential at the atoms differs from the perfect cell's so that −0.145 eV is added to each, and the perfect cell's highest filled level, −0.230 eV, is taken away. The shares are from VASP's projections on the atoms.

| Spin | Band | Level (eV) | Filling | Atoms spanned | Largest shares |
|---|---|---|---|---|---|
| up | 328 | 1.10 | 1.00 | 4.7 | Tl76 38%, Cl21 14%, Cl10 13% |
| up | 329 | 2.01 | 0.00 | 8.2 | Tl80 26%, Tl77 17%, Cl34 7% |
| down | 321 | 0.08 | 1.00 | 3.5 | Co53 51%, Co56 11%, Cl42 6% |
| down | 322 | 1.63 | 0.00 | 4.4 | Tl76 40%, Cl21 15%, Cl10 12% |
| down | 323 | 2.01 | 0.00 | 8.1 | Tl80 26%, Tl77 17%, Cl34 7% |

E_defect − E_perfect = −1256.0876 − (−1229.9549) = −26.133 eV.

With the second sampling of k the same atoms gave this.

```
   1 F= -.12560756E+04 E0= -.12560756E+04  d E =-.250413E-27  mag=     7.0000
```

There the difference is −1256.0756 − (−1229.9487) = −26.127 eV. The error bar is √(0.006² + 0.002²), which is rounded to 0.01 eV.

Against the pure elements, with E_F = 0, E_f = −26.133 − (−24.561) = −1.57 ± 0.01 eV. It becomes −1.57 − (−4.03) = 2.45 eV when fixed by the rival phases. The first start shown for this charge has a formation energy lower by 0.830 eV, and that one counts.

##### Charge −1

VASP printed this energy after each step of the relaxation, in eV, and then these last iterations.

```
   1 F= -.12479901E+04 E0= -.12479900E+04  d E =-.294481E-03  mag=     0.0017
   1 F= -.12502791E+04 E0= -.12502768E+04  d E =-.125028E+04  mag=     1.9978
   2 F= -.12517135E+04 E0= -.12517107E+04  d E =-.125171E+04  mag=     2.0013
   3 F= -.12525610E+04 E0= -.12525586E+04  d E =-.125256E+04  mag=     2.0004
   4 F= -.12529657E+04 E0= -.12529633E+04  d E =-.125297E+04  mag=     1.9999
   5 F= -.12533091E+04 E0= -.12533091E+04  d E =-.125331E+04  mag=     1.9996
   6 F= -.12534364E+04 E0= -.12534364E+04  d E =-.125344E+04  mag=     1.9999
   7 F= -.12538935E+04 E0= -.12538935E+04  d E =-.125389E+04  mag=     2.0000
   8 F= -.12539880E+04 E0= -.12539880E+04  d E =-.125399E+04  mag=     2.0000
   9 F= -.12540822E+04 E0= -.12540822E+04  d E =-.125408E+04  mag=     2.0000
  10 F= -.12541341E+04 E0= -.12541341E+04  d E =-.125413E+04  mag=     2.0000
  11 F= -.12541880E+04 E0= -.12541880E+04  d E =-.125419E+04  mag=     2.0000
  12 F= -.12542490E+04 E0= -.12542490E+04  d E =-.125425E+04  mag=     2.0000
  13 F= -.12542676E+04 E0= -.12542676E+04  d E =-.125427E+04  mag=     2.0000
  14 F= -.12542817E+04 E0= -.12542817E+04  d E =-.125428E+04  mag=     2.0000
  15 F= -.12542802E+04 E0= -.12542802E+04  d E =-.125428E+04  mag=     2.0000
  16 F= -.12542956E+04 E0= -.12542956E+04  d E =-.125430E+04  mag=     2.0000
  17 F= -.12542988E+04 E0= -.12542988E+04  d E =-.125430E+04  mag=     2.0000
  18 F= -.12543016E+04 E0= -.12543016E+04  d E =-.125430E+04  mag=     2.0000
   1 F= -.12543031E+04 E0= -.12543031E+04  d E =-.997471E-30  mag=     2.0000

       N       E                     dE             d eps       ncg     rms          rms(c)
...
DAV:   4    -0.125429924796E+04    0.58977E-01   -0.64662E-01  1384   0.119E+00    0.843E-01
DAV:   5    -0.125430676464E+04   -0.75167E-02   -0.89024E-02  1416   0.561E-01    0.122E+00
DAV:   6    -0.125430816280E+04   -0.13982E-02   -0.12131E-02  1784   0.273E-01    0.535E-01
DAV:   7    -0.125430320459E+04    0.49582E-02   -0.13546E-02  1428   0.208E-01    0.293E-01
DAV:   8    -0.125430311453E+04    0.90065E-04   -0.44073E-03  1608   0.116E-01    0.126E-01
DAV:   9    -0.125430309634E+04    0.18192E-04   -0.27633E-04   692   0.362E-02
   1 F= -.12543031E+04 E0= -.12543031E+04  d E =-.997471E-30  mag=     2.0000

  free  energy   TOTEN  =     -1254.30309634 eV
  energy  without entropy=    -1254.30309634  energy(sigma->0) =    -1254.30309634
```

It has 2 electrons more than the nominal charges would give. It started from PET-MAD's structure, with the bonds round one or two ions bent to hold the extra charge, slightly shaken. In 20 steps F fell by 6.31 eV, E0 ended at −1254.3031 eV, and the largest force ended at 0.044 eV/Å. The cell's moment is 2.00 μB, against 0.00 without the defect. The relaxation and the second sampling of k took 158 min of wall time on 16 CPU cores.

Its atoms are Cl 1 to 48, Co 49 to 56, Rb 57 to 64, Cs 65 to 73 and Tl 74 to 81. These are the relaxed atoms nearest to the defect, and any others that moved far, with the moments that VASP found in their spheres.

| Atom | From the defect (Å) | Offset x, y, z (Å) | Moved (Å) | Moment (μB) |
|---|---|---|---|---|
| Cs73 (the defect's) | 0.00 | 0.00 0.00 0.00 |  | 0.00 |
| Cl38 | 3.09 | 0.91 1.42 2.58 | 1.51 | −0.04 |
| Cl35 | 3.17 | 1.61 −0.28 −2.71 | 0.49 | 0.01 |
| Cl24 | 3.29 | −2.10 −0.99 −2.33 | 0.37 | 0.00 |
| Cl10 | 3.40 | −2.42 2.10 1.13 | 0.64 | 0.00 |
| Rb58 | 3.48 | 0.41 −3.45 0.27 | 0.92 | 0.00 |
| Tl74 | 3.57 | −1.08 2.87 −1.83 | 0.52 | 0.00 |
| Cl37 | 3.57 | 1.86 2.97 −0.67 | 0.40 | −0.04 |
| Cl40 | 3.61 | 3.15 −1.75 −0.16 | 0.84 | 0.01 |
| Cl18 | 3.65 | −0.95 −2.00 2.90 | 0.34 | 0.04 |
| Co56 | 3.91 | 2.46 2.65 1.50 | 0.71 | −2.66 |
| Cs67 | 4.02 | −3.85 −0.73 0.87 | 0.39 | 0.00 |
| Co55 | 4.53 | 3.68 −1.12 −2.38 | 0.79 | −0.99 |
| Cl9 | 4.77 | −2.73 −3.90 −0.37 | 0.17 | 0.00 |
| Cl28 | 4.99 | −0.30 1.60 −4.72 | 0.33 | 0.05 |
| Tl76 | 5.00 | −0.94 4.31 2.35 | 0.94 | 0.00 |
| Cl44 | 5.01 | 4.41 1.61 1.76 | 0.49 | −0.05 |
| Rb63 | 5.15 | −0.88 0.72 5.02 | 0.55 | 0.00 |
| Cl30 | 5.41 | 4.90 0.91 −2.10 | 0.44 | −0.03 |
| Tl75 | 5.51 | 2.82 2.16 −4.21 | 0.35 | 0.00 |
| Cl39 | 5.92 | 2.73 4.68 2.37 | 1.94 | −0.06 |
| Cl7 | 6.11 | −1.09 −5.57 2.28 | 0.30 | 0.03 |
| Cl41 | 6.16 | 2.46 2.29 5.17 | 0.35 | 0.00 |
| Cl23 | 6.23 | −4.44 −3.31 2.85 | 0.37 | 0.05 |

These pairs are much closer than any of their kind in the perfect crystal: Rb–Cs at 3.48 Å and Tl–Cs at 3.57 Å.

VASP's levels round the last filled one were these, in eV.

```
 spin component 1
 k-point     1 :       0.2300   -0.2300    0.2500
  band No.  band energies     occupation
    321      -0.1545      1.00000
    322      -0.0891      1.00000
    323      -0.0209      1.00000
    324       0.0384      1.00000
    325       0.1833      1.00000
    326       0.3538      1.00000
    327       1.8377      0.00000
    328       1.9709      0.00000
    329       2.1864      0.00000
    330       3.1624      0.00000
    331       3.1908      0.00000
    332       3.3001      0.00000
 spin component 2
 k-point     1 :       0.2300   -0.2300    0.2500
  band No.  band energies     occupation
    319      -0.1444      1.00000
    320      -0.0567      1.00000
    321       0.0269      1.00000
    322       0.1146      1.00000
    323       0.1636      1.00000
    324       0.3755      1.00000
    325       1.8360      0.00000
    326       1.9718      0.00000
    327       2.0882      0.00000
    328       2.6034      0.00000
    329       3.0819      0.00000
    330       3.2144      0.00000
```

The mean potential at the atoms differs from the perfect cell's so that −0.173 eV is added to each, and the perfect cell's highest filled level, −0.230 eV, is taken away. The shares are from VASP's projections on the atoms.

| Spin | Band | Level (eV) | Filling | Atoms spanned | Largest shares |
|---|---|---|---|---|---|
| up | 325 | 0.24 | 1.00 | 3.8 | Co55 47%, Cl30 12%, Cl35 11% |
| up | 326 | 0.41 | 1.00 | 6.3 | Tl76 27%, Cl12 20%, Cl10 17% |
| up | 327 | 1.90 | 0.00 | 8.5 | Tl80 22%, Tl77 20%, Cl34 6% |
| down | 322 | 0.17 | 1.00 | 3 | Co53 56%, Co55 7%, Cl42 7% |
| down | 323 | 0.22 | 1.00 | 8 | Co55 28%, Cl30 12%, Co53 11% |
| down | 324 | 0.43 | 1.00 | 7.6 | Tl76 22%, Cl12 19%, Cl10 13% |
| down | 325 | 1.89 | 0.00 | 8.5 | Tl80 23%, Tl77 19%, Cl34 6% |

VASP's potentials at the atoms were these, in eV.

```
       1 -96.9780       2 -97.0161       3 -97.6074       4 -97.2698       5 -96.2854
       6 -97.1613       7 -97.5462       8 -97.0026       9 -97.6280      10 -96.0515
      11 -97.0108      12 -95.9091      13 -97.3454      14 -96.9071      15 -97.6979
      16 -97.0506      17 -97.5213      18 -97.2325      19 -97.5346      20 -96.9415
      21 -96.6407      22 -97.4509      23 -96.7388      24 -97.4316      25 -96.8236
      26 -97.1297      27 -97.4791      28 -96.8047      29 -97.6825      30 -96.3089
      31 -96.5926      32 -96.8838      33 -97.5358      34 -97.4115      35 -96.6631
      36 -97.5101      37 -97.0670      38 -97.0510      39 -96.8391      40 -96.8135
      41 -97.4409      42 -96.6266      43 -97.2738      44 -96.8137      45 -97.6545
      46 -97.0035      47 -96.7575      48 -96.9886      49 -92.8174      50 -92.6826
      51 -92.7176      52 -92.6910      53 -92.2296      54 -92.5669      55 -91.6883
      56 -92.3561      57 -15.4879      58 -15.8365      59 -15.4041      60 -15.3668
      61 -15.3400      62 -15.0519      63 -15.2646      64 -15.2694      65 -54.1230
      66 -54.3845      67 -54.3517      68 -54.1290      69 -54.4942      70 -54.7252
      71 -54.3388      72 -54.4390      73 -54.7012      74 -93.1914      75 -93.1081
      76 -92.8675      77 -94.6789      78 -93.5906      79 -93.6674      80 -94.7422
      81 -94.4371
```

Tl76, 5.0 Å away, lies 1.5 V from the far atoms' median. So the alignment leaves out Cl12.

The point-charge model gives +0.202 eV for the images. Beyond 6.31 Å the 42 remaining far atoms' potentials differ from the model's by −0.146 V, with a scatter of 0.206 V. So E_corr = 0.202 − (−1)(−0.146) = +0.056 eV.

E_defect − E_perfect = −1254.3031 − (−1229.9549) = −24.348 eV.

With the second sampling of k the same atoms gave this.

```
   1 F= -.12543043E+04 E0= -.12543043E+04  d E =-.269300E-25  mag=     2.0000
```

There the difference is −1254.3043 − (−1229.9487) = −24.356 eV. The error bar is √(0.007² + 0.206² + 0.003²), which is rounded to 0.21 eV.

Against the pure elements, with E_F = 0, E_f = −24.348 + (0.056) − (−24.561) + (−1)(−0.224) = 0.49 ± 0.21 eV. It becomes 0.49 − (−4.03) = 4.52 eV when fixed by the rival phases.

##### Its transition levels

Its lowest states cross where E_F = (−2.40 − (−3.96))/1 = 1.56 eV, from +1 to 0.

#### The Cs-on-Rb antisite, on site Rb2

##### Charge +2, started with one Tl oxidised by two

VASP printed this energy after each step of the relaxation, in eV, and then these last iterations.

```
   1 F= -.12396457E+04 E0= -.12396348E+04  d E =-.217061E-01  mag=    -0.0082
   1 F= -.12406286E+04 E0= -.12406180E+04  d E =-.211683E-01  mag=    -0.0077
   1 F= -.12406754E+04 E0= -.12406648E+04  d E =-.212733E-01  mag=    -0.0336
   1 F= -.12406756E+04 E0= -.12406650E+04  d E =-.213865E-01  mag=     0.0464
   1 F= -.12406325E+04 E0= -.12406218E+04  d E =-.215059E-01  mag=     0.1090
   1 F= -.12406761E+04 E0= -.12406654E+04  d E =-.213145E-01  mag=     0.0452
   1 F= -.12406748E+04 E0= -.12406641E+04  d E =-.213131E-01  mag=     0.0445
   1 F= -.12407065E+04 E0= -.12406957E+04  d E =-.124071E+04  mag=     0.0156
   2 F= -.12402157E+04 E0= -.12402049E+04  d E =-.124022E+04  mag=    -0.0004
   3 F= -.12406805E+04 E0= -.12406696E+04  d E =-.124068E+04  mag=     0.0325
   4 F= -.12404952E+04 E0= -.12404848E+04  d E =-.124050E+04  mag=     0.0584
   5 F= -.12406592E+04 E0= -.12406485E+04  d E =-.124066E+04  mag=     0.0789
   6 F= -.12406869E+04 E0= -.12406762E+04  d E =-.124069E+04  mag=     0.0742
   7 F= -.12406928E+04 E0= -.12406821E+04  d E =-.124069E+04  mag=     0.0817
   8 F= -.12406856E+04 E0= -.12406750E+04  d E =-.124069E+04  mag=     0.1033
   9 F= -.12407114E+04 E0= -.12407008E+04  d E =-.124071E+04  mag=     0.1645
  10 F= -.12406957E+04 E0= -.12406852E+04  d E =-.124070E+04  mag=     0.1213
  11 F= -.12404450E+04 E0= -.12404350E+04  d E =-.124045E+04  mag=     0.0626
  12 F= -.12406948E+04 E0= -.12406845E+04  d E =-.124069E+04  mag=     0.0415
   1 F= -.12406977E+04 E0= -.12406872E+04  d E =-.208704E-01  mag=     0.0473

       N       E                     dE             d eps       ncg     rms          rms(c)
DAV:   1    -0.124069893361E+04   -0.12407E+04   -0.12719E-02   825   0.299E-01    0.107E+00
DAV:   2    -0.124069827087E+04    0.66274E-03   -0.11355E-03   810   0.992E-02    0.967E-01
DAV:   3    -0.124069765278E+04    0.61808E-03   -0.14839E-03   780   0.593E-02
   1 F= -.12406977E+04 E0= -.12406872E+04  d E =-.208704E-01  mag=     0.0473

  free  energy   TOTEN  =     -1240.69765278 eV
  energy  without entropy=    -1240.67678235  energy(sigma->0) =    -1240.68721757
```

It started from the atoms of charge 0, with that cation's neighbours drawn in. In 20 steps F fell by 1.05 eV, E0 ended at −1240.6872 eV, and the largest force ended at 0.172 eV/Å. The cell's moment is 0.02 μB, against 0.00 without the defect. The last 14 of those steps, a run of their own, and the second sampling of k took 105 min of wall time on 60 CPU cores.

Its atoms are Cl 1 to 48, Co 49 to 56, Rb 57 to 63, Cs 64 to 72 and Tl 73 to 80. These are the relaxed atoms nearest to the defect, and any others that moved far, with the moments that VASP found in their spheres.

| Atom | From the defect (Å) | Offset x, y, z (Å) | Moved (Å) | Moment (μB) |
|---|---|---|---|---|
| Cs64 (the defect's) | 0.00 | 0.00 0.00 0.00 | 0.07 | 0.00 |
| Cl3 | 3.39 | −0.43 −1.46 −3.03 | 0.11 | 0.06 |
| Cl38 | 3.39 | 0.15 3.13 1.30 | 0.07 | −0.10 |
| Cl40 | 3.44 | 3.31 0.89 0.23 | 0.12 | −0.09 |
| Cl9 | 3.50 | −3.21 −1.30 −0.52 | 0.14 | 0.00 |
| Cl29 | 3.52 | 1.05 −3.34 −0.33 | 0.13 | 0.00 |
| Cl18 | 3.55 | −1.54 0.47 3.16 | 0.17 | 0.10 |
| Cl36 | 3.62 | 1.76 −1.54 2.76 | 0.07 | 0.00 |
| Cl35 | 3.63 | 1.44 2.13 −2.56 | 0.05 | −0.11 |
| Cl24 | 3.66 | −2.25 1.59 −2.41 | 0.05 | 0.00 |
| Cl7 | 4.15 | −1.74 −3.03 2.23 | 0.12 | 0.05 |
| Co55 | 4.29 | 3.48 1.69 −1.85 | 0.05 | −2.77 |
| Tl76 | 4.41 | −3.17 −0.75 −2.98 | 0.10 | 0.00 |
| Cs67 | 4.48 | −4.00 1.89 0.73 | 0.05 | 0.00 |

VASP's levels round the last filled one were these, in eV.

```
 spin component 1
 k-point     1 :       0.2300   -0.2300    0.2500
  band No.  band energies     occupation
    315      -0.5057      1.00000
    316      -0.4624      1.00000
    317      -0.3342      1.00000
    318      -0.2369      1.00000
    319      -0.2227      1.00000
    320      -0.1457      0.66740
    321      -0.1339      0.34353
    322       1.9677      0.00000
    323       2.0212      0.00000
    324       2.1466      0.00000
    325       2.1691      0.00000
    326       2.5941      0.00000
 spin component 2
 k-point     1 :       0.2300   -0.2300    0.2500
  band No.  band energies     occupation
    315      -0.5497      1.00000
    316      -0.4446      1.00000
    317      -0.3781      1.00000
    318      -0.2542      1.00000
    319      -0.2336      1.00000
    320      -0.1446      0.63937
    321      -0.1341      0.34971
    322       1.9622      0.00000
    323       2.0256      0.00000
    324       2.1510      0.00000
    325       2.1626      0.00000
    326       2.6403      0.00000
```

The mean potential at the atoms differs from the perfect cell's so that +0.016 eV is added to each, and the perfect cell's highest filled level, −0.230 eV, is taken away. The shares are from VASP's projections on the atoms.

| Spin | Band | Level (eV) | Filling | Atoms spanned | Largest shares |
|---|---|---|---|---|---|
| up | 320 | 0.10 | 0.67 | 5.6 | Co52 28%, Co51 28%, Cl14 6% |
| up | 321 | 0.11 | 0.34 | 5.4 | Co55 31%, Co56 27%, Cl35 5% |
| down | 320 | 0.10 | 0.64 | 6 | Co54 30%, Co53 24%, Co50 6% |
| down | 321 | 0.11 | 0.35 | 5.7 | Co50 35%, Co49 19%, Co54 6% |

The orbital that holds the hole, or part of it, spans 5.6 atoms and lies near the valence band's edge, so the hole has gone to the band. From this start the defect doesn't localise that carrier, so this isn't counted as a charge state of its own. The carrier is taken as free, which leaves out any weaker binding.

##### Charge +1

VASP printed this energy after each step of the relaxation, in eV, and then these last iterations.

```
   1 F= -.12406631E+04 E0= -.12406564E+04  d E =-.133693E-01  mag=    -0.5461
   1 F= -.12407489E+04 E0= -.12407425E+04  d E =-.124075E+04  mag=    -0.6980
   2 F= -.12403882E+04 E0= -.12403823E+04  d E =-.124039E+04  mag=    -0.6907
   3 F= -.12408056E+04 E0= -.12407986E+04  d E =-.124081E+04  mag=    -0.5420
   4 F= -.12407860E+04 E0= -.12407786E+04  d E =-.124079E+04  mag=    -0.4231
   5 F= -.12408170E+04 E0= -.12408096E+04  d E =-.124082E+04  mag=    -0.4395
   6 F= -.12408150E+04 E0= -.12408075E+04  d E =-.124082E+04  mag=    -0.4008
   7 F= -.12407947E+04 E0= -.12407872E+04  d E =-.124079E+04  mag=    -0.3254
   8 F= -.12399185E+04 E0= -.12399109E+04  d E =-.123992E+04  mag=    -0.5337
   9 F= -.12407271E+04 E0= -.12407193E+04  d E =-.124073E+04  mag=    -0.4776
  10 F= -.12401673E+04 E0= -.12401595E+04  d E =-.124017E+04  mag=    -0.5581
  11 F= -.12406011E+04 E0= -.12405936E+04  d E =-.124060E+04  mag=    -0.5854
  12 F= -.12407392E+04 E0= -.12407316E+04  d E =-.124074E+04  mag=    -0.5400
   1 F= -.12407457E+04 E0= -.12407390E+04  d E =-.135381E-01  mag=    -0.5092
   1 F= -.12408242E+04 E0= -.12408164E+04  d E =-.154884E-01  mag=    -0.4313

       N       E                     dE             d eps       ncg     rms          rms(c)
DAV:   1    -0.124082552933E+04   -0.12408E+04   -0.31866E-03   792   0.147E-01    0.106E+00
DAV:   2    -0.124082485142E+04    0.67791E-03   -0.87923E-04   720   0.130E-01    0.972E-01
DAV:   3    -0.124082416269E+04    0.68872E-03   -0.19923E-04   720   0.670E-02
   1 F= -.12408242E+04 E0= -.12408164E+04  d E =-.154884E-01  mag=    -0.4313

  free  energy   TOTEN  =     -1240.82416269 eV
  energy  without entropy=    -1240.80867426  energy(sigma->0) =    -1240.81641847
```

It started from the perfect crystal's positions, with the bonds round one or two ions bent to hold the extra charge, slightly shaken. In 15 steps F fell by 0.16 eV, E0 ended at −1240.8164 eV, and the largest force ended at 0.151 eV/Å. The cell's moment is −0.37 μB, against 0.00 without the defect. The relaxation and the second sampling of k took 311 min of wall time on 16 CPU cores.

Its atoms are Cl 1 to 48, Co 49 to 56, Rb 57 to 63, Cs 64 to 72 and Tl 73 to 80. These are the relaxed atoms nearest to the defect, and any others that moved far, with the moments that VASP found in their spheres.

| Atom | From the defect (Å) | Offset x, y, z (Å) | Moved (Å) | Moment (μB) |
|---|---|---|---|---|
| Cs64 (the defect's) | 0.00 | 0.00 0.00 0.00 | 0.09 | 0.00 |
| Cl3 | 3.39 | −0.41 −1.40 −3.06 | 0.09 | 0.04 |
| Cl38 | 3.39 | 0.16 3.12 1.32 | 0.06 | −0.08 |
| Cl40 | 3.46 | 3.34 0.88 0.26 | 0.11 | −0.08 |
| Cl9 | 3.48 | −3.18 −1.31 −0.54 | 0.14 | 0.00 |
| Cl29 | 3.50 | 1.04 −3.33 −0.34 | 0.11 | 0.00 |
| Cl18 | 3.52 | −1.52 0.45 3.15 | 0.16 | 0.07 |
| Cl35 | 3.62 | 1.44 2.13 −2.55 | 0.03 | −0.10 |
| Cl24 | 3.65 | −2.24 1.59 −2.40 | 0.04 | 0.00 |
| Cl36 | 3.65 | 1.75 −1.57 2.79 | 0.05 | 0.00 |
| Cl7 | 4.19 | −1.73 −3.10 2.22 | 0.06 | 0.04 |
| Co55 | 4.29 | 3.50 1.67 −1.84 | 0.03 | −2.77 |
| Tl76 | 4.38 | −3.11 −0.75 −3.00 | 0.07 | 0.00 |
| Cs67 | 4.46 | −3.97 1.90 0.72 | 0.06 | 0.00 |

VASP's levels round the last filled one were these, in eV.

```
 spin component 1
 k-point     1 :       0.2300   -0.2300    0.2500
  band No.  band energies     occupation
    315      -0.4323      1.00000
    316      -0.4119      1.00000
    317      -0.3187      1.00000
    318      -0.2404      1.00000
    319      -0.2268      1.00000
    320      -0.1487      0.79753
    321      -0.1375      0.51669
    322       1.9871      0.00000
    323       2.0536      0.00000
    324       2.1390      0.00000
    325       2.1756      0.00000
    326       2.7976      0.00000
 spin component 2
 k-point     1 :       0.2300   -0.2300    0.2500
  band No.  band energies     occupation
    316      -0.3166      1.00000
    317      -0.2724      1.00000
    318      -0.2429      1.00000
    319      -0.2225      1.00000
    320      -0.1624      0.96407
    321      -0.1452      0.72172
    322       1.9910      0.00000
    323       2.0539      0.00000
    324       2.1490      0.00000
    325       2.1788      0.00000
    326       3.1298      0.00000
    327       3.1799      0.00000
```

The mean potential at the atoms differs from the perfect cell's so that −0.030 eV is added to each, and the perfect cell's highest filled level, −0.230 eV, is taken away. The shares are from VASP's projections on the atoms.

| Spin | Band | Level (eV) | Filling | Atoms spanned | Largest shares |
|---|---|---|---|---|---|
| up | 320 | 0.05 | 0.80 | 6.5 | Co52 28%, Co51 24%, Co55 9% |
| up | 321 | 0.06 | 0.52 | 5.6 | Co55 37%, Co56 16%, Co52 6% |
| down | 321 | 0.05 | 0.72 | 5.5 | Co50 32%, Co49 25%, Cl18 6% |
| down | 322 | 2.19 | 0.00 | 13.4 | Tl80 20%, Tl76 10%, Tl75 9% |

The orbital that holds the hole, or part of it, spans 6.5 atoms and lies near the valence band's edge, so the hole has gone to the band. From this start the defect doesn't localise that carrier, so this isn't counted as a charge state of its own. The carrier is taken as free, which leaves out any weaker binding.

##### Charge 0

VASP printed this energy after each step of the relaxation, in eV, and then these last iterations.

```
   1 F= -.12409417E+04 E0= -.12409417E+04  d E =-.175036E-30  mag=     0.0013
   1 F= -.12409910E+04 E0= -.12409910E+04  d E =-.124099E+04  mag=    -0.0000
   2 F= -.12410092E+04 E0= -.12410092E+04  d E =-.124101E+04  mag=    -0.0000
   3 F= -.12410114E+04 E0= -.12410114E+04  d E =-.124101E+04  mag=    -0.0000
   4 F= -.12410134E+04 E0= -.12410134E+04  d E =-.124101E+04  mag=    -0.0000
   5 F= -.12410144E+04 E0= -.12410144E+04  d E =-.124101E+04  mag=    -0.0000
   6 F= -.12410156E+04 E0= -.12410156E+04  d E =-.124102E+04  mag=    -0.0000
   1 F= -.12410169E+04 E0= -.12410169E+04  d E =-.309964E-11  mag=    -0.0000
   1 F= -.12410175E+04 E0= -.12410175E+04  d E =-.169985E-33  mag=    -0.0000
   1 F= -.12410003E+04 E0= -.12410003E+04  d E =-.343020E-15  mag=    -0.0000
   1 F= -.12410170E+04 E0= -.12410170E+04  d E =-.254773E-11  mag=    -0.0000
   1 F= -.12409916E+04 E0= -.12409916E+04  d E =-.181232E-32  mag=    -0.0000
   1 F= -.12410186E+04 E0= -.12410186E+04  d E =-.392719E-13  mag=    -0.0000

       N       E                     dE             d eps       ncg     rms          rms(c)
...
DAV:  11    -0.124102507703E+04    0.49985E-01   -0.52008E-02  2130   0.104E+00    0.777E-01
DAV:  12    -0.124101546925E+04    0.96078E-02   -0.86099E-02  1830   0.863E-01    0.931E-01
DAV:  13    -0.124101995353E+04   -0.44843E-02   -0.46605E-02  1500   0.355E-01    0.722E-01
DAV:  14    -0.124101900883E+04    0.94471E-03   -0.29120E-03  1695   0.214E-01    0.670E-01
DAV:  15    -0.124101867697E+04    0.33186E-03   -0.39370E-03  1815   0.223E-01    0.487E-01
DAV:  16    -0.124101861236E+04    0.64607E-04   -0.13967E-03  1380   0.888E-02
   1 F= -.12410186E+04 E0= -.12410186E+04  d E =-.392719E-13  mag=    -0.0000

  free  energy   TOTEN  =     -1241.01861236 eV
  energy  without entropy=    -1241.01861236  energy(sigma->0) =    -1241.01861236
```

At this charge every ion could keep its nominal one. It started from PET-MAD's structure, slightly shaken. In 13 steps F fell by 0.08 eV, E0 ended at −1241.0186 eV, and the largest force ended at 0.041 eV/Å. The cell's moment is 0.00 μB, against 0.00 without the defect. The relaxation and the second sampling of k took 25 min of wall time on 60 CPU cores.

Its atoms are Cl 1 to 48, Co 49 to 56, Rb 57 to 63, Cs 64 to 72 and Tl 73 to 80. These are the relaxed atoms nearest to the defect, and any others that moved far, with the moments that VASP found in their spheres.

| Atom | From the defect (Å) | Offset x, y, z (Å) | Moved (Å) | Moment (μB) |
|---|---|---|---|---|
| Cs64 (the defect's) | 0.00 | 0.00 0.00 0.00 | 0.05 | 0.00 |
| Cl38 | 3.37 | 0.12 3.08 1.36 | 0.10 | −0.05 |
| Cl3 | 3.41 | −0.44 −1.47 −3.04 | 0.08 | 0.04 |
| Cl40 | 3.41 | 3.31 0.78 0.25 | 0.08 | −0.05 |
| Cl18 | 3.48 | −1.54 0.41 3.10 | 0.12 | 0.05 |
| Cl29 | 3.50 | 1.00 −3.33 −0.35 | 0.07 | 0.00 |
| Cl9 | 3.50 | −3.19 −1.35 −0.51 | 0.10 | 0.00 |
| Cl35 | 3.60 | 1.42 2.06 −2.58 | 0.05 | −0.05 |
| Cl36 | 3.62 | 1.70 −1.58 2.77 | 0.02 | 0.00 |
| Cl24 | 3.66 | −2.29 1.55 −2.40 | 0.04 | 0.00 |
| Cl7 | 4.22 | −1.77 −3.13 2.22 | 0.07 | 0.04 |
| Co55 | 4.27 | 3.49 1.62 −1.84 | 0.04 | −2.68 |
| Tl76 | 4.40 | −3.14 −0.81 −2.98 | 0.05 | 0.00 |
| Cs67 | 4.46 | −4.00 1.83 0.76 | 0.01 | 0.00 |

VASP's levels round the last filled one were these, in eV.

```
 spin component 1
 k-point     1 :       0.2300   -0.2300    0.2500
  band No.  band energies     occupation
    316      -0.2605      1.00000
    317      -0.2436      1.00000
    318      -0.2263      1.00000
    319      -0.2214      1.00000
    320      -0.1649      1.00000
    321      -0.1537      1.00000
    322       1.9718      0.00000
    323       2.0328      0.00000
    324       2.1535      0.00000
    325       2.1658      0.00000
    326       3.3224      0.00000
    327       3.3352      0.00000
 spin component 2
 k-point     1 :       0.2300   -0.2300    0.2500
  band No.  band energies     occupation
    316      -0.2622      1.00000
    317      -0.2471      1.00000
    318      -0.2253      1.00000
    319      -0.2205      1.00000
    320      -0.1585      1.00000
    321      -0.1483      1.00000
    322       1.9712      0.00000
    323       2.0321      0.00000
    324       2.1530      0.00000
    325       2.1657      0.00000
    326       3.3199      0.00000
    327       3.3332      0.00000
```

The mean potential at the atoms differs from the perfect cell's so that −0.075 eV is added to each, and the perfect cell's highest filled level, −0.230 eV, is taken away. The shares are from VASP's projections on the atoms.

| Spin | Band | Level (eV) | Filling | Atoms spanned | Largest shares |
|---|---|---|---|---|---|
| up | 321 | 0.00 | 1.00 | 6.6 | Co56 33%, Co55 13%, Co52 9% |
| up | 322 | 2.13 | 0.00 | 13.4 | Tl76 18%, Tl80 14%, Tl75 6% |
| down | 321 | 0.01 | 1.00 | 7.4 | Co49 26%, Co50 20%, Co53 10% |
| down | 322 | 2.13 | 0.00 | 13.3 | Tl76 19%, Tl80 14%, Tl79 6% |

E_defect − E_perfect = −1241.0186 − (−1229.9549) = −11.064 eV.

With the second sampling of k the same atoms gave this.

```
   1 F= -.12410037E+04 E0= -.12410037E+04  d E =-.810553E-21  mag=    -0.0000
```

There the difference is −1241.0037 − (−1229.9487) = −11.055 eV. The error bar is √(0.009² + 0.003²), which is rounded to 0.01 eV.

Against the pure elements, with E_F = 0, E_f = −11.064 − (−24.561) + (−13.635) = −0.14 ± 0.01 eV. It becomes −0.14 − (−4.03) + (−3.79) = 0.10 eV when fixed by the rival phases.

##### Charge −1

VASP printed this energy after each step of the relaxation, in eV, and then these last iterations.

```
   1 F= -.12388128E+04 E0= -.12388123E+04  d E =-.842823E-03  mag=    -1.0018
   1 F= -.12391110E+04 E0= -.12391104E+04  d E =-.123911E+04  mag=    -0.9912
   2 F= -.12392234E+04 E0= -.12392221E+04  d E =-.123922E+04  mag=    -1.0013
   3 F= -.12392504E+04 E0= -.12392483E+04  d E =-.123925E+04  mag=    -0.9844
   4 F= -.12392955E+04 E0= -.12392945E+04  d E =-.123930E+04  mag=    -1.0001
   5 F= -.12381311E+04 E0= -.12381311E+04  d E =-.123813E+04  mag=    -1.0051
   6 F= -.12393791E+04 E0= -.12393791E+04  d E =-.123938E+04  mag=    -0.9902
   7 F= -.12388520E+04 E0= -.12388520E+04  d E =-.123885E+04  mag=    -1.0051
   8 F= -.12394276E+04 E0= -.12394276E+04  d E =-.123943E+04  mag=    -0.9987
   9 F= -.12394400E+04 E0= -.12394400E+04  d E =-.123944E+04  mag=    -1.0014
  10 F= -.12394484E+04 E0= -.12394484E+04  d E =-.123945E+04  mag=    -0.9995
  11 F= -.12394501E+04 E0= -.12394501E+04  d E =-.123945E+04  mag=    -1.0009
  12 F= -.12394512E+04 E0= -.12394512E+04  d E =-.123945E+04  mag=    -1.0009
  13 F= -.12394514E+04 E0= -.12394514E+04  d E =-.123945E+04  mag=    -1.0008
  14 F= -.12394516E+04 E0= -.12394516E+04  d E =-.123945E+04  mag=    -0.9999
   1 F= -.12394522E+04 E0= -.12394522E+04  d E =-.167867E-25  mag=    -1.0000
   1 F= -.12391040E+04 E0= -.12391040E+04  d E =-.151246E-31  mag=    -1.0000
   1 F= -.12394465E+04 E0= -.12394465E+04  d E =-.274214E-23  mag=     1.0000

       N       E                     dE             d eps       ncg     rms          rms(c)
DAV:   1    -0.123944642937E+04   -0.12394E+04   -0.85564E-04   776   0.642E-02    0.497E-02
DAV:   2    -0.123944644536E+04   -0.15996E-04   -0.18190E-04   736   0.374E-02    0.345E-02
DAV:   3    -0.123944645046E+04   -0.51031E-05   -0.56430E-05   720   0.173E-02
   1 F= -.12394465E+04 E0= -.12394465E+04  d E =-.274214E-23  mag=     1.0000

  free  energy   TOTEN  =     -1239.44645046 eV
  energy  without entropy=    -1239.44645046  energy(sigma->0) =    -1239.44645046
```

It has 1 electron more than the nominal charges would give. It started from the perfect crystal's positions, with the bonds round one or two ions bent to hold the extra charge, slightly shaken. In 18 steps F fell by 0.63 eV, E0 ended at −1239.4464 eV, and the largest force ended at 0.064 eV/Å. The cell's moment is 1.00 μB, against 0.00 without the defect. The relaxation and the second sampling of k took 130 min of wall time on 16 CPU cores.

Its atoms are Cl 1 to 48, Co 49 to 56, Rb 57 to 63, Cs 64 to 72 and Tl 73 to 80. These are the relaxed atoms nearest to the defect, and any others that moved far, with the moments that VASP found in their spheres.

| Atom | From the defect (Å) | Offset x, y, z (Å) | Moved (Å) | Moment (μB) |
|---|---|---|---|---|
| Cs64 (the defect's) | 0.00 | 0.00 0.00 0.00 | 0.07 | 0.00 |
| Cl3 | 3.37 | −0.25 −1.52 −3.00 | 0.11 | 0.07 |
| Cl38 | 3.38 | 0.22 3.05 1.43 | 0.16 | −0.05 |
| Cl40 | 3.45 | 3.35 0.77 0.28 | 0.10 | −0.05 |
| Cl9 | 3.45 | −3.15 −1.38 −0.26 | 0.21 | 0.13 |
| Cl18 | 3.49 | −1.50 0.35 3.13 | 0.11 | 0.05 |
| Cl29 | 3.53 | 1.05 −3.35 −0.31 | 0.07 | 0.00 |
| Cl24 | 3.58 | −2.17 1.77 −2.23 | 0.28 | 0.08 |
| Cl35 | 3.59 | 1.48 2.05 −2.55 | 0.07 | −0.05 |
| Cl36 | 3.69 | 1.75 −1.61 2.82 | 0.04 | 0.00 |
| Co55 | 4.30 | 3.54 1.63 −1.81 | 0.08 | −2.68 |
| Cl7 | 4.31 | −1.71 −3.21 2.31 | 0.06 | 0.04 |
| Tl76 | 4.34 | −3.11 −0.81 −2.92 | 0.05 | 0.30 |
| Cs67 | 4.45 | −4.00 1.79 0.77 | 0.05 | 0.00 |

VASP's levels round the last filled one were these, in eV.

```
 spin component 1
 k-point     1 :       0.2300   -0.2300    0.2500
  band No.  band energies     occupation
    317      -0.2709      1.00000
    318      -0.2561      1.00000
    319      -0.2008      1.00000
    320      -0.1955      1.00000
    321      -0.1273      1.00000
    322       1.1062      1.00000
    323       1.8904      0.00000
    324       2.0886      0.00000
    325       2.1100      0.00000
    326       3.2656      0.00000
    327       3.2785      0.00000
    328       3.3040      0.00000
 spin component 2
 k-point     1 :       0.2300   -0.2300    0.2500
  band No.  band energies     occupation
    316      -0.2844      1.00000
    317      -0.2734      1.00000
    318      -0.2555      1.00000
    319      -0.2027      1.00000
    320      -0.1930      1.00000
    321      -0.1234      1.00000
    322       1.5779      0.00000
    323       1.8928      0.00000
    324       2.0943      0.00000
    325       2.1095      0.00000
    326       3.2601      0.00000
    327       3.2764      0.00000
```

The mean potential at the atoms differs from the perfect cell's so that −0.100 eV is added to each, and the perfect cell's highest filled level, −0.230 eV, is taken away. The shares are from VASP's projections on the atoms.

| Spin | Band | Level (eV) | Filling | Atoms spanned | Largest shares |
|---|---|---|---|---|---|
| up | 322 | 1.24 | 1.00 | 5.1 | Tl76 37%, Cl9 13%, Cl17 13% |
| up | 323 | 2.02 | 0.00 | 5.3 | Tl80 38%, Cl41 10%, Cl33 10% |
| down | 321 | 0.01 | 1.00 | 4 | Co50 46%, Co49 17%, Cl2 7% |
| down | 322 | 1.71 | 0.00 | 4.8 | Tl76 39%, Cl9 14%, Cl17 14% |

VASP's potentials at the atoms were these, in eV.

```
       1 -96.9497       2 -97.0371       3 -97.1382       4 -97.2297       5 -97.4500
       6 -97.0352       7 -97.4179       8 -96.9495       9 -96.7639      10 -97.2962
      11 -96.9444      12 -97.2981      13 -97.2239      14 -96.9051      15 -97.4310
      16 -96.9463      17 -96.7506      18 -96.8975      19 -97.1350      20 -96.7437
      21 -97.4485      22 -96.4893      23 -96.7357      24 -96.5134      25 -97.0556
      26 -97.1039      27 -97.5894      28 -97.2109      29 -97.4593      30 -97.0846
      31 -97.4895      32 -96.8435      33 -97.5614      34 -97.2973      35 -96.8495
      36 -97.3172      37 -97.1988      38 -96.9585      39 -97.4683      40 -97.0501
      41 -97.5637      42 -96.9740      43 -97.5824      44 -96.8121      45 -97.4443
      46 -97.3545      47 -96.8179      48 -97.3419      49 -92.5911      50 -92.5060
      51 -92.4688      52 -92.6002      53 -92.6094      54 -92.6256      55 -92.6152
      56 -92.5962      57 -15.4906      58 -15.3317      59 -15.4628      60 -15.3022
      61 -15.5094      62 -15.4826      63 -15.3660      64 -54.2430      65 -54.4243
      66 -54.4267      67 -54.4536      68 -54.4011      69 -54.3130      70 -54.6397
      71 -54.6201      72 -54.3008      73 -93.4987      74 -93.4930      75 -94.5440
      76 -93.3487      77 -93.6021      78 -93.6111      79 -94.5333      80 -94.6429
```

The point-charge model gives +0.202 eV for the images. Beyond 6.31 Å the 45 far atoms' potentials differ from the model's by −0.147 V, with a scatter of 0.171 V. So E_corr = 0.202 − (−1)(−0.147) = +0.055 eV.

E_defect − E_perfect = −1239.4464 − (−1229.9549) = −9.492 eV.

With the second sampling of k the same atoms gave this.

```
   1 F= -.12394375E+04 E0= -.12394375E+04  d E =-.802228E-25  mag=     1.0000
```

There the difference is −1239.4375 − (−1229.9487) = −9.489 eV. The error bar is √(0.003² + 0.171² + 0.007²), which is rounded to 0.17 eV.

Against the pure elements, with E_F = 0, E_f = −9.492 + (0.055) − (−24.561) + (−13.635) + (−1)(−0.224) = 1.71 ± 0.17 eV. It becomes 1.71 − (−4.03) + (−3.79) = 1.95 eV when fixed by the rival phases.

##### Its transition levels

Its lowest states cross where E_F = (1.71 − (−0.14))/1 = 1.85 eV, from 0 to −1.

#### The Cs-on-Tl antisite, on site Tl2

##### Charge +2, started with one Tl oxidised by two

VASP printed this energy after each step of the relaxation, in eV, and then these last iterations.

```
   1 F= -.11978239E+04 E0= -.11978159E+04  d E =-.159470E-01  mag=     1.3687
   1 F= -.12012495E+04 E0= -.12012416E+04  d E =-.120125E+04  mag=     1.1232
   2 F= -.12027153E+04 E0= -.12027077E+04  d E =-.120272E+04  mag=     1.2374
   3 F= -.12030278E+04 E0= -.12030200E+04  d E =-.120303E+04  mag=     0.9592
   4 F= -.12032839E+04 E0= -.12032764E+04  d E =-.120328E+04  mag=     1.1820
   5 F= -.12033650E+04 E0= -.12033573E+04  d E =-.120337E+04  mag=     1.3405
   6 F= -.12035297E+04 E0= -.12035223E+04  d E =-.120353E+04  mag=     1.3961
   7 F= -.12032739E+04 E0= -.12032666E+04  d E =-.120327E+04  mag=     1.3949
   8 F= -.12036122E+04 E0= -.12036047E+04  d E =-.120361E+04  mag=     1.3755
   9 F= -.12035387E+04 E0= -.12035317E+04  d E =-.120354E+04  mag=     1.4827
  10 F= -.12036457E+04 E0= -.12036385E+04  d E =-.120365E+04  mag=     1.4461
  11 F= -.12036178E+04 E0= -.12036112E+04  d E =-.120362E+04  mag=     1.5859
  12 F= -.12036298E+04 E0= -.12036231E+04  d E =-.120363E+04  mag=     1.5805
  13 F= -.12035256E+04 E0= -.12035198E+04  d E =-.120353E+04  mag=     1.7311
  14 F= -.12030660E+04 E0= -.12030610E+04  d E =-.120307E+04  mag=     1.6723
  15 F= -.12034293E+04 E0= -.12034242E+04  d E =-.120343E+04  mag=     1.6438
  16 F= -.12035309E+04 E0= -.12035270E+04  d E =-.120353E+04  mag=     1.7979
  17 F= -.12034975E+04 E0= -.12034937E+04  d E =-.120350E+04  mag=     1.8633
   1 F= -.12035882E+04 E0= -.12035847E+04  d E =-.705608E-02  mag=     1.8113
   1 F= -.12036579E+04 E0= -.12036517E+04  d E =-.124410E-01  mag=     1.4502

       N       E                     dE             d eps       ncg     rms          rms(c)
DAV:   1    -0.120366407736E+04   -0.12037E+04   -0.26501E-02  1200   0.228E-01    0.188E+00
DAV:   2    -0.120366190835E+04    0.21690E-02   -0.21553E-03   796   0.204E-01    0.182E+00
DAV:   3    -0.120365911107E+04    0.27973E-02   -0.87773E-04   712   0.122E-01    0.142E+00
DAV:   4    -0.120365793805E+04    0.11730E-02   -0.10156E-03   716   0.890E-02
   1 F= -.12036579E+04 E0= -.12036517E+04  d E =-.124410E-01  mag=     1.4502

  free  energy   TOTEN  =     -1203.65793805 eV
  energy  without entropy=    -1203.64549700  energy(sigma->0) =    -1203.65171753
```

It started from the atoms of charge 0, with that cation's neighbours drawn in. In 20 steps F fell by 5.83 eV, E0 ended at −1203.6517 eV, and the largest force ended at 0.345 eV/Å. The cell's moment is 1.40 μB, against 0.00 without the defect. The relaxation and the second sampling of k took 353 min of wall time on 16 CPU cores.

Its atoms are Cl 1 to 48, Co 49 to 56, Rb 57 to 64, Cs 65 to 73 and Tl 74 to 80. These are the relaxed atoms nearest to the defect, and any others that moved far, with the moments that VASP found in their spheres.

| Atom | From the defect (Å) | Offset x, y, z (Å) | Moved (Å) | Moment (μB) |
|---|---|---|---|---|
| Cs69 (the defect's) | 0.00 | 0.00 0.00 0.00 | 0.45 | 0.00 |
| Cl37 | 3.37 | 3.22 0.93 0.44 | 0.12 | −0.05 |
| Cl24 | 3.44 | −0.74 −3.25 −0.86 | 0.10 | 0.00 |
| Cl28 | 3.50 | 0.91 −0.52 −3.34 | 0.20 | 0.17 |
| Cl5 | 3.57 | −0.84 3.23 1.28 | 0.14 | 0.00 |
| Cl26 | 3.58 | −2.26 1.49 −2.34 | 0.10 | 0.07 |
| Cl32 | 3.62 | 1.12 2.96 −1.76 | 0.11 | 0.08 |
| Cl38 | 3.62 | 1.61 −1.68 2.78 | 0.03 | −0.05 |
| Cl10 | 3.62 | −1.73 0.32 3.17 | 0.24 | 0.00 |
| Co56 | 3.95 | 3.03 0.06 2.54 | 0.06 | −2.69 |
| Cl35 | 3.99 | 2.85 −2.58 −1.07 | 0.09 | −0.05 |
| Co54 | 4.25 | −0.94 3.30 −2.52 | 0.07 | 2.69 |
| Cl6 | 4.33 | −4.09 −1.33 −0.50 | 0.08 | −0.06 |
| Cl39 | 4.43 | 1.89 1.83 3.56 | 0.07 | −0.03 |

VASP's levels round the last filled one were these, in eV.

```
 spin component 1
 k-point     1 :       0.2300   -0.2300    0.2500
  band No.  band energies     occupation
    313      -0.3810      1.00000
    314      -0.3707      1.00000
    315      -0.3190      1.00000
    316      -0.2991      1.00000
    317      -0.2373      0.96234
    318      -0.2211      0.73833
    319       1.9348      0.00000
    320       2.0079      0.00000
    321       2.0813      0.00000
    322       2.1461      0.00000
    323       3.0643      0.00000
    324       3.1505      0.00000
 spin component 2
 k-point     1 :       0.2300   -0.2300    0.2500
  band No.  band energies     occupation
    311      -0.6279      1.00000
    312      -0.6128      1.00000
    313      -0.5190      1.00000
    314      -0.4857      1.00000
    315      -0.3051      1.00000
    316      -0.2354      0.95051
    317      -0.2066      0.34882
    318       0.2728      0.00000
    319       0.6549      0.00000
    320       0.6729      0.00000
    321       1.7509      0.00000
    322       1.9522      0.00000
```

The mean potential at the atoms differs from the perfect cell's so that +0.103 eV is added to each, and the perfect cell's highest filled level, −0.230 eV, is taken away. The shares are from VASP's projections on the atoms.

| Spin | Band | Level (eV) | Filling | Atoms spanned | Largest shares |
|---|---|---|---|---|---|
| up | 318 | 0.11 | 0.74 | 4.9 | Co52 34%, Co51 28%, Cl20 7% |
| up | 319 | 2.27 | 0.00 | 11.6 | Tl80 21%, Tl75 13%, Tl76 6% |
| down | 316 | 0.10 | 0.95 | 2.4 | Co54 63%, Cl32 11%, Cl26 7% |
| down | 317 | 0.13 | 0.35 | 4.9 | Co49 31%, Co50 30%, Cl18 6% |
| down | 318 | 0.61 | 0.00 | 1.5 | Co53 80%, Cl47 6%, Cl42 6% |
| down | 319 | 0.99 | 0.00 | 1.7 | Co53 75%, Cl31 7%, Cl42 7% |
| down | 320 | 1.01 | 0.00 | 1.8 | Co53 74%, Cl47 8%, Cl28 8% |

The orbital that holds the hole, or part of it, spans 4.9 atoms and lies near the valence band's edge, so the hole has gone to the band. From this start the defect doesn't localise that carrier, so this isn't counted as a charge state of its own. The carrier is taken as free, which leaves out any weaker binding.

##### Charge +1

VASP printed this energy after each step of the relaxation, in eV, and then these last iterations.

```
   1 F= -.11968244E+04 E0= -.11968182E+04  d E =-.124125E-01  mag=    -0.5778
   1 F= -.11986776E+04 E0= -.11986709E+04  d E =-.119868E+04  mag=    -0.6280
   2 F= -.11983698E+04 E0= -.11983595E+04  d E =-.119837E+04  mag=    -0.0308
   3 F= -.11967649E+04 E0= -.11967555E+04  d E =-.119676E+04  mag=     0.2071
   4 F= -.11985916E+04 E0= -.11985821E+04  d E =-.119859E+04  mag=     0.1276
   5 F= -.11989224E+04 E0= -.11989127E+04  d E =-.119892E+04  mag=     0.4459
   6 F= -.11991911E+04 E0= -.11991839E+04  d E =-.119919E+04  mag=     0.9382
   7 F= -.11995381E+04 E0= -.11995316E+04  d E =-.119954E+04  mag=     0.7641
   8 F= -.11993782E+04 E0= -.11993707E+04  d E =-.119938E+04  mag=     0.5394
   9 F= -.11997687E+04 E0= -.11997617E+04  d E =-.119977E+04  mag=     0.7325
  10 F= -.12000195E+04 E0= -.12000123E+04  d E =-.120002E+04  mag=     0.2767
  11 F= -.12001080E+04 E0= -.12001014E+04  d E =-.120011E+04  mag=     0.0973
  12 F= -.12001851E+04 E0= -.12001787E+04  d E =-.120019E+04  mag=     0.0734
  13 F= -.11996451E+04 E0= -.11996428E+04  d E =-.119965E+04  mag=    -0.8205
  14 F= -.12003505E+04 E0= -.12003462E+04  d E =-.120035E+04  mag=    -0.5592
   1 F= -.12003621E+04 E0= -.12003575E+04  d E =-.918278E-02  mag=    -0.5763
   1 F= -.12003625E+04 E0= -.12003586E+04  d E =-.778594E-02  mag=    -0.6114
   1 F= -.11991641E+04 E0= -.11991602E+04  d E =-.119916E+04  mag=    -2.9614
   2 F= -.11992186E+04 E0= -.11992166E+04  d E =-.119922E+04  mag=    -2.8253
   3 F= -.11995503E+04 E0= -.11995475E+04  d E =-.119955E+04  mag=    -2.9889
   4 F= -.11997933E+04 E0= -.11997933E+04  d E =-.119979E+04  mag=    -3.8047
   5 F= -.11999806E+04 E0= -.11999806E+04  d E =-.119998E+04  mag=    -3.9787
   1 F= -.12012056E+04 E0= -.12012010E+04  d E =-.923749E-02  mag=     0.7302
   1 F= -.12013041E+04 E0= -.12012988E+04  d E =-.106927E-01  mag=     0.9442
   1 F= -.12015730E+04 E0= -.12015682E+04  d E =-.963625E-02  mag=     1.0012
   1 F= -.12017389E+04 E0= -.12017339E+04  d E =-.991313E-02  mag=     1.0024
   1 F= -.12018126E+04 E0= -.12018078E+04  d E =-.958869E-02  mag=     1.0010
   1 F= -.12018644E+04 E0= -.12018601E+04  d E =-.859660E-02  mag=     1.0000
   1 F= -.12019350E+04 E0= -.12019308E+04  d E =-.846652E-02  mag=     1.0000
   1 F= -.12019845E+04 E0= -.12019804E+04  d E =-.816997E-02  mag=     1.0000
   1 F= -.12021135E+04 E0= -.12021135E+04  d E =-.612416E-15  mag=     1.0000
   1 F= -.12015508E+04 E0= -.12015508E+04  d E =-.443287E-16  mag=    -2.9996
   1 F= -.12017605E+04 E0= -.12017605E+04  d E =-.413303E-16  mag=     1.0000
   1 F= -.12021350E+04 E0= -.12021350E+04  d E =-.792396E-22  mag=     6.9799
   1 F= -.12023060E+04 E0= -.12023060E+04  d E =-.935522E-16  mag=     7.0000
   1 F= -.12023741E+04 E0= -.12023741E+04  d E =-.234850E-23  mag=     7.0000
   1 F= -.12024015E+04 E0= -.12024015E+04  d E =-.146052E-28  mag=     7.0000
   1 F= -.12024213E+04 E0= -.12024213E+04  d E =-.321224E-30  mag=     7.0000
   1 F= -.12023961E+04 E0= -.12023961E+04  d E =-.443114E-11  mag=    12.9998
   1 F= -.12024432E+04 E0= -.12024432E+04  d E =-.295449E-13  mag=    12.9999
   1 F= -.12024479E+04 E0= -.12024479E+04  d E =-.212564E-13  mag=    13.0000
   1 F= -.12024549E+04 E0= -.12024549E+04  d E =-.297232E-13  mag=    13.0000
   1 F= -.12024609E+04 E0= -.12024609E+04  d E =-.275050E-19  mag=    13.0000

       N       E                     dE             d eps       ncg     rms          rms(c)
...
DAV:  10    -0.120246087578E+04    0.43254E-02   -0.61003E-02  1770   0.866E-01    0.668E-01
DAV:  11    -0.120246281106E+04   -0.19353E-02   -0.15420E-02  1605   0.393E-01    0.533E-01
DAV:  12    -0.120246248910E+04    0.32197E-03   -0.15277E-03  1575   0.192E-01    0.368E-01
DAV:  13    -0.120246103259E+04    0.14565E-02   -0.89493E-03  1725   0.511E-01    0.218E-01
DAV:  14    -0.120246104479E+04   -0.12208E-04   -0.53849E-03  1590   0.164E-01    0.158E-01
DAV:  15    -0.120246094167E+04    0.10313E-03   -0.70876E-04  1200   0.108E-01
   1 F= -.12024609E+04 E0= -.12024609E+04  d E =-.275050E-19  mag=    13.0000

  free  energy   TOTEN  =     -1202.46094167 eV
  energy  without entropy=    -1202.46094167  energy(sigma->0) =    -1202.46094167
```

It has 1 hole more than the nominal charges would give. It started from the perfect crystal's positions, with the bonds round one or two ions bent to hold the extra charge, slightly shaken. In 43 steps F fell by 5.64 eV, E0 ended at −1202.4609 eV, and the largest force ended at 0.088 eV/Å. The cell's moment is 13.00 μB, against 0.00 without the defect. The last 27 of those steps, a run of their own, and the second sampling of k took 238 min of wall time on 60 CPU cores.

Its atoms are Cl 1 to 48, Co 49 to 56, Rb 57 to 64, Cs 65 to 73 and Tl 74 to 80. These are the relaxed atoms nearest to the defect, and any others that moved far, with the moments that VASP found in their spheres.

| Atom | From the defect (Å) | Offset x, y, z (Å) | Moved (Å) | Moment (μB) |
|---|---|---|---|---|
| Cs69 (the defect's) | 0.00 | 0.00 0.00 0.00 | 1.17 | 0.00 |
| Cl21 | 3.31 | −0.14 −1.64 2.88 | 0.42 | 0.00 |
| Cl5 | 3.32 | 0.29 −0.46 −3.28 | 0.89 | 0.10 |
| Cl31 | 3.39 | −3.34 −0.56 0.15 | 0.78 | 0.06 |
| Cl10 | 3.45 | −0.70 −3.32 −0.62 | 0.17 | 0.00 |
| Cl39 | 3.52 | 2.95 −1.87 −0.44 | 0.42 | 0.05 |
| Cl12 | 3.59 | 0.26 1.84 3.07 | 2.54 | 0.00 |
| Cl42 | 3.71 | −2.18 2.94 0.60 | 0.40 | 0.04 |
| Rb62 | 4.07 | −0.93 3.01 −2.58 | 0.59 | 0.00 |
| Co53 | 4.13 | −3.70 1.38 1.23 | 0.09 | 2.69 |
| Cs68 | 4.31 | 3.18 −0.33 2.89 | 0.15 | 0.00 |
| Cl16 | 4.43 | 2.25 3.29 −1.93 | 0.31 | −0.04 |
| Rb61 | 4.54 | 3.57 0.33 −2.79 | 0.38 | 0.00 |
| Tl75 | 4.56 | −1.04 0.28 4.43 | 0.96 | 0.00 |
| Tl74 | 4.79 | 0.84 −3.59 −3.06 | 0.87 | 0.00 |
| Rb64 | 4.80 | −3.07 −2.89 2.30 | 0.38 | 0.00 |
| Cl28 | 4.96 | −3.46 0.70 3.49 | 0.36 | 0.03 |
| Rb63 | 5.33 | 0.91 −4.88 1.96 | 0.35 | 0.00 |
| Cl27 | 5.73 | −1.28 1.43 −5.40 | 0.39 | 0.10 |
| Co54 | 5.73 | 0.20 −0.32 −5.72 | 0.44 | 2.97 |
| Cl30 | 6.09 | 1.29 −0.27 5.95 | 0.33 | 0.04 |
| Cl47 | 6.18 | −5.83 1.91 0.76 | 0.39 | 0.05 |
| Cl37 | 6.24 | 4.09 −3.08 −3.57 | 0.41 | 0.03 |
| Cl32 | 6.24 | 2.34 −0.71 −5.74 | 0.48 | 0.24 |

On the way, 2 of the magnetic ions' moments turned over, so this energy also has that change of spin order in it.

VASP's levels round the last filled one were these, in eV.

```
 spin component 1
 k-point     1 :       0.2300   -0.2300    0.2500
  band No.  band energies     occupation
    319      -0.5287      1.00000
    320      -0.4388      1.00000
    321      -0.4110      1.00000
    322      -0.2933      1.00000
    323      -0.2620      1.00000
    324      -0.1776      1.00000
    325       1.5062      0.00000
    326       1.9179      0.00000
    327       2.0633      0.00000
    328       2.2204      0.00000
    329       3.2912      0.00000
    330       3.3221      0.00000
 spin component 2
 k-point     1 :       0.2300   -0.2300    0.2500
  band No.  band energies     occupation
    306      -0.3461      1.00000
    307      -0.3216      1.00000
    308      -0.2896      1.00000
    309      -0.2624      1.00000
    310      -0.1501      1.00000
    311      -0.0757      1.00000
    312       0.5029      0.00000
    313       0.9213      0.00000
    314       1.0877      0.00000
    315       1.4627      0.00000
    316       1.8048      0.00000
    317       2.0546      0.00000
```

The mean potential at the atoms differs from the perfect cell's so that +0.062 eV is added to each, and the perfect cell's highest filled level, −0.230 eV, is taken away. The shares are from VASP's projections on the atoms.

| Spin | Band | Level (eV) | Filling | Atoms spanned | Largest shares |
|---|---|---|---|---|---|
| up | 324 | 0.11 | 1.00 | 3.7 | Co52 49%, Co51 14%, Cl20 9% |
| up | 325 | 1.80 | 0.00 | 4.2 | Tl75 44%, Cl12 14%, Cl35 10% |
| down | 310 | 0.14 | 1.00 | 3.5 | Co50 50%, Cl8 12%, Co49 11% |
| down | 311 | 0.22 | 1.00 | 2.7 | Co50 58%, Cl8 10%, Cl2 8% |
| down | 312 | 0.79 | 0.00 | 2 | Co54 69%, Cl32 12%, Cl26 8% |
| down | 313 | 1.21 | 0.00 | 1.8 | Co54 74%, Cl32 8%, Cl26 8% |
| down | 314 | 1.38 | 0.00 | 1.2 | Co54 91%, Cl32 3% |
| down | 315 | 1.75 | 0.00 | 4.4 | Tl75 42%, Cl12 13%, Cl35 10% |

VASP's potentials at the atoms were these, in eV.

```
       1 -96.9073       2 -96.9567       3 -97.3633       4 -97.1859       5 -97.2021
       6 -96.9768       7 -97.4042       8 -96.7581       9 -97.3050      10 -96.1767
      11 -96.9483      12 -97.7658      13 -97.1577      14 -96.9547      15 -97.4568
      16 -97.0967      17 -97.3415      18 -96.8308      19 -97.3273      20 -96.7572
      21 -97.2986      22 -97.2025      23 -96.8057      24 -97.2909      25 -97.0890
      26 -97.7572      27 -97.7327      28 -97.9761      29 -97.5062      30 -97.8082
      31 -96.9176      32 -97.7130      33 -97.5305      34 -97.2649      35 -98.2597
      36 -97.2524      37 -97.9439      38 -97.1358      39 -97.0534      40 -97.3010
      41 -97.5391      42 -97.0062      43 -97.8415      44 -97.0038      45 -97.4264
      46 -97.2915      47 -96.8128      48 -97.3751      49 -92.5981      50 -92.4443
      51 -92.6534      52 -92.5652      53 -92.6493      54 -94.9459      55 -93.1671
      56 -92.7953      57 -15.4063      58 -15.4267      59 -15.4905      60 -15.4169
      61 -15.4472      62 -15.5395      63 -15.4421      64 -15.2703      65 -54.2817
      66 -54.6591      67 -54.4061      68 -54.5347      69 -54.8603      70 -54.5101
      71 -54.5120      72 -54.6729      73 -54.4668      74 -93.5527      75 -94.9366
      76 -94.4093      77 -93.4552      78 -93.5047      79 -94.4928      80 -94.6376
```

Co54, 5.7 Å away, lies 2.2 V from the far atoms' median. So the alignment leaves out Cl25 and Cl26.

The point-charge model gives +0.202 eV for the images. Beyond 6.31 Å the 44 remaining far atoms' potentials differ from the model's by +0.071 V, with a scatter of 0.234 V. So E_corr = 0.202 − (+1)(0.071) = +0.131 eV.

E_defect − E_perfect = −1202.4609 − (−1229.9549) = 27.494 eV.

With the second sampling of k the same atoms gave this.

```
   1 F= -.12024481E+04 E0= -.12024481E+04  d E =-.415831E-27  mag=    13.0000
```

There the difference is −1202.4481 − (−1229.9487) = 27.501 eV. The error bar is √(0.007² + 0.234² + 0.018²), which is rounded to 0.24 eV.

Against the pure elements, with E_F = 0, E_f = 27.494 + (0.131) − (−24.561) + (−52.817) + (+1)(−0.224) = −0.86 ± 0.24 eV. It becomes −0.86 − (−4.03) + (−1.56) = 1.61 eV when fixed by the rival phases.

##### Charge 0, from Tl1

VASP printed this energy after each step of the relaxation, in eV, and then these last iterations.

```
   1 F= -.12040452E+04 E0= -.12040452E+04  d E =-.498388E-19  mag=     0.0008
   1 F= -.12040869E+04 E0= -.12040869E+04  d E =-.120409E+04  mag=    -0.0000
   2 F= -.12040958E+04 E0= -.12040958E+04  d E =-.120410E+04  mag=    -0.0000
   3 F= -.12040991E+04 E0= -.12040991E+04  d E =-.120410E+04  mag=    -0.0000
   4 F= -.12040999E+04 E0= -.12040999E+04  d E =-.120410E+04  mag=    -0.0000
   5 F= -.12041005E+04 E0= -.12041005E+04  d E =-.120410E+04  mag=    -0.0000
   1 F= -.12041017E+04 E0= -.12041017E+04  d E =-.879227E-20  mag=    -0.0000
   1 F= -.12040950E+04 E0= -.12040950E+04  d E =-.480077E-17  mag=    -0.0000
   1 F= -.12041032E+04 E0= -.12041032E+04  d E =-.407236E-17  mag=    -0.0000

       N       E                     dE             d eps       ncg     rms          rms(c)
...
DAV:   8    -0.120410904860E+04    0.47864E-02   -0.35061E-02  1530   0.333E-01    0.347E-01
DAV:   9    -0.120410791827E+04    0.11303E-02   -0.53451E-03  1710   0.182E-01    0.268E-01
DAV:  10    -0.120410668233E+04    0.12359E-02   -0.94744E-04  1245   0.136E-01    0.170E-01
DAV:  11    -0.120410358215E+04    0.31002E-02   -0.60250E-03  1830   0.305E-01    0.122E-01
DAV:  12    -0.120410318933E+04    0.39281E-03   -0.50722E-03  1485   0.146E-01    0.129E-01
DAV:  13    -0.120410319077E+04   -0.14343E-05   -0.12414E-03  1290   0.739E-02
   1 F= -.12041032E+04 E0= -.12041032E+04  d E =-.407236E-17  mag=    -0.0000

  free  energy   TOTEN  =     -1204.10319077 eV
  energy  without entropy=    -1204.10319077  energy(sigma->0) =    -1204.10319077
```

At this charge every ion could keep its nominal one. It started from PET-OMat's structure, slightly shaken. In 9 steps F fell by 0.06 eV, E0 ended at −1204.1032 eV, and the largest force ended at 0.032 eV/Å. The cell's moment is 0.00 μB, against 0.00 without the defect. The relaxation and the second sampling of k took 14 min of wall time on 60 CPU cores.

Its atoms are Cl 1 to 48, Co 49 to 56, Rb 57 to 64, Cs 65 to 73 and Tl 74 to 80. These are the relaxed atoms nearest to the defect, and any others that moved far, with the moments that VASP found in their spheres.

| Atom | From the defect (Å) | Offset x, y, z (Å) | Moved (Å) | Moment (μB) |
|---|---|---|---|---|
| Cs69 (the defect's) | 0.00 | 0.00 0.00 0.00 | 0.37 | 0.00 |
| Cl37 | 3.35 | 3.20 0.88 0.46 | 0.15 | −0.05 |
| Cl28 | 3.41 | 0.89 −0.70 −3.21 | 0.06 | 0.05 |
| Cl24 | 3.44 | −0.82 −3.25 −0.79 | 0.06 | 0.00 |
| Cl5 | 3.56 | −0.83 3.21 1.29 | 0.08 | 0.00 |
| Cl26 | 3.56 | −2.32 1.49 −2.25 | 0.06 | 0.04 |
| Cl32 | 3.56 | 1.11 2.91 −1.72 | 0.10 | 0.05 |
| Cl10 | 3.56 | −1.67 0.23 3.14 | 0.09 | 0.00 |
| Cl38 | 3.67 | 1.61 −1.71 2.82 | 0.05 | −0.04 |
| Co56 | 3.95 | 2.99 0.07 2.57 | 0.08 | −2.68 |
| Cl35 | 4.01 | 2.82 −2.68 −1.00 | 0.04 | −0.05 |
| Co54 | 4.21 | −0.97 3.29 −2.45 | 0.02 | 2.68 |
| Cl6 | 4.40 | −4.15 −1.37 −0.49 | 0.06 | −0.04 |
| Cl39 | 4.41 | 1.82 1.81 3.58 | 0.06 | −0.04 |

VASP's levels round the last filled one were these, in eV.

```
 spin component 1
 k-point     1 :       0.2300   -0.2300    0.2500
  band No.  band energies     occupation
    313      -0.3895      1.00000
    314      -0.3597      1.00000
    315      -0.3325      1.00000
    316      -0.3125      1.00000
    317      -0.2841      1.00000
    318      -0.2252      1.00000
    319       1.8733      0.00000
    320       1.9343      0.00000
    321       2.0596      0.00000
    322       2.0741      0.00000
    323       3.1967      0.00000
    324       3.2211      0.00000
 spin component 2
 k-point     1 :       0.2300   -0.2300    0.2500
  band No.  band energies     occupation
    313      -0.3648      1.00000
    314      -0.3439      1.00000
    315      -0.2882      1.00000
    316      -0.2720      1.00000
    317      -0.2424      1.00000
    318      -0.1753      1.00000
    319       1.8746      0.00000
    320       1.9347      0.00000
    321       2.0608      0.00000
    322       2.0801      0.00000
    323       3.2085      0.00000
    324       3.2511      0.00000
```

The mean potential at the atoms differs from the perfect cell's so that +0.011 eV is added to each, and the perfect cell's highest filled level, −0.230 eV, is taken away. The shares are from VASP's projections on the atoms.

| Spin | Band | Level (eV) | Filling | Atoms spanned | Largest shares |
|---|---|---|---|---|---|
| up | 318 | 0.02 | 1.00 | 4.6 | Co56 35%, Co55 28%, Cl38 6% |
| up | 319 | 2.11 | 0.00 | 13.3 | Tl80 18%, Tl76 14%, Tl75 6% |
| down | 318 | 0.07 | 1.00 | 4.6 | Co54 35%, Co53 29%, Cl42 6% |
| down | 319 | 2.12 | 0.00 | 13.2 | Tl80 19%, Tl76 13%, Tl75 6% |

E_defect − E_perfect = −1204.1032 − (−1229.9549) = 25.852 eV.

With the second sampling of k the same atoms gave this.

```
   1 F= -.12040917E+04 E0= -.12040917E+04  d E =-.496818E-17  mag=    -0.0000
```

There the difference is −1204.0917 − (−1229.9487) = 25.857 eV. The error bar is √(0.005² + 0.002²), which is rounded to 0.01 eV.

Against the pure elements, with E_F = 0, E_f = 25.852 − (−24.561) + (−52.817) = −2.40 ± 0.01 eV. It becomes −2.40 − (−4.03) + (−1.56) = 0.07 eV when fixed by the rival phases.

##### Charge 0, another start

VASP printed this energy after each step of the relaxation, in eV, and then these last iterations.

```
   1 F= -.11981513E+04 E0= -.11981449E+04  d E =-.127675E-01  mag=    -0.8595
   1 F= -.11995054E+04 E0= -.11994968E+04  d E =-.119951E+04  mag=    -0.3671
   2 F= -.12001657E+04 E0= -.12001612E+04  d E =-.120017E+04  mag=     0.1184
   3 F= -.12003572E+04 E0= -.12003536E+04  d E =-.120036E+04  mag=     0.0953
   4 F= -.12003807E+04 E0= -.12003774E+04  d E =-.120038E+04  mag=     0.1864
   5 F= -.11999024E+04 E0= -.11999023E+04  d E =-.119990E+04  mag=     0.0000
   6 F= -.12005506E+04 E0= -.12005492E+04  d E =-.120055E+04  mag=     0.0668
   7 F= -.12006145E+04 E0= -.12006137E+04  d E =-.120061E+04  mag=     0.0000
   8 F= -.12005392E+04 E0= -.12005391E+04  d E =-.120054E+04  mag=     0.0000
   9 F= -.12007254E+04 E0= -.12007250E+04  d E =-.120073E+04  mag=    -0.0000
  10 F= -.12007184E+04 E0= -.12007180E+04  d E =-.120072E+04  mag=    -0.0000
  11 F= -.12007958E+04 E0= -.12007955E+04  d E =-.120080E+04  mag=     0.0000
  12 F= -.12008193E+04 E0= -.12008193E+04  d E =-.120082E+04  mag=     0.0000
  13 F= -.12008823E+04 E0= -.12008823E+04  d E =-.120088E+04  mag=    -0.0000
  14 F= -.12009591E+04 E0= -.12009591E+04  d E =-.120096E+04  mag=    -0.0000
  15 F= -.12010509E+04 E0= -.12010509E+04  d E =-.120105E+04  mag=    -0.0000
  16 F= -.12012146E+04 E0= -.12012146E+04  d E =-.120121E+04  mag=     0.0000
  17 F= -.12014159E+04 E0= -.12014159E+04  d E =-.120142E+04  mag=     0.0000
  18 F= -.12015325E+04 E0= -.12015325E+04  d E =-.120153E+04  mag=     0.0000
  19 F= -.12016001E+04 E0= -.12016001E+04  d E =-.120160E+04  mag=     0.0000
  20 F= -.12016281E+04 E0= -.12016281E+04  d E =-.120163E+04  mag=    -0.0000
  21 F= -.12019171E+04 E0= -.12019171E+04  d E =-.120192E+04  mag=    -0.0000
  22 F= -.12020428E+04 E0= -.12020428E+04  d E =-.120204E+04  mag=    -0.0000
  23 F= -.12021756E+04 E0= -.12021756E+04  d E =-.120218E+04  mag=     0.0000
  24 F= -.12022734E+04 E0= -.12022734E+04  d E =-.120227E+04  mag=     0.0000
  25 F= -.12023152E+04 E0= -.12023152E+04  d E =-.120232E+04  mag=     0.0000
  26 F= -.12023090E+04 E0= -.12023090E+04  d E =-.120231E+04  mag=     0.0000
  27 F= -.12023471E+04 E0= -.12023471E+04  d E =-.120235E+04  mag=    -0.0000
  28 F= -.12022580E+04 E0= -.12022580E+04  d E =-.120226E+04  mag=     0.0000
  29 F= -.12023769E+04 E0= -.12023769E+04  d E =-.120238E+04  mag=    -0.0000
  30 F= -.12023794E+04 E0= -.12023794E+04  d E =-.120238E+04  mag=    -0.0000
  31 F= -.12023718E+04 E0= -.12023718E+04  d E =-.120237E+04  mag=    -0.0000
  32 F= -.12023516E+04 E0= -.12023516E+04  d E =-.120235E+04  mag=     0.0000
  33 F= -.12023528E+04 E0= -.12023528E+04  d E =-.120235E+04  mag=     0.0000
  34 F= -.12023595E+04 E0= -.12023595E+04  d E =-.120236E+04  mag=    -0.0000
  35 F= -.12023903E+04 E0= -.12023903E+04  d E =-.120239E+04  mag=    -0.0000
  36 F= -.12023299E+04 E0= -.12023299E+04  d E =-.120233E+04  mag=     0.0000
  37 F= -.12023966E+04 E0= -.12023966E+04  d E =-.120240E+04  mag=    -0.0000
  38 F= -.12024000E+04 E0= -.12024000E+04  d E =-.120240E+04  mag=    -0.0000
  39 F= -.12023987E+04 E0= -.12023987E+04  d E =-.120240E+04  mag=    -0.0000
  40 F= -.12023955E+04 E0= -.12023955E+04  d E =-.120240E+04  mag=    -0.0000
  41 F= -.12023982E+04 E0= -.12023982E+04  d E =-.120240E+04  mag=    -0.0000
  42 F= -.12023959E+04 E0= -.12023959E+04  d E =-.120240E+04  mag=    -0.0000
  43 F= -.12023469E+04 E0= -.12023469E+04  d E =-.120235E+04  mag=    -0.0000
  44 F= -.12023988E+04 E0= -.12023988E+04  d E =-.120240E+04  mag=    -0.0000
   1 F= -.12024000E+04 E0= -.12024000E+04  d E =-.160747E-15  mag=    -0.0000

       N       E                     dE             d eps       ncg     rms          rms(c)
DAV:   1    -0.120239998100E+04   -0.12024E+04   -0.81177E-04   735   0.137E-01    0.743E-02
DAV:   2    -0.120240000837E+04   -0.27372E-04   -0.31195E-04   690   0.439E-02    0.505E-02
DAV:   3    -0.120240001508E+04   -0.67041E-05   -0.78651E-05   660   0.207E-02
   1 F= -.12024000E+04 E0= -.12024000E+04  d E =-.160747E-15  mag=    -0.0000

  free  energy   TOTEN  =     -1202.40001508 eV
  energy  without entropy=    -1202.40001508  energy(sigma->0) =    -1202.40001508
```

At this charge every ion could keep its nominal one. It started from PET-MAD's structure, slightly shaken. In 46 steps F fell by 4.25 eV, E0 ended at −1202.4000 eV, and the largest force ended at 0.076 eV/Å. The cell's moment is 0.00 μB, against 0.00 without the defect. The relaxation and the second sampling of k took 160 min of wall time on 60 CPU cores.

Its atoms are Cl 1 to 48, Co 49 to 56, Rb 57 to 64, Cs 65 to 73 and Tl 74 to 80. These are the relaxed atoms nearest to the defect, and any others that moved far, with the moments that VASP found in their spheres.

| Atom | From the defect (Å) | Offset x, y, z (Å) | Moved (Å) | Moment (μB) |
|---|---|---|---|---|
| Cs69 (the defect's) | 0.00 | 0.00 0.00 0.00 | 1.13 | 0.00 |
| Cl21 | 3.27 | −0.14 0.21 3.26 | 0.91 | −0.03 |
| Cl5 | 3.32 | 0.31 1.60 −2.90 | 0.46 | 0.00 |
| Cl39 | 3.41 | 3.37 0.52 −0.10 | 0.66 | −0.06 |
| Cl12 | 3.43 | 0.76 3.26 0.75 | 0.25 | 0.00 |
| Cl31 | 3.53 | −3.01 1.78 0.45 | 0.52 | 0.05 |
| Cl10 | 3.62 | −0.09 −1.90 −3.08 | 2.57 | 0.00 |
| Cl38 | 3.75 | 2.26 −2.94 −0.55 | 0.46 | −0.04 |
| Rb63 | 4.15 | 1.09 −2.99 2.66 | 0.63 | 0.00 |
| Cs65 | 4.19 | −3.03 0.29 −2.87 | 0.16 | 0.00 |
| Co56 | 4.20 | 3.78 −1.39 −1.21 | 0.03 | −2.69 |
| Cl1 | 4.44 | −2.12 −3.35 1.99 | 0.31 | 0.04 |
| Rb64 | 4.49 | −3.40 −0.35 2.92 | 0.47 | 0.00 |
| Tl74 | 4.62 | 1.18 −0.33 −4.46 | 0.97 | 0.00 |
| Tl75 | 4.74 | −0.74 3.24 3.38 | 0.57 | 0.00 |
| Rb61 | 4.87 | 3.25 2.80 −2.31 | 0.32 | 0.00 |
| Cl37 | 5.00 | 3.58 −0.58 −3.44 | 0.35 | −0.03 |
| Rb62 | 5.22 | −0.73 4.81 −1.91 | 0.40 | 0.00 |
| Co55 | 5.80 | −0.12 0.34 5.79 | 0.42 | −2.71 |
| Cl43 | 5.91 | 1.62 −1.43 5.50 | 0.54 | −0.02 |
| Cl26 | 6.06 | −1.16 0.22 −5.94 | 0.31 | 0.04 |
| Cl28 | 6.18 | −4.03 3.08 3.53 | 0.42 | 0.03 |
| Cl35 | 6.24 | −2.30 0.96 5.72 | 0.50 | −0.06 |
| Cl44 | 6.26 | 5.91 −1.91 −0.77 | 0.37 | −0.05 |

VASP's levels round the last filled one were these, in eV.

```
 spin component 1
 k-point     1 :       0.2300   -0.2300    0.2500
  band No.  band energies     occupation
    313      -0.3503      1.00000
    314      -0.3329      1.00000
    315      -0.2805      1.00000
    316      -0.2082      1.00000
    317      -0.1648      1.00000
    318      -0.0587      1.00000
    319       1.4837      0.00000
    320       1.9581      0.00000
    321       2.0233      0.00000
    322       2.1308      0.00000
    323       3.2016      0.00000
    324       3.2223      0.00000
 spin component 2
 k-point     1 :       0.2300   -0.2300    0.2500
  band No.  band energies     occupation
    313      -0.3978      1.00000
    314      -0.3689      1.00000
    315      -0.3494      1.00000
    316      -0.2748      1.00000
    317      -0.2421      1.00000
    318      -0.1450      1.00000
    319       1.4776      0.00000
    320       1.9598      0.00000
    321       2.0111      0.00000
    322       2.1336      0.00000
    323       2.7615      0.00000
    324       2.8331      0.00000
```

The mean potential at the atoms differs from the perfect cell's so that +0.019 eV is added to each, and the perfect cell's highest filled level, −0.230 eV, is taken away. The shares are from VASP's projections on the atoms.

| Spin | Band | Level (eV) | Filling | Atoms spanned | Largest shares |
|---|---|---|---|---|---|
| up | 318 | 0.19 | 1.00 | 3.7 | Co55 48%, Cl35 13%, Cl30 10% |
| up | 319 | 1.73 | 0.00 | 4.3 | Tl74 43%, Cl10 13%, Cl32 10% |
| down | 318 | 0.10 | 1.00 | 5.4 | Cl35 27%, Co55 25%, Cl40 19% |
| down | 319 | 1.73 | 0.00 | 4.4 | Tl74 43%, Cl10 13%, Cl32 10% |

E_defect − E_perfect = −1202.4000 − (−1229.9549) = 27.555 eV.

With the second sampling of k the same atoms gave this.

```
   1 F= -.12023491E+04 E0= -.12023491E+04  d E =-.134489E-14  mag=    -0.0000
```

There the difference is −1202.3491 − (−1229.9487) = 27.600 eV. The error bar is √(0.045² + 0.006²), which is rounded to 0.05 eV.

Against the pure elements, with E_F = 0, E_f = 27.555 − (−24.561) + (−52.817) = −0.70 ± 0.05 eV. It becomes −0.70 − (−4.03) + (−1.56) = 1.77 eV when fixed by the rival phases. The first start shown for this charge has a formation energy lower by 1.703 eV, and that one counts.

##### Charge −1

VASP printed this energy after each step of the relaxation, in eV, and then these last iterations.

```
   1 F= -.11978927E+04 E0= -.11978926E+04  d E =-.195610E-03  mag=    -0.9982
   1 F= -.11996027E+04 E0= -.11996021E+04  d E =-.119960E+04  mag=    -0.9999
   1 F= -.12001213E+04 E0= -.12001181E+04  d E =-.629891E-02  mag=     0.8300
   1 F= -.12004607E+04 E0= -.12004550E+04  d E =-.114484E-01  mag=     0.1168
   1 F= -.12006019E+04 E0= -.12005962E+04  d E =-.112812E-01  mag=     0.0094
   1 F= -.12007280E+04 E0= -.12007224E+04  d E =-.111995E-01  mag=    -0.1283
   1 F= -.12008466E+04 E0= -.12008459E+04  d E =-.144822E-02  mag=     0.9622
   1 F= -.12009484E+04 E0= -.12009484E+04  d E =-.349339E-04  mag=    -0.9997
   1 F= -.12010250E+04 E0= -.12010250E+04  d E =-.790079E-12  mag=     1.0001
   1 F= -.12011474E+04 E0= -.12011474E+04  d E =-.283735E-15  mag=     1.0001
   1 F= -.12011310E+04 E0= -.12011310E+04  d E =-.134729E-22  mag=     1.0000
   1 F= -.12011746E+04 E0= -.12011746E+04  d E =-.161002E-18  mag=    -7.0212
   1 F= -.12011757E+04 E0= -.12011757E+04  d E =-.762935E-17  mag=    -1.0003
   1 F= -.12012466E+04 E0= -.12012466E+04  d E =-.120125E+04  mag=    -0.9998
   2 F= -.12012794E+04 E0= -.12012794E+04  d E =-.120128E+04  mag=    -0.9999
   3 F= -.12013179E+04 E0= -.12013179E+04  d E =-.120132E+04  mag=    -1.0001
   4 F= -.12013599E+04 E0= -.12013599E+04  d E =-.120136E+04  mag=    -1.0005
   5 F= -.12013850E+04 E0= -.12013850E+04  d E =-.120138E+04  mag=    -1.0001
   6 F= -.12014001E+04 E0= -.12014001E+04  d E =-.120140E+04  mag=    -1.0003
   7 F= -.12014112E+04 E0= -.12014112E+04  d E =-.120141E+04  mag=    -1.0001
   8 F= -.12014182E+04 E0= -.12014182E+04  d E =-.120142E+04  mag=    -1.0004
   9 F= -.12014220E+04 E0= -.12014220E+04  d E =-.120142E+04  mag=    -0.9998
  10 F= -.12014255E+04 E0= -.12014255E+04  d E =-.120143E+04  mag=    -1.0000
  11 F= -.12014300E+04 E0= -.12014300E+04  d E =-.120143E+04  mag=    -1.0000
  12 F= -.12014347E+04 E0= -.12014347E+04  d E =-.120143E+04  mag=    -0.9999
  13 F= -.12013924E+04 E0= -.12013924E+04  d E =-.120139E+04  mag=    -1.0002
  14 F= -.12014430E+04 E0= -.12014430E+04  d E =-.120144E+04  mag=    -1.0000
  15 F= -.12014529E+04 E0= -.12014529E+04  d E =-.120145E+04  mag=    -0.9999
  16 F= -.12014591E+04 E0= -.12014591E+04  d E =-.120146E+04  mag=    -1.0000
  17 F= -.12014704E+04 E0= -.12014704E+04  d E =-.120147E+04  mag=    -1.0000
  18 F= -.12014755E+04 E0= -.12014755E+04  d E =-.120148E+04  mag=    -1.0000
  19 F= -.12014802E+04 E0= -.12014802E+04  d E =-.120148E+04  mag=    -1.0000
   1 F= -.12014835E+04 E0= -.12014835E+04  d E =-.958499E-21  mag=    -1.0000
   1 F= -.12012777E+04 E0= -.12012777E+04  d E =-.763713E-11  mag=    -1.0000
   1 F= -.12011069E+04 E0= -.12011069E+04  d E =-.459933E-13  mag=     1.0176
   1 F= -.12014164E+04 E0= -.12014164E+04  d E =-.218330E-16  mag=     1.0000
   1 F= -.12014665E+04 E0= -.12014665E+04  d E =-.266820E-30  mag=     1.0062
   1 F= -.12014457E+04 E0= -.12014457E+04  d E =-.119179E-14  mag=    -4.9950
   1 F= -.12014976E+04 E0= -.12014976E+04  d E =-.135786E-20  mag=    -5.0000
   1 F= -.12015023E+04 E0= -.12015023E+04  d E =-.915045E-23  mag=    -5.0000
   1 F= -.12015039E+04 E0= -.12015039E+04  d E =-.283091E-21  mag=    -5.0000

       N       E                     dE             d eps       ncg     rms          rms(c)
...
DAV:  10    -0.120151189286E+04    0.45403E-02   -0.28875E-02  1704   0.370E-01    0.515E-01
DAV:  11    -0.120150968157E+04    0.22113E-02   -0.66495E-03  1584   0.221E-01    0.388E-01
DAV:  12    -0.120150420417E+04    0.54774E-02   -0.65470E-03  1928   0.617E-01    0.398E-01
DAV:  13    -0.120150373851E+04    0.46566E-03   -0.12745E-02  1848   0.375E-01    0.304E-01
DAV:  14    -0.120150396871E+04   -0.23020E-03   -0.41453E-03  1328   0.127E-01    0.265E-01
DAV:  15    -0.120150387250E+04    0.96205E-04   -0.34056E-04   808   0.395E-02
   1 F= -.12015039E+04 E0= -.12015039E+04  d E =-.283091E-21  mag=    -5.0000

  free  energy   TOTEN  =     -1201.50387250 eV
  energy  without entropy=    -1201.50387250  energy(sigma->0) =    -1201.50387250
```

It has 1 electron more than the nominal charges would give. It started from the perfect crystal's positions, with the bonds round one or two ions bent to hold the extra charge, slightly shaken. In 41 steps F fell by 3.61 eV, E0 ended at −1201.5039 eV, and the largest force ended at 0.046 eV/Å. The cell's moment is −5.00 μB, against 0.00 without the defect. The last 29 of those steps, a run of their own, and the second sampling of k took 201 min of wall time on 16 CPU cores.

Its atoms are Cl 1 to 48, Co 49 to 56, Rb 57 to 64, Cs 65 to 73 and Tl 74 to 80. These are the relaxed atoms nearest to the defect, and any others that moved far, with the moments that VASP found in their spheres.

| Atom | From the defect (Å) | Offset x, y, z (Å) | Moved (Å) | Moment (μB) |
|---|---|---|---|---|
| Cs69 (the defect's) | 0.00 | 0.00 0.00 0.00 | 1.03 | 0.00 |
| Cl5 | 3.30 | 0.04 1.48 −2.95 | 0.42 | 0.05 |
| Cl21 | 3.31 | −0.51 0.08 3.27 | 1.02 | −0.03 |
| Cl12 | 3.38 | 0.45 3.22 0.93 | 0.45 | 0.00 |
| Cl10 | 3.40 | −0.53 −2.03 −2.68 | 2.08 | 0.16 |
| Cl39 | 3.41 | 3.37 0.51 −0.08 | 0.94 | −0.05 |
| Cl31 | 3.49 | −3.12 1.56 0.13 | 0.29 | −0.04 |
| Cl38 | 3.77 | 2.23 −3.00 −0.53 | 0.55 | −0.04 |
| Rb63 | 4.10 | 0.84 −3.08 2.56 | 0.60 | 0.00 |
| Co56 | 4.18 | 3.75 −1.44 −1.16 | 0.26 | −2.67 |
| Cs65 | 4.44 | −3.22 0.13 −3.05 | 0.17 | 0.00 |
| Cs68 | 4.48 | 2.85 1.75 2.98 | 0.21 | 0.00 |
| Tl74 | 4.58 | 1.02 −0.79 −4.40 | 0.66 | 0.30 |
| Cl1 | 4.60 | −2.39 −3.43 1.90 | 0.32 | 0.04 |
| Rb64 | 4.61 | −3.68 −0.40 2.75 | 0.42 | 0.00 |
| Tl75 | 4.94 | −1.14 3.30 3.49 | 0.33 | 0.00 |
| Rb62 | 5.03 | −0.99 4.53 −1.96 | 0.52 | 0.00 |
| Co55 | 5.70 | −0.49 0.33 5.67 | 0.54 | −2.70 |
| Cl43 | 5.74 | 1.46 −1.44 5.36 | 0.55 | −0.01 |
| Cl44 | 6.24 | 5.86 −2.04 −0.69 | 0.35 | −0.05 |
| Cl35 | 6.34 | −2.65 1.06 5.67 | 0.68 | −0.05 |
| Cl32 | 6.34 | 1.95 1.46 −5.86 | 0.39 | 0.13 |
| Rb58 | 6.74 | 1.89 −6.07 −2.24 | 0.32 | 0.00 |
| Cl40 | 7.85 | −0.58 −0.64 7.80 | 0.41 | −0.04 |

On the way, 1 of the magnetic ions' moments turned over, so this energy also has that change of spin order in it.

VASP's levels round the last filled one were these, in eV.

```
 spin component 1
 k-point     1 :       0.2300   -0.2300    0.2500
  band No.  band energies     occupation
    311      -0.2922      1.00000
    312      -0.2745      1.00000
    313      -0.2493      1.00000
    314      -0.2026      1.00000
    315      -0.1753      1.00000
    316       0.3945      1.00000
    317       1.8534      0.00000
    318       2.0015      0.00000
    319       2.0363      0.00000
    320       3.1182      0.00000
    321       3.2040      0.00000
    322       3.2249      0.00000
 spin component 2
 k-point     1 :       0.2300   -0.2300    0.2500
  band No.  band energies     occupation
    316      -0.4810      1.00000
    317      -0.4701      1.00000
    318      -0.4241      1.00000
    319      -0.3636      1.00000
    320      -0.3185      1.00000
    321      -0.2748      1.00000
    322       0.9616      0.00000
    323       1.8577      0.00000
    324       2.0021      0.00000
    325       2.0283      0.00000
    326       3.1027      0.00000
    327       3.1256      0.00000
```

The mean potential at the atoms differs from the perfect cell's so that −0.007 eV is added to each, and the perfect cell's highest filled level, −0.230 eV, is taken away. The shares are from VASP's projections on the atoms.

| Spin | Band | Level (eV) | Filling | Atoms spanned | Largest shares |
|---|---|---|---|---|---|
| up | 316 | 0.62 | 1.00 | 5.4 | Tl74 37%, Cl10 15%, Cl32 9% |
| up | 317 | 2.08 | 0.00 | 8.5 | Tl79 24%, Tl76 18%, Cl29 7% |
| down | 321 | −0.05 | 1.00 | 7.8 | Cl35 22%, Co55 19%, Cl40 14% |
| down | 322 | 1.18 | 0.00 | 4.5 | Tl74 41%, Cl10 18%, Cl32 9% |

VASP's potentials at the atoms were these, in eV.

```
       1 -97.2445       2 -97.1824       3 -97.5852       4 -97.3596       5 -96.5854
       6 -97.1797       7 -97.6019       8 -97.1687       9 -97.5056      10 -97.0455
      11 -96.9943      12 -96.0562      13 -97.3910      14 -97.0139      15 -97.5809
      16 -97.1883      17 -97.4925      18 -97.1069      19 -97.6481      20 -96.9589
      21 -96.9843      22 -97.5145      23 -96.9025      24 -97.4258      25 -97.0860
      26 -97.2964      27 -97.6443      28 -97.4576      29 -97.6080      30 -96.8417
      31 -96.9571      32 -97.4088      33 -97.4497      34 -97.4409      35 -96.5649
      36 -97.4097      37 -97.4653      38 -96.9796      39 -96.8590      40 -96.7771
      41 -97.4655      42 -96.9212      43 -97.2138      44 -96.8373      45 -97.6933
      46 -97.1672      47 -96.9538      48 -97.0995      49 -92.7668      50 -92.8500
      51 -92.7092      52 -92.7650      53 -92.5819      54 -92.8598      55 -92.6192
      56 -92.5309      57 -15.4725      58 -15.5766      59 -15.5438      60 -15.4903
      61 -15.3727      62 -15.4343      63 -15.6569      64 -15.4681      65 -54.3742
      66 -54.6059      67 -54.6614      68 -54.3486      69 -54.6258      70 -54.4937
      71 -54.6555      72 -54.5350      73 -54.6213      74 -93.7861      75 -93.4832
      76 -94.6613      77 -93.7569      78 -93.6830      79 -94.7114      80 -94.4752
```

The point-charge model gives +0.202 eV for the images. Beyond 6.31 Å the 47 far atoms' potentials differ from the model's by −0.002 V, with a scatter of 0.127 V. So E_corr = 0.202 − (−1)(−0.002) = +0.200 eV.

E_defect − E_perfect = −1201.5039 − (−1229.9549) = 28.451 eV.

With the second sampling of k the same atoms gave this.

```
   1 F= -.12014320E+04 E0= -.12014320E+04  d E =-.387338E-11  mag=    -7.0024
```

There the difference is −1201.4320 − (−1229.9487) = 28.517 eV. The error bar is √(0.066² + 0.127² + 0.001²), which is rounded to 0.14 eV.

Against the pure elements, with E_F = 0, E_f = 28.451 + (0.200) − (−24.561) + (−52.817) + (−1)(−0.224) = 0.62 ± 0.14 eV. It becomes 0.62 − (−4.03) + (−1.56) = 3.09 eV when fixed by the rival phases.

##### Its transition levels

Of these states, that at 0 is lowest for every Fermi level in the gap.

#### The Cs-on-Co antisite, on site Co1

##### Charge +1

VASP printed this energy after each step of the relaxation, in eV, and then these last iterations.

```
   1 F= -.12319597E+04 E0= -.12319597E+04  d E =-.206337E-07  mag=    -0.9968
   1 F= -.12367874E+04 E0= -.12367831E+04  d E =-.123679E+04  mag=    -1.3980
   1 F= -.12389345E+04 E0= -.12389271E+04  d E =-.148899E-01  mag=    -2.0994
   1 F= -.12402214E+04 E0= -.12402143E+04  d E =-.141463E-01  mag=    -2.6377
   1 F= -.12411104E+04 E0= -.12411047E+04  d E =-.115501E-01  mag=    -2.9254
   1 F= -.12415599E+04 E0= -.12415548E+04  d E =-.101599E-01  mag=    -3.0000
   1 F= -.12417535E+04 E0= -.12417489E+04  d E =-.929469E-02  mag=    -3.0000
   1 F= -.12417526E+04 E0= -.12417491E+04  d E =-.703911E-02  mag=    -3.0000
   1 F= -.12418406E+04 E0= -.12418363E+04  d E =-.124184E+04  mag=    -3.0000
   2 F= -.12418290E+04 E0= -.12418252E+04  d E =-.124183E+04  mag=    -3.0000
   3 F= -.12418360E+04 E0= -.12418321E+04  d E =-.124184E+04  mag=    -3.0000
   4 F= -.12418774E+04 E0= -.12418733E+04  d E =-.124188E+04  mag=    -3.0000
   5 F= -.12410637E+04 E0= -.12410592E+04  d E =-.124106E+04  mag=    -3.0000
   6 F= -.12418371E+04 E0= -.12418332E+04  d E =-.124184E+04  mag=    -3.0000
   7 F= -.12414317E+04 E0= -.12414302E+04  d E =-.124143E+04  mag=    -3.0000
   8 F= -.12418255E+04 E0= -.12418220E+04  d E =-.124183E+04  mag=    -3.0000
   9 F= -.12418819E+04 E0= -.12418792E+04  d E =-.124188E+04  mag=    -3.0000
  10 F= -.12416664E+04 E0= -.12416664E+04  d E =-.124167E+04  mag=    -3.0000
  11 F= -.12419325E+04 E0= -.12419324E+04  d E =-.124193E+04  mag=    -3.0000
  12 F= -.12419659E+04 E0= -.12419659E+04  d E =-.124197E+04  mag=    -3.0000
  13 F= -.12419989E+04 E0= -.12419989E+04  d E =-.124200E+04  mag=    -3.0000
  14 F= -.12420504E+04 E0= -.12420504E+04  d E =-.124205E+04  mag=    -3.0000
  15 F= -.12421310E+04 E0= -.12421310E+04  d E =-.124213E+04  mag=    -3.0000
  16 F= -.12421734E+04 E0= -.12421734E+04  d E =-.124217E+04  mag=    -3.0000
  17 F= -.12421963E+04 E0= -.12421963E+04  d E =-.124220E+04  mag=    -3.0000
  18 F= -.12422106E+04 E0= -.12422106E+04  d E =-.124221E+04  mag=    -3.0000
  19 F= -.12422327E+04 E0= -.12422327E+04  d E =-.124223E+04  mag=    -3.0000
  20 F= -.12422303E+04 E0= -.12422303E+04  d E =-.124223E+04  mag=    -3.0000
  21 F= -.12419495E+04 E0= -.12419493E+04  d E =-.124195E+04  mag=    -3.0000
  22 F= -.12422565E+04 E0= -.12422564E+04  d E =-.124226E+04  mag=    -3.0000
  23 F= -.12423754E+04 E0= -.12423754E+04  d E =-.124238E+04  mag=    -3.0000
  24 F= -.12425400E+04 E0= -.12425400E+04  d E =-.124254E+04  mag=    -3.0000
  25 F= -.12426587E+04 E0= -.12426587E+04  d E =-.124266E+04  mag=    -3.0000
  26 F= -.12428540E+04 E0= -.12428540E+04  d E =-.124285E+04  mag=    -3.0000
  27 F= -.12429098E+04 E0= -.12429098E+04  d E =-.124291E+04  mag=    -3.0000
  28 F= -.12429646E+04 E0= -.12429646E+04  d E =-.124296E+04  mag=    -3.0000
  29 F= -.12430492E+04 E0= -.12430492E+04  d E =-.124305E+04  mag=    -3.0000
  30 F= -.12431173E+04 E0= -.12431173E+04  d E =-.124312E+04  mag=    -3.0000
  31 F= -.12432131E+04 E0= -.12432131E+04  d E =-.124321E+04  mag=    -3.0000
  32 F= -.12432878E+04 E0= -.12432878E+04  d E =-.124329E+04  mag=    -3.0000
  33 F= -.12433482E+04 E0= -.12433482E+04  d E =-.124335E+04  mag=    -3.0000
  34 F= -.12433596E+04 E0= -.12433596E+04  d E =-.124336E+04  mag=    -3.0000
  35 F= -.12434367E+04 E0= -.12434367E+04  d E =-.124344E+04  mag=    -3.0000
  36 F= -.12434483E+04 E0= -.12434483E+04  d E =-.124345E+04  mag=    -3.0000
  37 F= -.12434831E+04 E0= -.12434831E+04  d E =-.124348E+04  mag=    -3.0000
  38 F= -.12434825E+04 E0= -.12434825E+04  d E =-.124348E+04  mag=    -3.0000
  39 F= -.12435282E+04 E0= -.12435282E+04  d E =-.124353E+04  mag=    -3.0000
  40 F= -.12434863E+04 E0= -.12434863E+04  d E =-.124349E+04  mag=    -3.0000
  41 F= -.12435343E+04 E0= -.12435343E+04  d E =-.124353E+04  mag=    -3.0000
  42 F= -.12435422E+04 E0= -.12435422E+04  d E =-.124354E+04  mag=    -3.0000
  43 F= -.12435377E+04 E0= -.12435377E+04  d E =-.124354E+04  mag=    -3.0000
  44 F= -.12435566E+04 E0= -.12435566E+04  d E =-.124356E+04  mag=    -3.0000
  45 F= -.12434890E+04 E0= -.12434890E+04  d E =-.124349E+04  mag=    -3.0000
  46 F= -.12435516E+04 E0= -.12435516E+04  d E =-.124355E+04  mag=    -3.0000
  47 F= -.12435559E+04 E0= -.12435559E+04  d E =-.124356E+04  mag=    -3.0000
  48 F= -.12434696E+04 E0= -.12434696E+04  d E =-.124347E+04  mag=    -3.0000
  49 F= -.12435618E+04 E0= -.12435618E+04  d E =-.124356E+04  mag=    -3.0000
  50 F= -.12435621E+04 E0= -.12435621E+04  d E =-.124356E+04  mag=    -3.0000
  51 F= -.12434749E+04 E0= -.12434749E+04  d E =-.124347E+04  mag=    -3.0000
   1 F= -.12435633E+04 E0= -.12435633E+04  d E =-.700552E-28  mag=    -3.0000
   1 F= -.12435625E+04 E0= -.12435625E+04  d E =-.461699E-28  mag=    -3.0000
   1 F= -.12435708E+04 E0= -.12435708E+04  d E =-.126609E-31  mag=    -3.0000
   1 F= -.12435755E+04 E0= -.12435755E+04  d E =-.195562E-33  mag=    -3.0000

       N       E                     dE             d eps       ncg     rms          rms(c)
DAV:   1    -0.124357554594E+04   -0.12436E+04   -0.87762E-05   780   0.410E-02    0.268E-02
DAV:   2    -0.124357554872E+04   -0.27857E-05   -0.26858E-05   780   0.131E-02    0.196E-02
DAV:   3    -0.124357554925E+04   -0.52330E-06   -0.69640E-06   690   0.654E-03
   1 F= -.12435755E+04 E0= -.12435755E+04  d E =-.195562E-33  mag=    -3.0000

  free  energy   TOTEN  =     -1243.57554925 eV
  energy  without entropy=    -1243.57554925  energy(sigma->0) =    -1243.57554925
```

It has 3 holes more than the nominal charges would give. It started from the perfect crystal's positions, with the bonds round one or two ions bent to hold the extra charge, slightly shaken. In 63 steps F fell by 11.62 eV, E0 ended at −1243.5756 eV, and the largest force ended at 0.059 eV/Å. The cell's moment is −3.00 μB, against 0.00 without the defect. The last 56 of those steps, a run of their own, and the second sampling of k took 289 min of wall time on 60 CPU cores.

Its atoms are Cl 1 to 48, Co 49 to 55, Rb 56 to 63, Cs 64 to 72 and Tl 73 to 80. These are the relaxed atoms nearest to the defect, and any others that moved far, with the moments that VASP found in their spheres.

| Atom | From the defect (Å) | Offset x, y, z (Å) | Moved (Å) | Moment (μB) |
|---|---|---|---|---|
| Cs64 (the defect's) | 0.00 | 0.00 0.00 0.00 | 1.77 | 0.00 |
| Cl23 | 3.28 | −3.00 −0.96 −0.91 | 0.25 | 0.00 |
| Cl4 | 3.35 | −0.75 −2.40 2.21 | 0.43 | 0.00 |
| Cl7 | 3.36 | 0.37 −3.09 −1.28 | 0.29 | 0.00 |
| Cl18 | 3.53 | 2.83 −0.86 1.92 | 3.58 | 0.00 |
| Cl1 | 3.55 | −2.41 2.55 0.49 | 0.25 | 0.05 |
| Cl8 | 3.58 | −0.63 1.35 3.25 | 0.23 | 0.05 |
| Cl38 | 3.84 | 2.02 2.62 −1.95 | 0.43 | −0.04 |
| Rb62 | 3.96 | 0.67 3.80 0.87 | 0.55 | 0.00 |
| Cs67 | 4.08 | −2.25 1.81 −2.88 | 0.28 | 0.00 |
| Co49 | 4.19 | −2.74 1.78 2.62 | 0.17 | 2.68 |
| Tl78 | 4.33 | 1.61 −2.59 3.07 | 1.06 | 0.00 |
| Cl9 | 4.36 | −1.04 −1.34 −4.02 | 0.15 | 0.00 |
| Cl36 | 4.41 | 3.89 −1.64 −1.27 | 0.57 | 0.00 |
| Rb57 | 4.42 | 2.15 −0.06 −3.87 | 0.35 | 0.00 |
| Cl46 | 4.74 | 2.87 2.04 3.18 | 0.32 | 0.00 |
| Cl13 | 5.49 | 1.11 −1.03 5.27 | 0.32 | −0.03 |
| Tl77 | 5.57 | −2.04 −1.35 5.00 | 0.30 | 0.00 |
| Rb59 | 5.66 | −0.30 −5.59 0.83 | 0.32 | 0.00 |
| Rb60 | 6.08 | −4.20 −2.60 −3.55 | 0.42 | 0.00 |
| Cl11 | 6.37 | 0.90 −4.81 4.07 | 0.53 | −0.04 |
| Cl39 | 6.72 | 2.21 6.21 −1.35 | 0.35 | −0.04 |
| Cl6 | 6.73 | 3.98 −3.15 4.43 | 0.41 | −0.04 |
| Co50 | 7.37 | −4.97 1.02 −5.35 | 0.42 | −2.66 |

VASP's levels round the last filled one were these, in eV.

```
 spin component 1
 k-point     1 :       0.2300   -0.2300    0.2500
  band No.  band energies     occupation
    313      -0.3479      1.00000
    314      -0.2029      1.00000
    315      -0.1594      1.00000
    316      -0.0977      1.00000
    317      -0.0686      1.00000
    318      -0.0576      1.00000
    319       1.5367      0.00000
    320       1.9859      0.00000
    321       2.0806      0.00000
    322       2.1556      0.00000
    323       2.3330      0.00000
    324       2.7594      0.00000
 spin component 2
 k-point     1 :       0.2300   -0.2300    0.2500
  band No.  band energies     occupation
    316      -0.2051      1.00000
    317      -0.1841      1.00000
    318      -0.1607      1.00000
    319      -0.1026      1.00000
    320      -0.0861      1.00000
    321      -0.0519      1.00000
    322       1.5439      0.00000
    323       1.9915      0.00000
    324       2.1146      0.00000
    325       2.1580      0.00000
    326       2.3273      0.00000
    327       3.2461      0.00000
```

The mean potential at the atoms differs from the perfect cell's so that −0.019 eV is added to each, and the perfect cell's highest filled level, −0.230 eV, is taken away. The shares are from VASP's projections on the atoms.

| Spin | Band | Level (eV) | Filling | Atoms spanned | Largest shares |
|---|---|---|---|---|---|
| up | 316 | 0.11 | 1.00 | 1.5 | Cl23 83%, Co54 3% |
| up | 317 | 0.14 | 1.00 | 2.7 | Co54 59%, Cl23 10%, Cl30 8% |
| up | 318 | 0.15 | 1.00 | 1.8 | Cl23 73%, Co54 9%, Cl16 3% |
| up | 319 | 1.75 | 0.00 | 4.8 | Tl78 40%, Cl18 14%, Cl11 11% |
| down | 319 | 0.11 | 1.00 | 5.3 | Co52 31%, Co53 26%, Cl23 7% |
| down | 320 | 0.13 | 1.00 | 1.5 | Cl23 81%, Co49 3%, Cl2 3% |
| down | 321 | 0.16 | 1.00 | 1.7 | Cl23 76%, Co52 6%, Cl16 4% |
| down | 322 | 1.76 | 0.00 | 4.6 | Tl78 41%, Cl18 14%, Cl11 12% |

VASP's potentials at the atoms were these, in eV.

```
       1 -97.0840       2 -97.0682       3 -97.5481       4 -97.6458       5 -97.3450
       6 -98.0055       7 -97.1099       8 -96.8781       9 -97.4103      10 -97.2507
      11 -98.4545      12 -97.1962      13 -97.8993      14 -96.9623      15 -97.3575
      16 -97.2558      17 -97.3959      18 -97.8353      19 -97.7314      20 -96.9339
      21 -97.3518      22 -97.1933      23 -95.3753      24 -97.2054      25 -96.9268
      26 -97.0219      27 -97.2826      28 -97.1184      29 -97.1989      30 -96.8819
      31 -97.4351      32 -96.8049      33 -97.2345      34 -97.4904      35 -96.7714
      36 -97.4464      37 -97.1331      38 -97.1828      39 -97.3777      40 -96.8180
      41 -97.2443      42 -96.8353      43 -97.2723      44 -96.8066      45 -97.5113
      46 -97.1220      47 -96.7291      48 -97.2592      49 -92.6482      50 -93.1122
      51 -92.7631      52 -92.4889      53 -92.5248      54 -92.4200      55 -92.7391
      56 -15.3713      57 -15.5454      58 -15.3867      59 -15.3932      60 -15.3054
      61 -15.3263      62 -15.5754      63 -15.3301      64 -54.7725      65 -54.5028
      66 -54.4629      67 -54.7419      68 -54.2312      69 -54.2977      70 -54.4547
      71 -54.4391      72 -54.3290      73 -93.3813      74 -93.4156      75 -94.4225
      76 -94.4867      77 -93.5841      78 -94.9892      79 -94.4748      80 -94.3242
```

Cl11, 6.4 Å away, lies 1.6 V from the far atoms' median. So the alignment leaves out Cl11 and Co50. Cl23, 3.3 Å away, lies 1.6 V from the far atoms' median. So the alignment leaves out Cl12.

The point-charge model gives +0.202 eV for the images. Beyond 6.31 Å the 44 remaining far atoms' potentials differ from the model's by −0.009 V, with a scatter of 0.175 V. So E_corr = 0.202 − (+1)(−0.009) = +0.211 eV.

E_defect − E_perfect = −1243.5756 − (−1229.9549) = −13.621 eV.

With the second sampling of k the same atoms gave this.

```
   1 F= -.12435648E+04 E0= -.12435648E+04  d E =-.366935E-30  mag=    -3.0000
```

There the difference is −1243.5648 − (−1229.9487) = −13.616 eV. The error bar is √(0.005² + 0.175² + 0.002²), which is rounded to 0.18 eV.

Against the pure elements, with E_F = 0, E_f = −13.621 + (0.211) − (−24.561) + (−11.382) + (+1)(−0.224) = −0.46 ± 0.18 eV. It becomes −0.46 − (−4.03) + (−2.67) = 0.90 eV when fixed by the rival phases.

##### Charge 0

VASP printed this energy after each step of the relaxation, in eV, and then these last iterations.

```
   1 F= -.12301467E+04 E0= -.12301438E+04  d E =-.579180E-02  mag=    -3.5759
   1 F= -.12383020E+04 E0= -.12383005E+04  d E =-.123830E+04  mag=    -3.8911
   2 F= -.12399524E+04 E0= -.12399521E+04  d E =-.123995E+04  mag=    -3.9856
   3 F= -.12408906E+04 E0= -.12408906E+04  d E =-.124089E+04  mag=    -4.0000
   4 F= -.12412911E+04 E0= -.12412911E+04  d E =-.124129E+04  mag=    -4.0000
   5 F= -.12414051E+04 E0= -.12414032E+04  d E =-.124141E+04  mag=    -3.8532
   6 F= -.12415758E+04 E0= -.12415758E+04  d E =-.124158E+04  mag=    -4.0000
   7 F= -.12416362E+04 E0= -.12416362E+04  d E =-.124164E+04  mag=    -4.0000
   8 F= -.12416970E+04 E0= -.12416970E+04  d E =-.124170E+04  mag=    -4.0000
   9 F= -.12417162E+04 E0= -.12417162E+04  d E =-.124172E+04  mag=    -4.0000
  10 F= -.12417574E+04 E0= -.12417574E+04  d E =-.124176E+04  mag=    -4.0000
  11 F= -.12417421E+04 E0= -.12417421E+04  d E =-.124174E+04  mag=    -3.9990
  12 F= -.12417806E+04 E0= -.12417805E+04  d E =-.124178E+04  mag=    -3.9992
  13 F= -.12417622E+04 E0= -.12417622E+04  d E =-.124176E+04  mag=    -4.0000
  14 F= -.12417842E+04 E0= -.12417842E+04  d E =-.124178E+04  mag=    -3.9996
  15 F= -.12415611E+04 E0= -.12415606E+04  d E =-.124156E+04  mag=    -3.9981
  16 F= -.12417976E+04 E0= -.12417975E+04  d E =-.124180E+04  mag=    -3.9990
  17 F= -.12417974E+04 E0= -.12417974E+04  d E =-.124180E+04  mag=    -3.9991
  18 F= -.12417980E+04 E0= -.12417980E+04  d E =-.124180E+04  mag=    -3.9996
  19 F= -.12418012E+04 E0= -.12418012E+04  d E =-.124180E+04  mag=    -3.9987
  20 F= -.12418019E+04 E0= -.12418018E+04  d E =-.124180E+04  mag=    -3.9978
  21 F= -.12417985E+04 E0= -.12417983E+04  d E =-.124180E+04  mag=    -3.9977
  22 F= -.12417900E+04 E0= -.12417898E+04  d E =-.124179E+04  mag=    -3.9995
  23 F= -.12418006E+04 E0= -.12418004E+04  d E =-.124180E+04  mag=    -3.9997
   1 F= -.12418017E+04 E0= -.12418015E+04  d E =-.385583E-03  mag=    -3.9995

       N       E                     dE             d eps       ncg     rms          rms(c)
DAV:   1    -0.124180166745E+04   -0.12418E+04   -0.17524E-04   780   0.254E-02    0.207E-02
DAV:   2    -0.124180166992E+04   -0.24750E-05   -0.29487E-05   750   0.129E-02    0.194E-02
DAV:   3    -0.124180167070E+04   -0.77706E-06   -0.75945E-06   735   0.615E-03
   1 F= -.12418017E+04 E0= -.12418015E+04  d E =-.385583E-03  mag=    -3.9995

  free  energy   TOTEN  =     -1241.80167070 eV
  energy  without entropy=    -1241.80128512  energy(sigma->0) =    -1241.80147791
```

It has 2 holes more than the nominal charges would give. It started from PET-MAD's structure, slightly shaken. In 25 steps F fell by 11.65 eV, E0 ended at −1241.8015 eV, and the largest force ended at 0.091 eV/Å. The cell's moment is −4.00 μB, against 0.00 without the defect. The relaxation and the second sampling of k took 121 min of wall time on 60 CPU cores.

Its atoms are Cl 1 to 48, Co 49 to 55, Rb 56 to 63, Cs 64 to 72 and Tl 73 to 80. These are the relaxed atoms nearest to the defect, and any others that moved far, with the moments that VASP found in their spheres.

| Atom | From the defect (Å) | Offset x, y, z (Å) | Moved (Å) | Moment (μB) |
|---|---|---|---|---|
| Cs64 (the defect's) | 0.00 | 0.00 0.00 0.00 | 1.12 | 0.00 |
| Cl23 | 3.06 | −2.80 −0.79 −0.96 | 1.05 | −0.02 |
| Cl18 | 3.12 | 2.98 0.94 0.10 | 1.40 | −0.01 |
| Cl4 | 3.20 | 0.00 −1.94 2.55 | 0.60 | −0.15 |
| Cl7 | 3.40 | 1.78 −2.70 −1.07 | 0.42 | 0.00 |
| Cl1 | 3.45 | −1.50 3.05 0.61 | 0.08 | 0.05 |
| Cl8 | 3.73 | 0.43 1.75 3.26 | 0.16 | 0.02 |
| Cl9 | 3.85 | 0.08 −0.88 −3.75 | 0.20 | 0.00 |
| Cs67 | 3.93 | −1.12 2.38 −2.92 | 0.46 | 0.00 |
| Co49 | 3.97 | −1.70 2.32 2.74 | 0.19 | 2.67 |
| Tl78 | 4.09 | 3.17 −1.30 2.23 | 0.42 | 0.00 |
| Cl2 | 4.21 | −2.85 0.39 3.07 | 0.20 | 0.00 |
| Rb62 | 4.40 | 1.89 3.90 0.72 | 0.26 | 0.00 |
| Rb57 | 4.58 | 3.27 0.28 −3.20 | 0.28 | 0.00 |
| Tl77 | 4.80 | −0.50 −0.52 4.75 | 0.41 | −0.26 |
| Cl38 | 5.28 | 3.13 3.46 −2.46 | 0.36 | −0.05 |
| Cl36 | 5.53 | 5.26 −1.42 −0.94 | 0.51 | −0.01 |
| Cl11 | 6.03 | 2.08 −4.06 3.94 | 0.32 | −0.06 |
| Cl12 | 6.27 | −6.12 −1.26 −0.57 | 0.58 | 0.00 |

These pairs are much closer than any of their kind in the perfect crystal: Cs–Cs at 3.93 Å.

VASP's levels round the last filled one were these, in eV.

```
 spin component 1
 k-point     1 :       0.2300   -0.2300    0.2500
  band No.  band energies     occupation
    313      -0.2373      1.00000
    314      -0.2199      1.00000
    315      -0.1870      1.00000
    316      -0.1267      1.00000
    317      -0.0475      1.00000
    318       0.0995      0.99563
    319       0.1734      0.00463
    320       1.8781      0.00000
    321       2.0832      0.00000
    322       2.1645      0.00000
    323       2.2114      0.00000
    324       3.0948      0.00000
 spin component 2
 k-point     1 :       0.2300   -0.2300    0.2500
  band No.  band energies     occupation
    317      -0.2768      1.00000
    318      -0.2333      1.00000
    319      -0.2113      1.00000
    320      -0.1329      1.00000
    321      -0.0763      1.00000
    322       0.0874      0.99975
    323       1.8816      0.00000
    324       2.0854      0.00000
    325       2.1832      0.00000
    326       2.2120      0.00000
    327       2.8769      0.00000
    328       2.9491      0.00000
```

The mean potential at the atoms differs from the perfect cell's so that −0.045 eV is added to each, and the perfect cell's highest filled level, −0.230 eV, is taken away. The shares are from VASP's projections on the atoms.

| Spin | Band | Level (eV) | Filling | Atoms spanned | Largest shares |
|---|---|---|---|---|---|
| up | 317 | 0.14 | 1.00 | 4.5 | Co50 43%, Cl23 12%, Cl11 10% |
| up | 318 | 0.28 | 1.00 | 2.4 | Cl23 62%, Cl18 10%, Cl12 9% |
| up | 319 | 0.36 | 0.00 | 5.1 | Tl77 37%, Cl4 18%, Cl13 11% |
| down | 321 | 0.11 | 1.00 | 4.9 | Cl23 41%, Cl16 13%, Co52 10% |
| down | 322 | 0.27 | 1.00 | 2.6 | Cl23 60%, Cl12 9%, Cl18 9% |
| down | 323 | 2.07 | 0.00 | 4.9 | Tl76 40%, Cl24 10%, Cl22 10% |

E_defect − E_perfect = −1241.8015 − (−1229.9549) = −11.847 eV.

With the second sampling of k the same atoms gave this.

```
   1 F= -.12417888E+04 E0= -.12417887E+04  d E =-.166100E-03  mag=    -3.9930
```

There the difference is −1241.7887 − (−1229.9487) = −11.840 eV. The error bar is √(0.007² + 0.006²), which is rounded to 0.01 eV.

Against the pure elements, with E_F = 0, E_f = −11.847 − (−24.561) + (−11.382) = 1.33 ± 0.01 eV. It becomes 1.33 − (−4.03) + (−2.67) = 2.69 eV when fixed by the rival phases.

##### Charge −1

VASP printed this energy after each step of the relaxation, in eV, and then these last iterations.

```
   1 F= -.12296935E+04 E0= -.12296875E+04  d E =-.119838E-01  mag=    -2.3268
   1 F= -.12352595E+04 E0= -.12352572E+04  d E =-.123526E+04  mag=    -2.9681
   2 F= -.12384361E+04 E0= -.12384361E+04  d E =-.123844E+04  mag=    -3.0000
   3 F= -.12400681E+04 E0= -.12400681E+04  d E =-.124007E+04  mag=    -3.0000
   4 F= -.12408083E+04 E0= -.12408083E+04  d E =-.124081E+04  mag=    -3.0000
   5 F= -.12413151E+04 E0= -.12413151E+04  d E =-.124132E+04  mag=    -3.0000
   6 F= -.12415465E+04 E0= -.12415465E+04  d E =-.124155E+04  mag=    -3.0000
   7 F= -.12417055E+04 E0= -.12417055E+04  d E =-.124171E+04  mag=    -3.0000
   8 F= -.12418074E+04 E0= -.12418074E+04  d E =-.124181E+04  mag=    -3.0000
   9 F= -.12418494E+04 E0= -.12418494E+04  d E =-.124185E+04  mag=    -3.0000
  10 F= -.12419161E+04 E0= -.12419161E+04  d E =-.124192E+04  mag=    -3.0000
  11 F= -.12419086E+04 E0= -.12419086E+04  d E =-.124191E+04  mag=    -3.0000
  12 F= -.12419523E+04 E0= -.12419523E+04  d E =-.124195E+04  mag=    -3.0000
  13 F= -.12418813E+04 E0= -.12418813E+04  d E =-.124188E+04  mag=    -3.0000
  14 F= -.12419705E+04 E0= -.12419705E+04  d E =-.124197E+04  mag=    -3.0000
  15 F= -.12419768E+04 E0= -.12419768E+04  d E =-.124198E+04  mag=    -3.0000
  16 F= -.12419718E+04 E0= -.12419718E+04  d E =-.124197E+04  mag=    -3.0000
  17 F= -.12419776E+04 E0= -.12419776E+04  d E =-.124198E+04  mag=    -3.0000
  18 F= -.12419741E+04 E0= -.12419741E+04  d E =-.124197E+04  mag=    -3.0000
  19 F= -.12419542E+04 E0= -.12419542E+04  d E =-.124195E+04  mag=    -3.0000
  20 F= -.12419600E+04 E0= -.12419600E+04  d E =-.124196E+04  mag=    -3.0000
  21 F= -.12418899E+04 E0= -.12418899E+04  d E =-.124189E+04  mag=    -3.0000
  22 F= -.12419828E+04 E0= -.12419828E+04  d E =-.124198E+04  mag=    -3.0000
  23 F= -.12419898E+04 E0= -.12419898E+04  d E =-.124199E+04  mag=    -3.0000
  24 F= -.12418493E+04 E0= -.12418493E+04  d E =-.124185E+04  mag=    -3.0000
  25 F= -.12419887E+04 E0= -.12419887E+04  d E =-.124199E+04  mag=    -3.0000
  26 F= -.12419802E+04 E0= -.12419802E+04  d E =-.124198E+04  mag=    -3.0000
  27 F= -.12419790E+04 E0= -.12419790E+04  d E =-.124198E+04  mag=    -3.0000
  28 F= -.12419713E+04 E0= -.12419713E+04  d E =-.124197E+04  mag=    -3.0000
  29 F= -.12419833E+04 E0= -.12419833E+04  d E =-.124198E+04  mag=    -3.0000
  30 F= -.12418669E+04 E0= -.12418669E+04  d E =-.124187E+04  mag=    -3.0000
   1 F= -.12419839E+04 E0= -.12419839E+04  d E =-.112493E-32  mag=    -3.0000

       N       E                     dE             d eps       ncg     rms          rms(c)
DAV:   1    -0.124198389833E+04   -0.12420E+04   -0.47091E-04   780   0.511E-02    0.289E-02
DAV:   2    -0.124198390775E+04   -0.94229E-05   -0.10428E-04   780   0.254E-02    0.250E-02
DAV:   3    -0.124198391159E+04   -0.38447E-05   -0.31455E-05   780   0.125E-02
   1 F= -.12419839E+04 E0= -.12419839E+04  d E =-.112493E-32  mag=    -3.0000

  free  energy   TOTEN  =     -1241.98391159 eV
  energy  without entropy=    -1241.98391159  energy(sigma->0) =    -1241.98391159
```

It has 1 hole more than the nominal charges would give. It started from the perfect crystal's positions, with the bonds round one or two ions bent to hold the extra charge, slightly shaken. In 32 steps F fell by 12.29 eV, E0 ended at −1241.9839 eV, and the largest force ended at 0.103 eV/Å. The cell's moment is −3.00 μB, against 0.00 without the defect. The relaxation and the second sampling of k took 80 min of wall time on 60 CPU cores.

Its atoms are Cl 1 to 48, Co 49 to 55, Rb 56 to 63, Cs 64 to 72 and Tl 73 to 80. These are the relaxed atoms nearest to the defect, and any others that moved far, with the moments that VASP found in their spheres.

| Atom | From the defect (Å) | Offset x, y, z (Å) | Moved (Å) | Moment (μB) |
|---|---|---|---|---|
| Cs64 (the defect's) | 0.00 | 0.00 0.00 0.00 | 1.15 | 0.00 |
| Cl23 | 3.08 | −2.76 −0.88 −1.05 | 1.07 | 0.00 |
| Cl4 | 3.12 | 0.12 −2.15 2.26 | 0.44 | 0.00 |
| Cl18 | 3.13 | 2.98 0.97 0.01 | 1.35 | 0.00 |
| Cl7 | 3.40 | 1.78 −2.65 −1.16 | 0.40 | 0.00 |
| Cl1 | 3.41 | −1.44 3.02 0.62 | 0.08 | 0.05 |
| Cl8 | 3.70 | 0.50 1.67 3.26 | 0.10 | 0.05 |
| Cs67 | 3.89 | −1.02 2.36 −2.91 | 0.40 | 0.00 |
| Co49 | 3.90 | −1.62 2.21 2.77 | 0.14 | 2.68 |
| Cl9 | 3.91 | 0.10 −0.91 −3.80 | 0.18 | 0.00 |
| Tl78 | 4.02 | 3.04 −1.28 2.30 | 0.37 | 0.00 |
| Cl2 | 4.12 | −2.90 0.36 2.91 | 0.05 | 0.05 |
| Rb62 | 4.39 | 1.93 3.86 0.77 | 0.20 | 0.00 |
| Cs68 | 4.57 | −3.20 −2.83 1.62 | 0.09 | 0.00 |
| Rb57 | 4.60 | 3.30 0.19 −3.20 | 0.34 | 0.00 |
| Cl38 | 5.30 | 3.09 3.44 −2.58 | 0.48 | −0.05 |
| Cl36 | 5.59 | 5.34 −1.39 −0.93 | 0.50 | 0.00 |
| Cl11 | 6.09 | 2.14 −4.11 3.95 | 0.33 | −0.06 |
| Cl12 | 6.23 | −6.08 −1.25 −0.58 | 0.58 | 0.00 |

These pairs are much closer than any of their kind in the perfect crystal: Cs–Cs at 3.89 Å.

VASP's levels round the last filled one were these, in eV.

```
 spin component 1
 k-point     1 :       0.2300   -0.2300    0.2500
  band No.  band energies     occupation
    314      -0.2331      1.00000
    315      -0.2160      1.00000
    316      -0.1780      1.00000
    317      -0.1221      1.00000
    318      -0.0382      1.00000
    319       0.1132      1.00000
    320       1.8153      0.00000
    321       1.9722      0.00000
    322       2.1183      0.00000
    323       2.3186      0.00000
    324       3.1720      0.00000
    325       3.2611      0.00000
 spin component 2
 k-point     1 :       0.2300   -0.2300    0.2500
  band No.  band energies     occupation
    317      -0.3119      1.00000
    318      -0.2701      1.00000
    319      -0.2247      1.00000
    320      -0.1603      1.00000
    321      -0.0170      1.00000
    322       0.1310      1.00000
    323       1.8162      0.00000
    324       1.9801      0.00000
    325       2.1159      0.00000
    326       2.3457      0.00000
    327       3.1144      0.00000
    328       3.2245      0.00000
```

The mean potential at the atoms differs from the perfect cell's so that −0.067 eV is added to each, and the perfect cell's highest filled level, −0.230 eV, is taken away. The shares are from VASP's projections on the atoms.

| Spin | Band | Level (eV) | Filling | Atoms spanned | Largest shares |
|---|---|---|---|---|---|
| up | 318 | 0.12 | 1.00 | 5 | Co50 35%, Cl23 23%, Cl16 8% |
| up | 319 | 0.28 | 1.00 | 2.2 | Cl23 66%, Cl18 11%, Cl12 8% |
| up | 320 | 1.98 | 0.00 | 4.7 | Tl76 41%, Cl22 10%, Cl17 10% |
| down | 321 | 0.15 | 1.00 | 3.5 | Cl23 51%, Cl16 12%, Cl11 9% |
| down | 322 | 0.29 | 1.00 | 2.3 | Cl23 64%, Cl18 10%, Cl12 7% |
| down | 323 | 1.98 | 0.00 | 4.6 | Tl76 41%, Cl24 10%, Cl17 10% |

VASP's potentials at the atoms were these, in eV.

```
       1 -97.2918       2 -97.1487       3 -97.6858       4 -96.3622       5 -97.5173
       6 -97.1091       7 -97.0073       8 -96.9837       9 -97.5791      10 -97.4826
      11 -96.6770      12 -97.3585      13 -97.1657      14 -96.9465      15 -97.3352
      16 -96.8930      17 -97.5327      18 -95.8241      19 -97.6069      20 -96.8652
      21 -97.4502      22 -97.4059      23 -95.4210      24 -97.4328      25 -97.0500
      26 -97.1595      27 -97.5088      28 -97.3448      29 -97.2364      30 -97.1561
      31 -97.4323      32 -96.9663      33 -97.3770      34 -97.2473      35 -96.9623
      36 -97.0991      37 -97.3445      38 -96.9354      39 -97.5015      40 -97.0532
      41 -97.4057      42 -96.9198      43 -97.5399      44 -96.9084      45 -97.2513
      46 -97.2420      47 -96.8089      48 -97.2928      49 -92.7857      50 -92.5236
      51 -92.5593      52 -92.6138      53 -92.6783      54 -92.6602      55 -92.6876
      56 -15.4578      57 -15.4844      58 -15.5211      59 -15.3043      60 -15.2543
      61 -15.4243      62 -15.4862      63 -15.5550      64 -54.0710      65 -54.4705
      66 -54.5562      67 -55.0158      68 -54.3041      69 -54.4965      70 -54.2864
      71 -54.5147      72 -54.4122      73 -93.6731      74 -93.6221      75 -94.6139
      76 -94.6890      77 -93.3556      78 -93.3653      79 -94.3159      80 -94.5210
```

The point-charge model gives +0.202 eV for the images. Beyond 6.31 Å the 46 far atoms' potentials differ from the model's by −0.084 V, with a scatter of 0.086 V. So E_corr = 0.202 − (−1)(−0.084) = +0.118 eV.

E_defect − E_perfect = −1241.9839 − (−1229.9549) = −12.029 eV.

With the second sampling of k the same atoms gave this.

```
   1 F= -.12419710E+04 E0= -.12419710E+04  d E =-.808051E-32  mag=    -3.0000
```

There the difference is −1241.9709 − (−1229.9487) = −12.022 eV. The error bar is √(0.007² + 0.086² + 0.012²), which is rounded to 0.09 eV.

Against the pure elements, with E_F = 0, E_f = −12.029 + (0.118) − (−24.561) + (−11.382) + (−1)(−0.224) = 1.49 ± 0.09 eV. It becomes 1.49 − (−4.03) + (−2.67) = 2.85 eV when fixed by the rival phases.

##### Charge −2

VASP printed this energy after each step of the relaxation, in eV, and then these last iterations.

```
   1 F= -.12278496E+04 E0= -.12278452E+04  d E =-.871217E-02  mag=    -4.4698
   1 F= -.12332819E+04 E0= -.12332812E+04  d E =-.123328E+04  mag=    -7.9993
   2 F= -.12362988E+04 E0= -.12362979E+04  d E =-.123630E+04  mag=    -7.9940
   1 F= -.12377780E+04 E0= -.12377768E+04  d E =-.232714E-02  mag=    -8.0016
   1 F= -.12390304E+04 E0= -.12390280E+04  d E =-.467414E-02  mag=   -10.0006
   1 F= -.12397407E+04 E0= -.12397385E+04  d E =-.450204E-02  mag=    -1.9993
   1 F= -.12401316E+04 E0= -.12401300E+04  d E =-.311696E-02  mag=    -2.0000
   1 F= -.12403638E+04 E0= -.12403638E+04  d E =-.125518E-16  mag=    -1.9995
   1 F= -.12403097E+04 E0= -.12403097E+04  d E =-.180883E-19  mag=    -4.0059
   1 F= -.12405102E+04 E0= -.12405102E+04  d E =-.119560E-22  mag=    -2.0031
   1 F= -.12405795E+04 E0= -.12405795E+04  d E =-.215286E-26  mag=    -2.0000
   1 F= -.12405869E+04 E0= -.12405869E+04  d E =-.403024E-17  mag=    -2.0000
   1 F= -.12406024E+04 E0= -.12406024E+04  d E =-.548453E-14  mag=    -2.0000
   1 F= -.12406106E+04 E0= -.12406106E+04  d E =-.175993E-25  mag=    -2.0000

       N       E                     dE             d eps       ncg     rms          rms(c)
...
DAV:  12    -0.124061166596E+04    0.29080E-02   -0.23652E-02  1815   0.401E-01    0.275E-01
DAV:  13    -0.124061204257E+04   -0.37660E-03   -0.83291E-03  1410   0.165E-01    0.325E-01
DAV:  14    -0.124061114021E+04    0.90236E-03   -0.18805E-03  1695   0.146E-01    0.220E-01
DAV:  15    -0.124061049898E+04    0.64123E-03   -0.29561E-03  1725   0.253E-01    0.107E-01
DAV:  16    -0.124061061893E+04   -0.11995E-03   -0.17620E-03  1425   0.684E-02    0.598E-02
DAV:  17    -0.124061060923E+04    0.97079E-05   -0.62238E-05   780   0.308E-02
   1 F= -.12406106E+04 E0= -.12406106E+04  d E =-.175993E-25  mag=    -2.0000

  free  energy   TOTEN  =     -1240.61060923 eV
  energy  without entropy=    -1240.61060923  energy(sigma->0) =    -1240.61060923
```

At this charge every ion could keep its nominal one. It started from the perfect crystal's positions, slightly shaken. In 14 steps F fell by 12.76 eV, E0 ended at −1240.6106 eV, and the largest force ended at 0.073 eV/Å. The cell's moment is −2.00 μB, against 0.00 without the defect. The relaxation and the second sampling of k took 61 min of wall time on 60 CPU cores.

Its atoms are Cl 1 to 48, Co 49 to 55, Rb 56 to 63, Cs 64 to 72 and Tl 73 to 80. These are the relaxed atoms nearest to the defect, and any others that moved far, with the moments that VASP found in their spheres.

| Atom | From the defect (Å) | Offset x, y, z (Å) | Moved (Å) | Moment (μB) |
|---|---|---|---|---|
| Cs64 (the defect's) | 0.00 | 0.00 0.00 0.00 | 1.05 | 0.00 |
| Cl23 | 3.11 | −2.90 −0.80 −0.78 | 1.23 | 0.00 |
| Cl18 | 3.16 | 2.97 1.07 0.23 | 1.32 | 0.00 |
| Cl4 | 3.16 | 0.05 −2.02 2.44 | 0.44 | 0.00 |
| Cl7 | 3.34 | 1.83 −2.64 −0.91 | 0.40 | 0.00 |
| Cl1 | 3.43 | −1.33 3.08 0.75 | 0.05 | 0.04 |
| Cl9 | 3.49 | 0.11 −0.77 −3.41 | 0.37 | 0.11 |
| Cl8 | 3.86 | 0.63 1.70 3.41 | 0.22 | 0.05 |
| Cs67 | 3.90 | −1.02 2.50 −2.81 | 0.48 | 0.00 |
| Co49 | 4.00 | −1.48 2.31 2.92 | 0.14 | 2.68 |
| Tl78 | 4.05 | 2.99 −1.18 2.46 | 0.44 | 0.00 |
| Cl2 | 4.24 | −2.81 0.49 3.14 | 0.12 | 0.05 |
| Rb57 | 4.51 | 3.29 0.36 −3.07 | 0.24 | 0.00 |
| Rb62 | 4.52 | 1.95 3.96 0.96 | 0.19 | 0.00 |
| Cl36 | 5.52 | 5.33 −1.29 −0.66 | 0.45 | 0.00 |
| Tl76 | 6.17 | 0.26 −0.36 −6.15 | 0.11 | 0.31 |
| Cl3 | 6.20 | −2.41 4.09 3.98 | 0.37 | 0.08 |
| Cl12 | 6.30 | −6.20 −1.11 −0.27 | 0.75 | 0.00 |

On the way, 2 of the magnetic ions' moments turned over, so this energy also has that change of spin order in it.

These pairs are much closer than any of their kind in the perfect crystal: Cs–Cs at 3.90 Å.

VASP's levels round the last filled one were these, in eV.

```
 spin component 1
 k-point     1 :       0.2300   -0.2300    0.2500
  band No.  band energies     occupation
    315      -0.2624      1.00000
    316      -0.2345      1.00000
    317      -0.1953      1.00000
    318      -0.0163      1.00000
    319       0.0992      1.00000
    320       0.8905      1.00000
    321       1.8421      0.00000
    322       1.9839      0.00000
    323       2.2778      0.00000
    324       3.1275      0.00000
    325       3.1346      0.00000
    326       3.2332      0.00000
 spin component 2
 k-point     1 :       0.2300   -0.2300    0.2500
  band No.  band energies     occupation
    317      -0.2892      1.00000
    318      -0.2507      1.00000
    319      -0.1953      1.00000
    320      -0.1374      1.00000
    321      -0.0060      1.00000
    322       0.0916      1.00000
    323       1.3383      0.00000
    324       1.8624      0.00000
    325       2.0217      0.00000
    326       2.3035      0.00000
    327       3.1739      0.00000
    328       3.2196      0.00000
```

The mean potential at the atoms differs from the perfect cell's so that −0.093 eV is added to each, and the perfect cell's highest filled level, −0.230 eV, is taken away. The shares are from VASP's projections on the atoms.

| Spin | Band | Level (eV) | Filling | Atoms spanned | Largest shares |
|---|---|---|---|---|---|
| up | 318 | 0.12 | 1.00 | 3.1 | Cl23 54%, Cl16 14%, Cl11 8% |
| up | 319 | 0.24 | 1.00 | 2.2 | Cl23 66%, Cl12 9%, Cl18 8% |
| up | 320 | 1.03 | 1.00 | 5.2 | Tl76 37%, Cl17 12%, Cl9 12% |
| up | 321 | 1.98 | 0.00 | 8.5 | Tl80 24%, Tl75 19%, Cl46 7% |
| down | 321 | 0.13 | 1.00 | 3.7 | Co50 47%, Cl23 16%, Cl11 9% |
| down | 322 | 0.23 | 1.00 | 2.1 | Cl23 67%, Cl12 9%, Cl18 9% |
| down | 323 | 1.47 | 0.00 | 4.7 | Tl76 40%, Cl17 14%, Cl9 12% |
| down | 324 | 2.00 | 0.00 | 7.1 | Tl80 31%, Tl75 12%, Cl46 8% |

But the nominal charges don't describe this state. The highest filled orbital is led by Tl76, where an electron's potential energy has changed by +0.9 eV, so that ion has been reduced.

VASP's potentials at the atoms were these, in eV.

```
       1 -97.2716       2 -97.1124       3 -97.3168       4 -96.4000       5 -97.5761
       6 -97.0547       7 -97.0047       8 -96.9990       9 -96.9303      10 -97.4593
      11 -96.7273      12 -97.3876      13 -97.1814      14 -96.9552      15 -97.3601
      16 -96.8732      17 -96.8659      18 -95.9172      19 -97.1903      20 -96.8702
      21 -97.5165      22 -96.7075      23 -95.4228      24 -96.7222      25 -97.1171
      26 -97.1822      27 -97.6278      28 -97.3339      29 -97.2660      30 -97.2248
      31 -97.4909      32 -96.9423      33 -97.5246      34 -97.2320      35 -96.9540
      36 -97.1097      37 -97.3599      38 -97.0099      39 -97.5293      40 -97.1526
      41 -97.5579      42 -96.9971      43 -97.6581      44 -97.0182      45 -97.2603
      46 -97.4076      47 -96.8663      48 -97.4525      49 -92.6910      50 -92.4424
      51 -92.5976      52 -92.6750      53 -92.7195      54 -92.7465      55 -92.7359
      56 -15.5588      57 -15.5394      58 -15.4181      59 -15.3868      60 -15.2337
      61 -15.5206      62 -15.5545      63 -15.5182      64 -54.0993      65 -54.5490
      66 -54.4285      67 -54.9048      68 -54.3732      69 -54.5278      70 -54.4614
      71 -54.6068      72 -54.3554      73 -93.6641      74 -93.5679      75 -94.6759
      76 -93.5431      77 -93.4336      78 -93.4314      79 -94.3439      80 -94.6963
```

The point-charge model gives +0.809 eV for the images. Beyond 6.31 Å the 45 far atoms' potentials differ from the model's by −0.157 V, with a scatter of 0.149 V. So E_corr = 0.809 − (−2)(−0.157) = +0.495 eV.

E_defect − E_perfect = −1240.6106 − (−1229.9549) = −10.656 eV.

With the second sampling of k the same atoms gave this.

```
   1 F= -.12406247E+04 E0= -.12406247E+04  d E =-.360441E-13  mag=    -4.0012
```

There the difference is −1240.6247 − (−1229.9487) = −10.676 eV. The error bar is √(0.020² + 0.298² + 0.004²), which is rounded to 0.30 eV.

Against the pure elements, with E_F = 0, E_f = −10.656 + (0.495) − (−24.561) + (−11.382) + (−2)(−0.224) = 3.46 ± 0.30 eV. It becomes 3.46 − (−4.03) + (−2.67) = 4.82 eV when fixed by the rival phases.

##### Its transition levels

Its lowest states cross where E_F = (1.49 − (−0.46))/2 = 0.97 eV, from +1 to −1 and E_F = (3.46 − (1.49))/1 = 1.97 eV, from −1 to −2.

#### The Rb vacancy, on site Rb1

##### Charge +1

VASP printed this energy after each step of the relaxation, in eV, and then these last iterations.

```
   1 F= -.12104893E+04 E0= -.12104893E+04  d E =-.466814E-07  mag=    -2.0015
   1 F= -.12106869E+04 E0= -.12106869E+04  d E =-.121069E+04  mag=    -2.0000
   2 F= -.12107795E+04 E0= -.12107795E+04  d E =-.121078E+04  mag=    -2.0000
   3 F= -.12107962E+04 E0= -.12107962E+04  d E =-.121080E+04  mag=    -2.0000
   4 F= -.12108083E+04 E0= -.12108083E+04  d E =-.121081E+04  mag=    -2.0000
   5 F= -.12108138E+04 E0= -.12108138E+04  d E =-.121081E+04  mag=    -2.0000
   1 F= -.12108164E+04 E0= -.12108164E+04  d E =-.121527E-18  mag=    -2.0000
   1 F= -.12107392E+04 E0= -.12107392E+04  d E =-.727412E-23  mag=    -7.9979
   1 F= -.12108102E+04 E0= -.12108102E+04  d E =-.109856E-19  mag=    -7.9998

       N       E                     dE             d eps       ncg     rms          rms(c)
...
DAV:  14    -0.121081191354E+04    0.18291E-02   -0.14312E-02  1728   0.429E-01    0.326E-01
DAV:  15    -0.121081180105E+04    0.11249E-03   -0.44824E-03  1544   0.176E-01    0.262E-01
DAV:  16    -0.121081117113E+04    0.62992E-03   -0.48235E-04   912   0.124E-01    0.201E-01
DAV:  17    -0.121081019111E+04    0.98002E-03   -0.39726E-03  1704   0.283E-01    0.152E-01
DAV:  18    -0.121081013451E+04    0.56597E-04   -0.30557E-03  1584   0.134E-01    0.130E-01
DAV:  19    -0.121081017800E+04   -0.43487E-04   -0.55308E-04   960   0.706E-02
   1 F= -.12108102E+04 E0= -.12108102E+04  d E =-.109856E-19  mag=    -7.9998

  free  energy   TOTEN  =     -1210.81017800 eV
  energy  without entropy=    -1210.81017800  energy(sigma->0) =    -1210.81017800
```

It has 2 holes more than the nominal charges would give. It started from the perfect crystal's positions, with the bonds round one or two ions bent to hold the extra charge, slightly shaken. In 9 steps F fell by 0.32 eV, E0 ended at −1210.8102 eV, and the largest force ended at 0.041 eV/Å. The cell's moment is −8.00 μB, against 0.00 without the defect. The relaxation and the second sampling of k took 69 min of wall time on 16 CPU cores.

Its atoms are Cl 1 to 48, Co 49 to 56, Rb 57 to 63, Cs 64 to 71 and Tl 72 to 79. These are the relaxed atoms nearest to the defect, and any others that moved far, with the moments that VASP found in their spheres.

| Atom | From the defect (Å) | Offset x, y, z (Å) | Moved (Å) | Moment (μB) |
|---|---|---|---|---|
| Cl15 | 3.21 | −0.44 −2.18 2.32 | 0.17 | −0.18 |
| Cl40 | 3.24 | −0.92 3.04 0.60 | 0.08 | −0.20 |
| Cl33 | 3.26 | 3.06 1.11 −0.04 | 0.12 | 0.00 |
| Cl43 | 3.29 | 0.28 2.18 −2.45 | 0.18 | −0.17 |
| Cl29 | 3.31 | −3.17 −0.93 0.07 | 0.04 | 0.00 |
| Cl13 | 3.40 | 0.63 −3.26 −0.73 | 0.04 | −0.19 |
| Cl8 | 3.52 | −1.35 −1.30 −2.98 | 0.07 | 0.05 |
| Cl47 | 3.72 | 1.34 1.47 3.14 | 0.22 | −0.06 |
| Cl46 | 4.01 | 2.32 −0.75 −3.18 | 0.07 | −0.01 |
| Co55 | 4.14 | −0.77 3.80 −1.43 | 0.17 | −2.95 |
| Co52 | 4.15 | 0.50 −3.89 1.35 | 0.14 | −2.95 |
| Cl36 | 4.18 | −2.52 0.78 3.25 | 0.08 | −0.01 |
| Tl79 | 4.32 | 3.17 1.56 −2.48 | 0.08 | 0.00 |
| Tl78 | 4.44 | −3.35 −1.49 2.50 | 0.10 | 0.00 |
| Tl73 | 8.51 | −1.80 7.38 −3.84 | 0.42 | 0.00 |

On the way, 1 of the magnetic ions' moments turned over, so this energy also has that change of spin order in it.

VASP's levels round the last filled one were these, in eV.

```
 spin component 1
 k-point     1 :       0.2300   -0.2300    0.2500
  band No.  band energies     occupation
    307      -0.3886      1.00000
    308      -0.3712      1.00000
    309      -0.3436      1.00000
    310      -0.3043      1.00000
    311      -0.2805      1.00000
    312      -0.2658      1.00000
    313       0.3094      0.00000
    314       0.3770      0.00000
    315       0.5175      0.00000
    316       0.6431      0.00000
    317       1.1326      0.00000
    318       1.3109      0.00000
 spin component 2
 k-point     1 :       0.2300   -0.2300    0.2500
  band No.  band energies     occupation
    315      -0.4096      1.00000
    316      -0.3949      1.00000
    317      -0.3172      1.00000
    318      -0.2910      1.00000
    319      -0.2706      1.00000
    320      -0.2322      1.00000
    321       1.8805      0.00000
    322       1.9622      0.00000
    323       2.0658      0.00000
    324       2.0997      0.00000
    325       3.2336      0.00000
    326       3.2584      0.00000
```

The mean potential at the atoms differs from the perfect cell's so that +0.149 eV is added to each, and the perfect cell's highest filled level, −0.230 eV, is taken away. The shares are from VASP's projections on the atoms.

| Spin | Band | Level (eV) | Filling | Atoms spanned | Largest shares |
|---|---|---|---|---|---|
| up | 312 | 0.11 | 1.00 | 3.8 | Co53 47%, Cl47 17%, Co51 8% |
| up | 313 | 0.69 | 0.00 | 1.5 | Co52 82%, Cl20 4%, Cl13 4% |
| up | 314 | 0.76 | 0.00 | 1.5 | Co55 82%, Cl35 5%, Cl40 5% |
| up | 315 | 0.90 | 0.00 | 2.1 | Co52 68%, Cl20 8%, Cl13 7% |
| up | 316 | 1.02 | 0.00 | 2 | Co55 68%, Cl35 9%, Cl40 8% |
| up | 317 | 1.51 | 0.00 | 1.6 | Co55 79%, Cl35 5%, Cl40 5% |
| up | 318 | 1.69 | 0.00 | 1.6 | Co52 79%, Cl20 4%, Cl13 4% |
| down | 319 | 0.11 | 1.00 | 5.1 | Co50 36%, Co49 19%, Cl8 13% |
| down | 320 | 0.15 | 1.00 | 4.7 | Co50 36%, Co49 26%, Cl8 8% |
| down | 321 | 2.26 | 0.00 | 7.4 | Tl75 32%, Cl9 9%, Cl17 9% |

VASP's potentials at the atoms were these, in eV.

```
       1 -97.0647       2 -97.1990       3 -97.5454       4 -97.2882       5 -97.4755
       6 -97.0879       7 -97.6041       8 -96.8396       9 -97.5297      10 -97.3905
      11 -96.9518      12 -97.3813      13 -97.9799      14 -97.9309      15 -97.9845
      16 -97.0434      17 -97.5514      18 -96.9537      19 -97.5220      20 -97.9036
      21 -97.4504      22 -97.3243      23 -96.8262      24 -97.3060      25 -97.0348
      26 -97.1117      27 -97.5725      28 -97.3931      29 -97.4137      30 -97.9162
      31 -97.4789      32 -97.0147      33 -97.4093      34 -97.3067      35 -97.9136
      36 -97.3281      37 -97.2814      38 -96.9632      39 -97.4692      40 -97.8417
      41 -97.5190      42 -97.1393      43 -97.9885      44 -96.8522      45 -97.5285
      46 -97.1783      47 -96.6794      48 -97.1750      49 -92.6309      50 -92.6320
      51 -92.6351      52 -95.0574      53 -92.6647      54 -92.6606      55 -95.0462
      56 -92.6483      57 -15.5030      58 -15.4872      59 -15.4294      60 -15.4294
      61 -15.6489      62 -15.4919      63 -15.5660      64 -54.3824      65 -54.6387
      66 -54.5953      67 -54.4177      68 -54.5238      69 -54.5834      70 -54.6130
      71 -54.4313      72 -93.5857      73 -93.8525      74 -94.5505      75 -94.5781
      76 -93.5461      77 -93.6727      78 -94.5741      79 -94.5560
```

The point-charge model gives +0.202 eV for the images. Beyond 6.31 Å the 46 far atoms' potentials differ from the model's by +0.100 V, with a scatter of 0.063 V. So E_corr = 0.202 − (+1)(0.100) = +0.102 eV.

E_defect − E_perfect = −1210.8102 − (−1229.9549) = 19.145 eV.

With the second sampling of k the same atoms gave this.

```
   1 F= -.12108043E+04 E0= -.12108043E+04  d E =-.264561E-14  mag=    -7.9944
```

There the difference is −1210.8043 − (−1229.9487) = 19.144 eV. The error bar is √(0.000² + 0.063² + 0.008²), which is rounded to 0.07 eV.

Against the pure elements, with E_F = 0, E_f = 19.145 + (0.102) + (−13.635) + (+1)(−0.224) = 5.39 ± 0.07 eV. It becomes 5.39 + (−3.79) = 1.60 eV when fixed by the rival phases.

##### Charge +1, another start, started with one Tl oxidised by two

VASP printed this energy after each step of the relaxation, in eV, and then these last iterations.

```
   1 F= -.12092016E+04 E0= -.12091950E+04  d E =-.132846E-01  mag=    -0.8166
   1 F= -.12105592E+04 E0= -.12105513E+04  d E =-.121056E+04  mag=    -0.9756
   2 F= -.12104971E+04 E0= -.12104900E+04  d E =-.121050E+04  mag=    -1.0210
   3 F= -.12105904E+04 E0= -.12105833E+04  d E =-.121059E+04  mag=    -1.0254
   4 F= -.12095955E+04 E0= -.12095905E+04  d E =-.120960E+04  mag=    -0.4789
   5 F= -.12101950E+04 E0= -.12101882E+04  d E =-.121019E+04  mag=    -1.1905
   6 F= -.12090730E+04 E0= -.12090673E+04  d E =-.120907E+04  mag=    -0.8729
   7 F= -.12103976E+04 E0= -.12103914E+04  d E =-.121040E+04  mag=    -0.8494
   8 F= -.12104946E+04 E0= -.12104885E+04  d E =-.121049E+04  mag=    -0.7827
   9 F= -.12104834E+04 E0= -.12104779E+04  d E =-.121048E+04  mag=    -0.6488
  10 F= -.12101556E+04 E0= -.12101505E+04  d E =-.121016E+04  mag=    -0.5222
  11 F= -.12104783E+04 E0= -.12104728E+04  d E =-.121048E+04  mag=    -0.6064
  12 F= -.12105038E+04 E0= -.12104981E+04  d E =-.121050E+04  mag=    -0.6612
   1 F= -.12106025E+04 E0= -.12105976E+04  d E =-.986911E-02  mag=    -0.6524
   1 F= -.12103617E+04 E0= -.12103564E+04  d E =-.107050E-01  mag=    -0.7360
   1 F= -.12099591E+04 E0= -.12099537E+04  d E =-.108058E-01  mag=    -0.7618
   1 F= -.12099609E+04 E0= -.12099557E+04  d E =-.103555E-01  mag=    -0.7556
   1 F= -.12100507E+04 E0= -.12100438E+04  d E =-.121005E+04  mag=    -1.0151
   2 F= -.12088637E+04 E0= -.12088579E+04  d E =-.120886E+04  mag=    -0.7800
   3 F= -.12104929E+04 E0= -.12104870E+04  d E =-.121049E+04  mag=    -0.6726
   4 F= -.12105412E+04 E0= -.12105353E+04  d E =-.121054E+04  mag=    -0.7729
   5 F= -.12103680E+04 E0= -.12103622E+04  d E =-.121037E+04  mag=    -0.7655
   6 F= -.12105871E+04 E0= -.12105817E+04  d E =-.121059E+04  mag=    -0.7084
   7 F= -.12105601E+04 E0= -.12105538E+04  d E =-.121056E+04  mag=    -0.8530
   8 F= -.12105938E+04 E0= -.12105885E+04  d E =-.121059E+04  mag=    -0.6169
   9 F= -.12105857E+04 E0= -.12105806E+04  d E =-.121059E+04  mag=    -0.5727
  10 F= -.12106370E+04 E0= -.12106318E+04  d E =-.121064E+04  mag=    -0.6022
  11 F= -.12105505E+04 E0= -.12105452E+04  d E =-.121055E+04  mag=    -0.6342
  12 F= -.12106332E+04 E0= -.12106279E+04  d E =-.121063E+04  mag=    -0.6448
  13 F= -.12105934E+04 E0= -.12105877E+04  d E =-.121059E+04  mag=    -0.6432
  14 F= -.12106143E+04 E0= -.12106094E+04  d E =-.121061E+04  mag=    -0.5924
  15 F= -.12106005E+04 E0= -.12105955E+04  d E =-.121060E+04  mag=    -0.5535
  16 F= -.12106283E+04 E0= -.12106237E+04  d E =-.121063E+04  mag=    -0.4588
  17 F= -.12106117E+04 E0= -.12106078E+04  d E =-.121061E+04  mag=    -0.3388
   1 F= -.12106421E+04 E0= -.12106403E+04  d E =-.364924E-02  mag=    -0.3986

       N       E                     dE             d eps       ncg     rms          rms(c)
DAV:   1    -0.121068789463E+04   -0.12107E+04   -0.44664E-01  1496   0.562E-01    0.572E+00
DAV:   2    -0.121066404058E+04    0.23854E-01   -0.18310E-02  1088   0.522E-01    0.508E+00
DAV:   3    -0.121064477402E+04    0.19267E-01   -0.50597E-02   816   0.355E-01    0.301E+00
DAV:   4    -0.121064265773E+04    0.21163E-02   -0.32931E-02   864   0.213E-01    0.166E+00
DAV:   5    -0.121064211625E+04    0.54147E-03   -0.82303E-03   768   0.125E-01
   1 F= -.12106421E+04 E0= -.12106403E+04  d E =-.364924E-02  mag=    -0.3986

  free  energy   TOTEN  =     -1210.64211625 eV
  energy  without entropy=    -1210.63846701  energy(sigma->0) =    -1210.64029163
```

It has 2 holes more than the nominal charges would give. It started from the atoms of charge 0, with that cation's neighbours drawn in. In 35 steps F fell by 1.44 eV, E0 ended at −1210.6403 eV, and the largest force ended at 0.231 eV/Å. The cell's moment is −0.13 μB, against 0.00 without the defect. The last 19 of those steps, a run of their own, and the second sampling of k took 298 min of wall time on 16 CPU cores.

Its atoms are Cl 1 to 48, Co 49 to 56, Rb 57 to 63, Cs 64 to 71 and Tl 72 to 79. These are the relaxed atoms nearest to the defect, and any others that moved far, with the moments that VASP found in their spheres.

| Atom | From the defect (Å) | Offset x, y, z (Å) | Moved (Å) | Moment (μB) |
|---|---|---|---|---|
| Cl38 | 3.25 | −0.01 2.95 1.37 | 0.14 | −0.05 |
| Cl3 | 3.36 | −0.35 −1.49 −2.99 | 0.08 | 0.05 |
| Cl35 | 3.40 | 1.43 1.76 −2.53 | 0.32 | −0.27 |
| Cl40 | 3.46 | 3.34 0.88 0.23 | 0.19 | −0.18 |
| Cl9 | 3.46 | −3.14 −1.38 −0.46 | 0.04 | 0.00 |
| Cl29 | 3.49 | 0.92 −3.35 −0.33 | 0.08 | 0.01 |
| Cl36 | 3.65 | 1.66 −1.58 2.85 | 0.05 | 0.00 |
| Cl24 | 3.66 | −2.27 1.58 −2.40 | 0.06 | 0.00 |
| Cl18 | 3.71 | −1.42 0.28 3.41 | 0.42 | 0.19 |
| Cs66 | 4.13 | −3.66 1.75 0.79 | 0.36 | 0.00 |
| Co55 | 4.21 | 3.43 1.59 −1.85 | 0.03 | −2.95 |
| Tl75 | 4.24 | −3.01 −0.81 −2.87 | 0.13 | 0.00 |
| Cl7 | 4.29 | −1.87 −3.08 2.32 | 0.14 | 0.10 |
| Tl78 | 4.49 | 0.89 −3.84 2.16 | 0.06 | 0.00 |
| Co49 | 4.63 | −2.81 −1.37 3.41 | 0.13 | 2.85 |
| Tl73 | 7.12 | 2.23 5.17 −4.36 | 0.64 | 0.00 |

VASP's levels round the last filled one were these, in eV.

```
 spin component 1
 k-point     1 :       0.2300   -0.2300    0.2500
  band No.  band energies     occupation
    311      -0.5127      1.00000
    312      -0.3693      1.00000
    313      -0.3580      1.00000
    314      -0.3111      1.00000
    315      -0.2479      0.99510
    316      -0.2335      0.94063
    317       0.5163      0.00000
    318       0.5459      0.00000
    319       1.2024      0.00000
    320       1.8059      0.00000
    321       1.9629      0.00000
    322       2.0522      0.00000
 spin component 2
 k-point     1 :       0.2300   -0.2300    0.2500
  band No.  band energies     occupation
    311      -0.5076      1.00000
    312      -0.4498      1.00000
    313      -0.4275      1.00000
    314      -0.3789      1.00000
    315      -0.3356      1.00000
    316      -0.3168      1.00000
    317      -0.1899      0.06427
    318       1.4992      0.00000
    319       1.7884      0.00000
    320       1.8516      0.00000
    321       2.0435      0.00000
    322       2.0730      0.00000
```

The mean potential at the atoms differs from the perfect cell's so that +0.146 eV is added to each, and the perfect cell's highest filled level, −0.230 eV, is taken away. The shares are from VASP's projections on the atoms.

| Spin | Band | Level (eV) | Filling | Atoms spanned | Largest shares |
|---|---|---|---|---|---|
| up | 315 | 0.13 | 1.00 | 3 | Co56 54%, Cl38 14%, Cl44 10% |
| up | 316 | 0.14 | 0.94 | 3.9 | Co51 47%, Co52 11%, Co56 7% |
| up | 317 | 0.89 | 0.00 | 1.4 | Co55 83%, Cl35 7%, Cl30 3% |
| up | 318 | 0.92 | 0.00 | 2 | Co55 68%, Cl35 11%, Cl30 7% |
| up | 319 | 1.58 | 0.00 | 1.6 | Co55 79%, Cl35 7%, Cl30 6% |
| down | 316 | 0.06 | 1.00 | 3.9 | Co50 48%, Co49 13%, Cl8 6% |
| down | 317 | 0.19 | 0.06 | 3.3 | Co49 51%, Co50 16%, Cl18 9% |
| down | 318 | 1.87 | 0.00 | 1.5 | Co49 80%, Cl23 5%, Cl18 5% |

VASP's potentials at the atoms were these, in eV.

```
       1 -97.1497       2 -97.3145       3 -97.4018       4 -97.8383       5 -97.4849
       6 -97.2043       7 -97.7745       8 -97.1643       9 -97.4733      10 -97.2976
      11 -97.0114      12 -97.4114      13 -97.2791      14 -97.0134      15 -97.4599
      16 -97.0978      17 -97.4236      18 -97.8060      19 -97.4136      20 -96.7831
      21 -97.4295      22 -97.2036      23 -97.7452      24 -97.0687      25 -97.0418
      26 -97.2017      27 -97.7331      28 -97.3889      29 -97.2883      30 -98.0202
      31 -97.5309      32 -97.0535      33 -97.6753      34 -97.2923      35 -97.9392
      36 -97.3332      37 -97.1680      38 -96.7856      39 -97.5272      40 -97.5651
      41 -97.6634      42 -97.2615      43 -97.9058      44 -96.7811      45 -97.3992
      46 -97.3294      47 -96.8914      48 -97.3062      49 -94.3301      50 -92.8540
      51 -92.9260      52 -92.6783      53 -92.7472      54 -92.7191      55 -94.9708
      56 -92.7580      57 -15.4675      58 -15.5148      59 -15.5065      60 -15.5015
      61 -15.6247      62 -15.5808      63 -15.4752      64 -54.3841      65 -54.5578
      66 -54.5742      67 -54.5780      68 -54.5115      69 -54.5336      70 -54.6879
      71 -54.3061      72 -93.6661      73 -93.7820      74 -94.5357      75 -94.4514
      76 -93.5797      77 -93.6846      78 -94.4895      79 -94.6906
```

Co49, 4.6 Å away, lies 1.5 V from the far atoms' median. So the alignment leaves out Cl4.

The point-charge model gives +0.202 eV for the images. Beyond 6.31 Å the 42 remaining far atoms' potentials differ from the model's by +0.134 V, with a scatter of 0.101 V. So E_corr = 0.202 − (+1)(0.134) = +0.068 eV.

E_defect − E_perfect = −1210.6403 − (−1229.9549) = 19.315 eV.

With the second sampling of k the same atoms gave this.

```
   1 F= -.12106315E+04 E0= -.12106315E+04  d E =-.388620E-11  mag=    -0.0000
```

There the difference is −1210.6315 − (−1229.9487) = 19.317 eV. The error bar is √(0.003² + 0.101² + 0.006²), which is rounded to 0.10 eV.

Against the pure elements, with E_F = 0, E_f = 19.315 + (0.068) + (−13.635) + (+1)(−0.224) = 5.52 ± 0.10 eV. It becomes 5.52 + (−3.79) = 1.73 eV when fixed by the rival phases. The first start shown for this charge has a formation energy lower by 0.136 eV, and that one counts.

##### Charge 0, from Rb2

VASP printed this energy after each step of the relaxation, in eV, and then these last iterations.

```
   1 F= -.12107619E+04 E0= -.12107564E+04  d E =-.110542E-01  mag=    -0.6681
   1 F= -.12108873E+04 E0= -.12108821E+04  d E =-.121089E+04  mag=    -0.6170
   2 F= -.12109142E+04 E0= -.12109096E+04  d E =-.121091E+04  mag=    -0.5332
   3 F= -.12109189E+04 E0= -.12109141E+04  d E =-.121092E+04  mag=    -0.5365
   4 F= -.12108975E+04 E0= -.12108913E+04  d E =-.121090E+04  mag=    -0.5812
   1 F= -.12109293E+04 E0= -.12109243E+04  d E =-.100418E-01  mag=    -0.5396
   1 F= -.12109348E+04 E0= -.12109299E+04  d E =-.970727E-02  mag=    -0.4907
   1 F= -.12109374E+04 E0= -.12109328E+04  d E =-.914547E-02  mag=    -0.4843
   1 F= -.12109417E+04 E0= -.12109377E+04  d E =-.806458E-02  mag=    -0.5135
   1 F= -.12109375E+04 E0= -.12109331E+04  d E =-.884532E-02  mag=    -0.6188
   1 F= -.12109436E+04 E0= -.12109393E+04  d E =-.858392E-02  mag=    -0.5944
   1 F= -.12109405E+04 E0= -.12109363E+04  d E =-.844586E-02  mag=    -0.5942
   1 F= -.12109462E+04 E0= -.12109423E+04  d E =-.786726E-02  mag=    -0.6327
   1 F= -.12109433E+04 E0= -.12109399E+04  d E =-.693835E-02  mag=    -0.7481
   1 F= -.12109504E+04 E0= -.12109475E+04  d E =-.578350E-02  mag=    -0.7821
   1 F= -.12107616E+04 E0= -.12107616E+04  d E =-.209217E-12  mag=    -1.0000
   1 F= -.12109606E+04 E0= -.12109601E+04  d E =-.107167E-02  mag=    -0.9814
   1 F= -.12108707E+04 E0= -.12108707E+04  d E =-.316684E-19  mag=    -1.0000
   1 F= -.12109768E+04 E0= -.12109768E+04  d E =-.473932E-14  mag=    -1.0000
   1 F= -.12109822E+04 E0= -.12109822E+04  d E =-.152454E-23  mag=    -1.0000
   1 F= -.12109872E+04 E0= -.12109872E+04  d E =-.170843E-21  mag=    -1.0000
   1 F= -.12109881E+04 E0= -.12109881E+04  d E =-.114189E-15  mag=    -1.0000

       N       E                     dE             d eps       ncg     rms          rms(c)
...
DAV:  13    -0.121099051361E+04    0.49772E-02   -0.24058E-02  2055   0.535E-01    0.518E-01
DAV:  14    -0.121099179261E+04   -0.12790E-02   -0.25090E-02  1755   0.340E-01    0.789E-01
DAV:  15    -0.121099025227E+04    0.15403E-02   -0.34304E-03  1440   0.143E-01    0.683E-01
DAV:  16    -0.121098875756E+04    0.14947E-02   -0.32190E-03  1590   0.136E-01    0.502E-01
DAV:  17    -0.121098817359E+04    0.58397E-03   -0.20601E-03  1650   0.137E-01    0.290E-01
DAV:  18    -0.121098814243E+04    0.31157E-04   -0.41197E-04   900   0.500E-02
   1 F= -.12109881E+04 E0= -.12109881E+04  d E =-.114189E-15  mag=    -1.0000

  free  energy   TOTEN  =     -1210.98814243 eV
  energy  without entropy=    -1210.98814243  energy(sigma->0) =    -1210.98814243
```

It has 1 hole more than the nominal charges would give. It started from PET-OMat's structure, with the bonds round one or two ions bent to hold the extra charge, slightly shaken. In 22 steps F fell by 0.23 eV, E0 ended at −1210.9881 eV, and the largest force ended at 0.054 eV/Å. The cell's moment is −1.00 μB, against 0.00 without the defect. The relaxation and the second sampling of k took 89 min of wall time on 60 CPU cores.

Its atoms are Cl 1 to 48, Co 49 to 56, Rb 57 to 63, Cs 64 to 71 and Tl 72 to 79. These are the relaxed atoms nearest to the defect, and any others that moved far, with the moments that VASP found in their spheres.

| Atom | From the defect (Å) | Offset x, y, z (Å) | Moved (Å) | Moment (μB) |
|---|---|---|---|---|
| Cl38 | 3.25 | −0.01 3.01 1.25 | 0.11 | −0.06 |
| Cl40 | 3.26 | 3.15 0.85 0.20 | 0.15 | −0.20 |
| Cl3 | 3.30 | −0.33 −1.38 −2.98 | 0.09 | 0.04 |
| Cl9 | 3.47 | −3.12 −1.42 −0.52 | 0.10 | 0.00 |
| Cl29 | 3.51 | 0.89 −3.38 −0.32 | 0.12 | 0.00 |
| Cl35 | 3.56 | 1.33 2.10 −2.55 | 0.05 | −0.25 |
| Cl18 | 3.66 | −1.35 0.30 3.39 | 0.40 | 0.05 |
| Cl24 | 3.71 | −2.26 1.59 −2.47 | 0.14 | 0.00 |
| Cl36 | 3.72 | 1.82 −1.68 2.77 | 0.18 | 0.00 |
| Co55 | 4.07 | 3.27 1.56 −1.85 | 0.18 | −2.94 |
| Cs66 | 4.10 | −3.65 1.71 0.79 | 0.38 | 0.00 |
| Tl75 | 4.28 | −3.00 −0.82 −2.94 | 0.11 | 0.00 |
| Cl7 | 4.36 | −1.84 −3.21 2.31 | 0.05 | 0.04 |
| Cs69 | 4.51 | 2.38 1.52 3.52 | 0.21 | 0.00 |
| Tl73 | 6.99 | 2.25 5.07 −4.25 | 0.51 | −0.01 |

VASP's levels round the last filled one were these, in eV.

```
 spin component 1
 k-point     1 :       0.2300   -0.2300    0.2500
  band No.  band energies     occupation
    311      -0.3685      1.00000
    312      -0.3515      1.00000
    313      -0.2824      1.00000
    314      -0.2679      1.00000
    315      -0.2323      1.00000
    316      -0.1763      1.00000
    317       0.2516      0.00000
    318       0.5592      0.00000
    319       1.0455      0.00000
    320       1.6380      0.00000
    321       1.8365      0.00000
    322       2.0054      0.00000
 spin component 2
 k-point     1 :       0.2300   -0.2300    0.2500
  band No.  band energies     occupation
    312      -0.4301      1.00000
    313      -0.3836      1.00000
    314      -0.3706      1.00000
    315      -0.2722      1.00000
    316      -0.2225      1.00000
    317      -0.1244      1.00000
    318       1.7766      0.00000
    319       1.9838      0.00000
    320       2.0202      0.00000
    321       2.1836      0.00000
    322       3.0857      0.00000
    323       3.1430      0.00000
```

The mean potential at the atoms differs from the perfect cell's so that +0.100 eV is added to each, and the perfect cell's highest filled level, −0.230 eV, is taken away. The shares are from VASP's projections on the atoms.

| Spin | Band | Level (eV) | Filling | Atoms spanned | Largest shares |
|---|---|---|---|---|---|
| up | 316 | 0.15 | 1.00 | 3.5 | Co51 50%, Co52 15%, Cl6 8% |
| up | 317 | 0.58 | 0.00 | 1.6 | Co55 80%, Cl35 8%, Cl40 5% |
| up | 318 | 0.89 | 0.00 | 2 | Co55 69%, Cl35 10%, Cl40 8% |
| up | 319 | 1.38 | 0.00 | 1.6 | Co55 80%, Cl35 5%, Cl40 4% |
| up | 320 | 1.97 | 0.00 | 1.5 | Co55 81%, Cl30 4%, Cl40 4% |
| down | 316 | 0.11 | 1.00 | 4.4 | Co49 40%, Co50 22%, Cl18 7% |
| down | 317 | 0.21 | 1.00 | 3.2 | Co49 52%, Cl18 16%, Cl23 11% |
| down | 318 | 2.11 | 0.00 | 5.3 | Tl79 38%, Cl41 11%, Cl33 10% |

E_defect − E_perfect = −1210.9881 − (−1229.9549) = 18.967 eV.

With the second sampling of k the same atoms gave this.

```
   1 F= -.12109846E+04 E0= -.12109846E+04  d E =-.169511E-31  mag=    -1.0008
```

There the difference is −1210.9846 − (−1229.9487) = 18.964 eV. The error bar is √(0.003² + 0.003²), which is rounded to 0.01 eV.

Against the pure elements, with E_F = 0, E_f = 18.967 + (−13.635) = 5.33 ± 0.01 eV. It becomes 5.33 + (−3.79) = 1.54 eV when fixed by the rival phases.

##### Charge 0, another start

VASP printed this energy after each step of the relaxation, in eV, and then these last iterations.

```
   1 F= -.12104781E+04 E0= -.12104717E+04  d E =-.128574E-01  mag=    -0.7292
   1 F= -.12107143E+04 E0= -.12107080E+04  d E =-.121071E+04  mag=    -0.7287
   2 F= -.12098475E+04 E0= -.12098413E+04  d E =-.120985E+04  mag=    -0.6720
   3 F= -.12104656E+04 E0= -.12104595E+04  d E =-.121047E+04  mag=    -0.7922
   4 F= -.12094832E+04 E0= -.12094766E+04  d E =-.120948E+04  mag=    -0.5930
   5 F= -.12105589E+04 E0= -.12105524E+04  d E =-.121056E+04  mag=    -0.6864
   6 F= -.12106914E+04 E0= -.12106846E+04  d E =-.121069E+04  mag=    -0.6177
   7 F= -.12107062E+04 E0= -.12106990E+04  d E =-.121071E+04  mag=    -0.5329
   8 F= -.12106461E+04 E0= -.12106389E+04  d E =-.121065E+04  mag=    -0.5441
   9 F= -.12106994E+04 E0= -.12106923E+04  d E =-.121070E+04  mag=    -0.5490
  10 F= -.12106628E+04 E0= -.12106557E+04  d E =-.121066E+04  mag=    -0.5341
  11 F= -.12107337E+04 E0= -.12107266E+04  d E =-.121073E+04  mag=    -0.5992
  12 F= -.12107070E+04 E0= -.12106999E+04  d E =-.121071E+04  mag=    -0.4684
  13 F= -.12107468E+04 E0= -.12107396E+04  d E =-.121075E+04  mag=    -0.6011
  14 F= -.12105896E+04 E0= -.12105826E+04  d E =-.121059E+04  mag=    -0.6548
  15 F= -.12102769E+04 E0= -.12102694E+04  d E =-.121028E+04  mag=    -0.5843
  16 F= -.12104503E+04 E0= -.12104431E+04  d E =-.121045E+04  mag=    -0.5013
  17 F= -.12105367E+04 E0= -.12105303E+04  d E =-.121054E+04  mag=    -0.8388
  18 F= -.12106731E+04 E0= -.12106658E+04  d E =-.121067E+04  mag=    -0.6117
  19 F= -.12106901E+04 E0= -.12106828E+04  d E =-.121069E+04  mag=    -0.6499
  20 F= -.12105777E+04 E0= -.12105702E+04  d E =-.121058E+04  mag=    -0.5015
   1 F= -.12107115E+04 E0= -.12107048E+04  d E =-.133019E-01  mag=    -0.6073
   1 F= -.12107579E+04 E0= -.12107515E+04  d E =-.127121E-01  mag=    -0.5762

       N       E                     dE             d eps       ncg     rms          rms(c)
DAV:   1    -0.121076029598E+04   -0.12108E+04   -0.55880E-03   885   0.185E-01    0.141E+00
DAV:   2    -0.121075903581E+04    0.12602E-02   -0.14069E-03   750   0.155E-01    0.129E+00
DAV:   3    -0.121075787352E+04    0.11623E-02   -0.14740E-03   750   0.831E-02
   1 F= -.12107579E+04 E0= -.12107515E+04  d E =-.127121E-01  mag=    -0.5762

  free  energy   TOTEN  =     -1210.75787352 eV
  energy  without entropy=    -1210.74516141  energy(sigma->0) =    -1210.75151747
```

It started from PET-MAD's structure, with the bonds round one or two ions bent to hold the extra charge, slightly shaken. In 23 steps F fell by 0.28 eV, E0 ended at −1210.7515 eV, and the largest force ended at 0.205 eV/Å. The relaxation hadn't ended, with about 0.12 eV still to gain, so the energy is an upper bound. The cell's moment is −0.80 μB, against 0.00 without the defect. The relaxation and the second sampling of k took 180 min of wall time on 60 CPU cores.

Its atoms are Cl 1 to 48, Co 49 to 56, Rb 57 to 63, Cs 64 to 71 and Tl 72 to 79. These are the relaxed atoms nearest to the defect, and any others that moved far, with the moments that VASP found in their spheres.

| Atom | From the defect (Å) | Offset x, y, z (Å) | Moved (Å) | Moment (μB) |
|---|---|---|---|---|
| Cl29 | 3.31 | −3.18 −0.91 0.09 | 0.02 | 0.00 |
| Cl33 | 3.33 | 3.13 1.14 −0.12 | 0.11 | 0.00 |
| Cl15 | 3.34 | −0.59 −2.27 2.38 | 0.06 | −0.07 |
| Cl43 | 3.37 | 0.39 2.27 −2.46 | 0.08 | −0.06 |
| Cl40 | 3.44 | −0.94 3.23 0.71 | 0.14 | −0.10 |
| Cl8 | 3.49 | −1.32 −1.32 −2.94 | 0.07 | 0.06 |
| Cl13 | 3.59 | 0.52 −3.45 −0.86 | 0.26 | −0.10 |
| Cl47 | 3.64 | 1.30 1.42 3.09 | 0.15 | 0.07 |
| Cl46 | 4.06 | 2.32 −0.73 −3.24 | 0.14 | 0.00 |
| Co52 | 4.23 | 0.36 −4.01 1.29 | 0.17 | −2.83 |
| Co55 | 4.23 | −0.70 3.95 −1.36 | 0.07 | −2.79 |
| Cl36 | 4.25 | −2.57 0.80 3.29 | 0.14 | 0.00 |
| Tl79 | 4.32 | 3.06 1.66 −2.56 | 0.14 | 0.00 |
| Tl78 | 4.40 | −3.27 −1.53 2.51 | 0.04 | 0.00 |

VASP's levels round the last filled one were these, in eV.

```
 spin component 1
 k-point     1 :       0.2300   -0.2300    0.2500
  band No.  band energies     occupation
    311      -0.5617      1.00000
    312      -0.4511      1.00000
    313      -0.4363      1.00000
    314      -0.3869      1.00000
    315      -0.3667      1.00000
    316      -0.2419      0.71587
    317      -0.2296      0.38253
    318       1.8445      0.00000
    319       1.9083      0.00000
    320       2.0190      0.00000
    321       2.0638      0.00000
    322       2.4809      0.00000
 spin component 2
 k-point     1 :       0.2300   -0.2300    0.2500
  band No.  band energies     occupation
    312      -0.4234      1.00000
    313      -0.3789      1.00000
    314      -0.3394      1.00000
    315      -0.3284      1.00000
    316      -0.2730      0.99724
    317      -0.2523      0.90436
    318       1.8459      0.00000
    319       1.9105      0.00000
    320       2.0305      0.00000
    321       2.0873      0.00000
    322       3.0135      0.00000
    323       3.1331      0.00000
```

The mean potential at the atoms differs from the perfect cell's so that +0.101 eV is added to each, and the perfect cell's highest filled level, −0.230 eV, is taken away. The shares are from VASP's projections on the atoms.

| Spin | Band | Level (eV) | Filling | Atoms spanned | Largest shares |
|---|---|---|---|---|---|
| up | 316 | 0.09 | 0.72 | 4.4 | Co55 44%, Co52 13%, Cl40 8% |
| up | 317 | 0.10 | 0.38 | 4.8 | Co52 42%, Co55 13%, Co51 6% |
| down | 317 | 0.08 | 0.90 | 4.8 | Co53 37%, Co54 22%, Cl47 11% |
| down | 318 | 2.18 | 0.00 | 8.6 | Tl75 29%, Cl9 8%, Cl17 8% |

The orbital that holds the hole, or part of it, spans 4.4 atoms and lies near the valence band's edge, so the hole has gone to the band. Another start for this charge left no carrier in a band, and that one counts as the defect's own state. Its cell's energy is 0.24 eV lower than this.

##### Charge −1, from Rb2

VASP printed this energy after each step of the relaxation, in eV, and then these last iterations.

```
   1 F= -.12109313E+04 E0= -.12109313E+04  d E =-.136791E-12  mag=    -0.0005
   1 F= -.12110426E+04 E0= -.12110426E+04  d E =-.121104E+04  mag=     0.0000
   2 F= -.12111165E+04 E0= -.12111165E+04  d E =-.121112E+04  mag=     0.0000
   3 F= -.12111270E+04 E0= -.12111270E+04  d E =-.121113E+04  mag=     0.0000
   4 F= -.12111359E+04 E0= -.12111359E+04  d E =-.121114E+04  mag=    -0.0000
   5 F= -.12111387E+04 E0= -.12111387E+04  d E =-.121114E+04  mag=    -0.0000
   6 F= -.12111411E+04 E0= -.12111411E+04  d E =-.121114E+04  mag=     0.0000
   7 F= -.12111453E+04 E0= -.12111453E+04  d E =-.121115E+04  mag=     0.0000
   8 F= -.12111478E+04 E0= -.12111478E+04  d E =-.121115E+04  mag=     0.0000
   9 F= -.12111508E+04 E0= -.12111508E+04  d E =-.121115E+04  mag=     0.0000
  10 F= -.12111515E+04 E0= -.12111515E+04  d E =-.121115E+04  mag=     0.0000
  11 F= -.12111528E+04 E0= -.12111528E+04  d E =-.121115E+04  mag=     0.0000
  12 F= -.12111526E+04 E0= -.12111526E+04  d E =-.121115E+04  mag=     0.0000
  13 F= -.12111547E+04 E0= -.12111547E+04  d E =-.121115E+04  mag=     0.0000
   1 F= -.12111553E+04 E0= -.12111553E+04  d E =-.543034E-22  mag=     0.0000

       N       E                     dE             d eps       ncg     rms          rms(c)
...
DAV:   4    -0.121115529702E+04    0.22979E-01   -0.20007E-01  1395   0.716E-01    0.404E-01
DAV:   5    -0.121115776751E+04   -0.24705E-02   -0.36223E-02  1365   0.358E-01    0.648E-01
DAV:   6    -0.121115695844E+04    0.80908E-03   -0.41535E-03  1770   0.200E-01    0.323E-01
DAV:   7    -0.121115568151E+04    0.12769E-02   -0.22684E-03  1650   0.142E-01    0.190E-01
DAV:   8    -0.121115532062E+04    0.36090E-03   -0.11232E-03  1320   0.805E-02    0.600E-02
DAV:   9    -0.121115530394E+04    0.16679E-04   -0.34952E-04   810   0.402E-02
   1 F= -.12111553E+04 E0= -.12111553E+04  d E =-.543034E-22  mag=     0.0000

  free  energy   TOTEN  =     -1211.15530394 eV
  energy  without entropy=    -1211.15530394  energy(sigma->0) =    -1211.15530394
```

At this charge every ion could keep its nominal one. It started from the perfect crystal's positions, slightly shaken. In 15 steps F fell by 0.22 eV, E0 ended at −1211.1553 eV, and the largest force ended at 0.023 eV/Å. The cell's moment is 0.00 μB, against 0.00 without the defect. The relaxation and the second sampling of k took 15 min of wall time on 60 CPU cores.

Its atoms are Cl 1 to 48, Co 49 to 56, Rb 57 to 63, Cs 64 to 71 and Tl 72 to 79. These are the relaxed atoms nearest to the defect, and any others that moved far, with the moments that VASP found in their spheres.

| Atom | From the defect (Å) | Offset x, y, z (Å) | Moved (Å) | Moment (μB) |
|---|---|---|---|---|
| Cl3 | 3.24 | −0.35 −1.38 −2.91 | 0.11 | 0.04 |
| Cl38 | 3.28 | 0.01 3.03 1.26 | 0.08 | −0.05 |
| Cl40 | 3.31 | 3.20 0.82 0.24 | 0.09 | −0.05 |
| Cl9 | 3.46 | −3.13 −1.40 −0.47 | 0.04 | 0.00 |
| Cl29 | 3.49 | 0.90 −3.36 −0.29 | 0.08 | 0.00 |
| Cl18 | 3.61 | −1.42 0.31 3.31 | 0.31 | 0.05 |
| Cl35 | 3.69 | 1.40 2.18 −2.64 | 0.17 | −0.05 |
| Cl24 | 3.71 | −2.31 1.58 −2.43 | 0.10 | 0.00 |
| Cl36 | 3.75 | 1.71 −1.67 2.88 | 0.13 | 0.00 |
| Cs66 | 4.15 | −3.69 1.72 0.81 | 0.34 | 0.00 |
| Co55 | 4.20 | 3.41 1.62 −1.83 | 0.05 | −2.68 |
| Tl75 | 4.27 | −3.02 −0.83 −2.91 | 0.11 | 0.00 |
| Cl7 | 4.40 | −1.86 −3.24 2.33 | 0.08 | 0.04 |
| Cs69 | 4.47 | 2.43 1.53 3.43 | 0.18 | 0.00 |

VASP's levels round the last filled one were these, in eV.

```
 spin component 1
 k-point     1 :       0.2300   -0.2300    0.2500
  band No.  band energies     occupation
    312      -0.3826      1.00000
    313      -0.3523      1.00000
    314      -0.3211      1.00000
    315      -0.2903      1.00000
    316      -0.2473      1.00000
    317      -0.1868      1.00000
    318       1.8103      0.00000
    319       1.9721      0.00000
    320       1.9917      0.00000
    321       2.1089      0.00000
    322       3.1932      0.00000
    323       3.1998      0.00000
 spin component 2
 k-point     1 :       0.2300   -0.2300    0.2500
  band No.  band energies     occupation
    312      -0.4341      1.00000
    313      -0.4088      1.00000
    314      -0.3654      1.00000
    315      -0.3423      1.00000
    316      -0.3206      1.00000
    317      -0.2289      1.00000
    318       1.8090      0.00000
    319       1.9683      0.00000
    320       1.9876      0.00000
    321       2.1066      0.00000
    322       3.1362      0.00000
    323       3.1797      0.00000
```

The mean potential at the atoms differs from the perfect cell's so that +0.057 eV is added to each, and the perfect cell's highest filled level, −0.230 eV, is taken away. The shares are from VASP's projections on the atoms.

| Spin | Band | Level (eV) | Filling | Atoms spanned | Largest shares |
|---|---|---|---|---|---|
| up | 317 | 0.10 | 1.00 | 4.2 | Co55 42%, Co56 19%, Cl38 8% |
| up | 318 | 2.10 | 0.00 | 6.6 | Tl79 33%, Cl41 9%, Cl33 9% |
| down | 317 | 0.06 | 1.00 | 3.6 | Co49 48%, Cl18 15%, Co50 11% |
| down | 318 | 2.10 | 0.00 | 6.7 | Tl79 33%, Cl33 9%, Cl41 9% |

VASP's potentials at the atoms were these, in eV.

```
       1 -97.1206       2 -97.1983       3 -97.4800       4 -97.3697       5 -97.6147
       6 -97.1641       7 -97.5521       8 -97.0326       9 -97.4076      10 -97.4488
      11 -97.0364      12 -97.4612      13 -97.3773      14 -97.0595      15 -97.4831
      16 -97.1048      17 -97.5034      18 -96.8531      19 -97.4821      20 -96.8620
      21 -97.5972      22 -97.2208      23 -96.9028      24 -97.1527      25 -97.1480
      26 -97.2078      27 -97.6636      28 -97.3974      29 -97.4189      30 -97.1770
      31 -97.6185      32 -97.0595      33 -97.6426      34 -97.3525      35 -96.9209
      36 -97.2988      37 -97.3815      38 -96.8093      39 -97.6255      40 -96.8315
      41 -97.6328      42 -97.1048      43 -97.6219      44 -96.8726      45 -97.4727
      46 -97.3971      47 -96.9301      48 -97.4010      49 -92.6533      50 -92.6816
      51 -92.6777      52 -92.6846      53 -92.7483      54 -92.7504      55 -92.6042
      56 -92.6475      57 -15.5037      58 -15.6305      59 -15.5944      60 -15.5670
      61 -15.7083      62 -15.6092      63 -15.5572      64 -54.5261      65 -54.6694
      66 -54.6356      67 -54.5727      68 -54.4663      69 -54.6007      70 -54.6653
      71 -54.4379      72 -93.7597      73 -93.6526      74 -94.6833      75 -94.5227
      76 -93.6765      77 -93.7165      78 -94.5601      79 -94.7104
```

The point-charge model gives +0.202 eV for the images. Beyond 6.31 Å the 43 far atoms' potentials differ from the model's by +0.023 V, with a scatter of 0.044 V. So E_corr = 0.202 − (−1)(0.023) = +0.225 eV.

E_defect − E_perfect = −1211.1553 − (−1229.9549) = 18.800 eV.

With the second sampling of k the same atoms gave this.

```
   1 F= -.12111498E+04 E0= -.12111498E+04  d E =-.237833E-13  mag=     0.0000
```

There the difference is −1211.1498 − (−1229.9487) = 18.799 eV. The error bar is √(0.001² + 0.044² + 0.001²), which is rounded to 0.05 eV.

Against the pure elements, with E_F = 0, E_f = 18.800 + (0.225) + (−13.635) + (−1)(−0.224) = 5.61 ± 0.05 eV. It becomes 5.61 + (−3.79) = 1.82 eV when fixed by the rival phases.

##### Charge −1, another start

VASP printed this energy after each step of the relaxation, in eV, and then these last iterations.

```
   1 F= -.12109287E+04 E0= -.12109287E+04  d E =-.544243E-11  mag=    -0.0015
   1 F= -.12110391E+04 E0= -.12110391E+04  d E =-.121104E+04  mag=    -0.0000
   2 F= -.12111032E+04 E0= -.12111032E+04  d E =-.121110E+04  mag=     0.0000
   3 F= -.12111105E+04 E0= -.12111105E+04  d E =-.121111E+04  mag=     0.0000
   4 F= -.12111158E+04 E0= -.12111158E+04  d E =-.121112E+04  mag=     0.0000
   5 F= -.12111194E+04 E0= -.12111194E+04  d E =-.121112E+04  mag=     0.0000
   6 F= -.12111214E+04 E0= -.12111214E+04  d E =-.121112E+04  mag=     0.0000
   1 F= -.12111231E+04 E0= -.12111231E+04  d E =-.550582E-22  mag=     0.0000
   1 F= -.12103706E+04 E0= -.12103706E+04  d E =-.336573E-30  mag=    -5.9998
   1 F= -.12104260E+04 E0= -.12104260E+04  d E =-.315670E-23  mag=    -6.0000
   1 F= -.12104391E+04 E0= -.12104391E+04  d E =-.146173E-11  mag=    -6.0000
   1 F= -.12107454E+04 E0= -.12107454E+04  d E =-.430568E-23  mag=    -6.0000
   1 F= -.12110493E+04 E0= -.12110493E+04  d E =-.222756E-21  mag=    -6.0000
   1 F= -.12106599E+04 E0= -.12106599E+04  d E =-.112009E-20  mag=     0.0031
   1 F= -.12111211E+04 E0= -.12111211E+04  d E =-.498539E-29  mag=     0.0005
   1 F= -.12111250E+04 E0= -.12111250E+04  d E =-.121112E+04  mag=     0.0000
   2 F= -.12110895E+04 E0= -.12110895E+04  d E =-.121109E+04  mag=     0.0000
   3 F= -.12111243E+04 E0= -.12111243E+04  d E =-.121112E+04  mag=     0.0000
   1 F= -.12111255E+04 E0= -.12111255E+04  d E =-.473199E-17  mag=     0.0000
   1 F= -.12107471E+04 E0= -.12107471E+04  d E =-.292175E-11  mag=     0.0001
   1 F= -.12108548E+04 E0= -.12108548E+04  d E =-.137701E-21  mag=    -0.0023
   1 F= -.12110795E+04 E0= -.12110795E+04  d E =-.590809E-30  mag=     0.0000
   1 F= -.12111204E+04 E0= -.12111204E+04  d E =-.268689E-26  mag=     0.0000
   1 F= -.12110817E+04 E0= -.12110817E+04  d E =-.807486E-22  mag=     0.0000
   1 F= -.12111239E+04 E0= -.12111239E+04  d E =-.858475E-23  mag=     0.0000
   1 F= -.12111260E+04 E0= -.12111260E+04  d E =-.928419E-22  mag=     0.0000

       N       E                     dE             d eps       ncg     rms          rms(c)
...
DAV:   9    -0.121113234324E+04    0.44040E-02   -0.49909E-02  1560   0.458E-01    0.363E-01
DAV:  10    -0.121112981380E+04    0.25294E-02   -0.12298E-02  1710   0.241E-01    0.352E-01
DAV:  11    -0.121112832076E+04    0.14930E-02   -0.45611E-03  1845   0.224E-01    0.273E-01
DAV:  12    -0.121112592152E+04    0.23992E-02   -0.54402E-03  1980   0.364E-01    0.262E-01
DAV:  13    -0.121112606906E+04   -0.14754E-03   -0.70332E-03  1635   0.173E-01    0.220E-01
DAV:  14    -0.121112604938E+04    0.19675E-04   -0.92884E-04  1320   0.652E-02
   1 F= -.12111260E+04 E0= -.12111260E+04  d E =-.928419E-22  mag=     0.0000

  free  energy   TOTEN  =     -1211.12604938 eV
  energy  without entropy=    -1211.12604938  energy(sigma->0) =    -1211.12604938
```

At this charge every ion could keep its nominal one. It started from the perfect crystal's positions, slightly shaken. In 26 steps F fell by 0.20 eV, E0 ended at −1211.1261 eV, and the largest force ended at 0.023 eV/Å. The cell's moment is 0.00 μB, against 0.00 without the defect. The last 12 of those steps, a run of their own, and the second sampling of k took 36 min of wall time on 60 CPU cores.

Its atoms are Cl 1 to 48, Co 49 to 56, Rb 57 to 63, Cs 64 to 71 and Tl 72 to 79. These are the relaxed atoms nearest to the defect, and any others that moved far, with the moments that VASP found in their spheres.

| Atom | From the defect (Å) | Offset x, y, z (Å) | Moved (Å) | Moment (μB) |
|---|---|---|---|---|
| Cl15 | 3.26 | −0.52 −2.17 2.38 | 0.09 | −0.04 |
| Cl33 | 3.29 | 3.11 1.08 −0.05 | 0.06 | 0.00 |
| Cl40 | 3.31 | −0.88 3.12 0.69 | 0.07 | −0.06 |
| Cl29 | 3.32 | −3.19 −0.90 0.06 | 0.02 | 0.00 |
| Cl43 | 3.37 | 0.40 2.20 −2.51 | 0.07 | −0.04 |
| Cl13 | 3.49 | 0.59 −3.34 −0.83 | 0.12 | −0.04 |
| Cl8 | 3.52 | −1.36 −1.28 −2.99 | 0.07 | 0.06 |
| Cl47 | 3.71 | 1.36 1.46 3.13 | 0.21 | 0.06 |
| Cl46 | 4.07 | 2.36 −0.79 −3.22 | 0.12 | 0.00 |
| Co55 | 4.20 | −0.68 3.90 −1.39 | 0.09 | −2.68 |
| Tl79 | 4.24 | 3.03 1.59 −2.50 | 0.14 | 0.00 |
| Co52 | 4.24 | 0.46 −3.99 1.35 | 0.06 | −2.68 |
| Cl36 | 4.26 | −2.59 0.81 3.28 | 0.15 | 0.00 |
| Tl78 | 4.30 | −3.15 −1.53 2.49 | 0.12 | 0.00 |

VASP's levels round the last filled one were these, in eV.

```
 spin component 1
 k-point     1 :       0.2300   -0.2300    0.2500
  band No.  band energies     occupation
    312      -0.4336      1.00000
    313      -0.4105      1.00000
    314      -0.3279      1.00000
    315      -0.3134      1.00000
    316      -0.2701      1.00000
    317      -0.2147      1.00000
    318       1.8108      0.00000
    319       1.9012      0.00000
    320       2.0381      0.00000
    321       2.0851      0.00000
    322       3.1146      0.00000
    323       3.1224      0.00000
 spin component 2
 k-point     1 :       0.2300   -0.2300    0.2500
  band No.  band energies     occupation
    312      -0.3931      1.00000
    313      -0.3553      1.00000
    314      -0.3386      1.00000
    315      -0.3323      1.00000
    316      -0.2818      1.00000
    317      -0.2586      1.00000
    318       1.8105      0.00000
    319       1.9000      0.00000
    320       2.0369      0.00000
    321       2.0889      0.00000
    322       3.1629      0.00000
    323       3.1780      0.00000
```

The mean potential at the atoms differs from the perfect cell's so that +0.059 eV is added to each, and the perfect cell's highest filled level, −0.230 eV, is taken away. The shares are from VASP's projections on the atoms.

| Spin | Band | Level (eV) | Filling | Atoms spanned | Largest shares |
|---|---|---|---|---|---|
| up | 317 | 0.07 | 1.00 | 2.5 | Co55 61%, Cl40 13%, Cl35 7% |
| up | 318 | 2.10 | 0.00 | 6 | Tl75 36%, Cl9 10%, Cl17 10% |
| down | 317 | 0.03 | 1.00 | 3.2 | Co53 52%, Cl47 17%, Cl42 9% |
| down | 318 | 2.10 | 0.00 | 6.1 | Tl75 36%, Cl9 10%, Cl17 9% |

VASP's potentials at the atoms were these, in eV.

```
       1 -97.1631       2 -97.2021       3 -97.6805       4 -97.3483       5 -97.5997
       6 -97.2171       7 -97.4110       8 -96.8999       9 -97.6476      10 -97.4767
      11 -97.0539      12 -97.4589      13 -97.1938      14 -97.0183      15 -97.4761
      16 -97.1791      17 -97.6521      18 -97.0355      19 -97.6567      20 -96.8730
      21 -97.6227      22 -97.3934      23 -96.9192      24 -97.3951      25 -97.1298
      26 -97.2232      27 -97.4588      28 -97.4066      29 -97.4090      30 -97.2076
      31 -97.6215      32 -97.0793      33 -97.3983      34 -97.2976      35 -97.0497
      36 -97.3050      37 -97.4249      38 -97.0835      39 -97.6077      40 -96.8225
      41 -97.4835      42 -97.0487      43 -97.4959      44 -96.9454      45 -97.4406
      46 -97.1858      47 -96.6965      48 -97.1784      49 -92.6710      50 -92.6947
      51 -92.7800      52 -92.6383      53 -92.6759      54 -92.7398      55 -92.6005
      56 -92.7626      57 -15.5355      58 -15.6099      59 -15.5013      60 -15.6532
      61 -15.6328      62 -15.5839      63 -15.6405      64 -54.4375      65 -54.7318
      66 -54.7445      67 -54.5235      68 -54.5383      69 -54.6058      70 -54.5959
      71 -54.5243      72 -93.7515      73 -93.7437      74 -94.7014      75 -94.7218
      76 -93.5433      77 -93.6644      78 -94.5199      79 -94.5170
```

The point-charge model gives +0.202 eV for the images. Beyond 6.31 Å the 46 far atoms' potentials differ from the model's by +0.035 V, with a scatter of 0.050 V. So E_corr = 0.202 − (−1)(0.035) = +0.237 eV.

E_defect − E_perfect = −1211.1261 − (−1229.9549) = 18.829 eV.

With the second sampling of k the same atoms gave this.

```
   1 F= -.12111194E+04 E0= -.12111194E+04  d E =-.764501E-24  mag=     0.0000
```

There the difference is −1211.1194 − (−1229.9487) = 18.829 eV. The error bar is √(0.000² + 0.050² + 0.001²), which is rounded to 0.05 eV.

Against the pure elements, with E_F = 0, E_f = 18.829 + (0.237) + (−13.635) + (−1)(−0.224) = 5.66 ± 0.05 eV. It becomes 5.66 + (−3.79) = 1.87 eV when fixed by the rival phases. The first start shown for this charge has a formation energy lower by 0.042 eV, and that one counts.

##### Its transition levels

Its lowest states cross where E_F = (5.61 − (5.33))/1 = 0.28 eV, from 0 to −1.

#### The Rb interstitial, from void 4

##### Charge +1, from void 1

VASP printed this energy after each step of the relaxation, in eV, and then these last iterations.

```
   1 F= -.12467739E+04 E0= -.12467739E+04  d E =-.826723E-20  mag=    -0.0000
   1 F= -.12468973E+04 E0= -.12468973E+04  d E =-.124690E+04  mag=     0.0000
   2 F= -.12469366E+04 E0= -.12469366E+04  d E =-.124694E+04  mag=    -0.0000
   3 F= -.12469585E+04 E0= -.12469585E+04  d E =-.124696E+04  mag=    -0.0000
   4 F= -.12469790E+04 E0= -.12469790E+04  d E =-.124698E+04  mag=    -0.0000
   5 F= -.12469889E+04 E0= -.12469889E+04  d E =-.124699E+04  mag=    -0.0000
   6 F= -.12470010E+04 E0= -.12470010E+04  d E =-.124700E+04  mag=     0.0000
   7 F= -.12470041E+04 E0= -.12470041E+04  d E =-.124700E+04  mag=    -0.0000
   8 F= -.12470072E+04 E0= -.12470072E+04  d E =-.124701E+04  mag=    -0.0000
   1 F= -.12470087E+04 E0= -.12470087E+04  d E =-.634652E-27  mag=    -0.0000
   1 F= -.12463293E+04 E0= -.12463293E+04  d E =-.123477E-22  mag=    -6.0002
   1 F= -.12458501E+04 E0= -.12458501E+04  d E =-.230266E-25  mag=     0.0006
   1 F= -.12468578E+04 E0= -.12468578E+04  d E =-.152495E-16  mag=     0.0000
   1 F= -.12470055E+04 E0= -.12470055E+04  d E =-.698983E-24  mag=    -0.0000
   1 F= -.12470061E+04 E0= -.12470061E+04  d E =-.845627E-27  mag=    -0.0000

       N       E                     dE             d eps       ncg     rms          rms(c)
DAV:   1    -0.124700605609E+04   -0.12470E+04   -0.92109E-04   855   0.759E-02    0.692E-02
DAV:   2    -0.124700607209E+04   -0.16002E-04   -0.15774E-04   780   0.346E-02    0.506E-02
DAV:   3    -0.124700607611E+04   -0.40180E-05   -0.51561E-05   780   0.169E-02
   1 F= -.12470061E+04 E0= -.12470061E+04  d E =-.845627E-27  mag=    -0.0000

  free  energy   TOTEN  =     -1247.00607611 eV
  energy  without entropy=    -1247.00607611  energy(sigma->0) =    -1247.00607611
```

At this charge every ion could keep its nominal one. It started from PET-OMat's structure, slightly shaken. In 15 steps F fell by 0.23 eV, E0 ended at −1247.0061 eV, and the largest force ended at 0.042 eV/Å. The cell's moment is 0.00 μB, against 0.00 without the defect. The relaxation and the second sampling of k took 56 min of wall time on 60 CPU cores.

Its atoms are Cl 1 to 48, Co 49 to 56, Rb 57 to 65, Cs 66 to 73 and Tl 74 to 81. These are the relaxed atoms nearest to the defect, and any others that moved far, with the moments that VASP found in their spheres.

| Atom | From the defect (Å) | Offset x, y, z (Å) | Moved (Å) | Moment (μB) |
|---|---|---|---|---|
| Rb65 (the defect's) | 0.00 | 0.00 0.00 0.00 |  | 0.00 |
| Cl31 | 3.08 | 2.90 0.79 0.65 | 0.40 | 0.04 |
| Cl15 | 3.08 | −2.71 −1.40 0.43 | 0.56 | −0.04 |
| Cl47 | 3.11 | −0.33 2.87 1.17 | 0.44 | 0.05 |
| Cl20 | 3.22 | 0.62 −3.15 −0.12 | 0.22 | −0.05 |
| Cl33 | 3.30 | 1.13 2.25 −2.14 | 0.24 | 0.00 |
| Co52 | 3.45 | −1.52 −2.97 −0.86 | 0.32 | −2.68 |
| Cl13 | 3.52 | −1.22 −1.79 −2.78 | 0.21 | −0.04 |
| Co53 | 3.59 | 1.79 2.50 1.86 | 0.39 | 2.68 |
| Rb57 | 3.60 | −2.21 1.38 −2.48 | 0.56 | 0.00 |
| Cs66 | 3.72 | 2.43 −0.98 −2.64 | 0.28 | 0.00 |
| Cs73 | 4.07 | −2.06 0.47 3.49 | 0.20 | 0.00 |
| Cl17 | 4.20 | −0.90 −2.76 3.03 | 0.18 | 0.00 |
| Rb64 | 4.20 | 2.30 −1.77 3.03 | 0.22 | 0.00 |
| Cl36 | 4.57 | −4.06 1.94 0.81 | 0.37 | 0.00 |
| Cl42 | 5.51 | 3.21 4.19 1.59 | 0.40 | 0.05 |
| Cl14 | 5.56 | −2.90 −4.70 −0.69 | 0.37 | −0.05 |

These pairs are much closer than any of their kind in the perfect crystal: Co–Rb at 3.45 Å, Rb–Rb at 3.60 Å and Cs–Rb at 3.72 Å.

VASP's levels round the last filled one were these, in eV.

```
 spin component 1
 k-point     1 :       0.2300   -0.2300    0.2500
  band No.  band energies     occupation
    318      -0.3424      1.00000
    319      -0.2630      1.00000
    320      -0.2435      1.00000
    321      -0.1867      1.00000
    322      -0.1459      1.00000
    323      -0.1341      1.00000
    324       1.9421      0.00000
    325       2.0350      0.00000
    326       2.1714      0.00000
    327       2.1877      0.00000
    328       2.9800      0.00000
    329       3.2259      0.00000
 spin component 2
 k-point     1 :       0.2300   -0.2300    0.2500
  band No.  band energies     occupation
    318      -0.3447      1.00000
    319      -0.2643      1.00000
    320      -0.2299      1.00000
    321      -0.2000      1.00000
    322      -0.1473      1.00000
    323      -0.1301      1.00000
    324       1.9423      0.00000
    325       2.0375      0.00000
    326       2.1696      0.00000
    327       2.1884      0.00000
    328       3.0570      0.00000
    329       3.2350      0.00000
```

The mean potential at the atoms differs from the perfect cell's so that −0.050 eV is added to each, and the perfect cell's highest filled level, −0.230 eV, is taken away. The shares are from VASP's projections on the atoms.

| Spin | Band | Level (eV) | Filling | Atoms spanned | Largest shares |
|---|---|---|---|---|---|
| up | 323 | 0.05 | 1.00 | 3.3 | Co56 52%, Cl44 14%, Cl38 9% |
| up | 324 | 2.12 | 0.00 | 7.2 | Tl81 32%, Cl48 8%, Cl46 8% |
| down | 323 | 0.05 | 1.00 | 2.6 | Co54 61%, Cl32 10%, Cl26 8% |
| down | 324 | 2.12 | 0.00 | 6.9 | Tl81 33%, Cl48 9%, Cl46 8% |

VASP's potentials at the atoms were these, in eV.

```
       1 -96.9658       2 -97.0493       3 -97.4679       4 -97.2324       5 -97.4284
       6 -97.0463       7 -97.5329       8 -97.0071       9 -97.3814      10 -97.3477
      11 -96.8421      12 -97.1959      13 -97.4327      14 -97.0065      15 -97.4968
      16 -96.8767      17 -97.4302      18 -96.8802      19 -97.3874      20 -97.0030
      21 -97.3981      22 -97.1749      23 -96.6532      24 -97.1900      25 -96.8765
      26 -97.0443      27 -97.4831      28 -97.3201      29 -97.3765      30 -97.0582
      31 -97.5020      32 -96.7920      33 -97.4845      34 -97.2248      35 -96.9182
      36 -97.3926      37 -97.2228      38 -96.8891      39 -97.5387      40 -97.0069
      41 -97.3665      42 -96.9640      43 -97.5326      44 -96.6472      45 -97.3884
      46 -97.3315      47 -97.0090      48 -97.3006      49 -92.5168      50 -92.5897
      51 -92.5136      52 -92.7792      53 -92.7358      54 -92.4975      55 -92.5729
      56 -92.5025      57 -15.7312      58 -15.4268      59 -15.3957      60 -15.3229
      61 -15.3109      62 -15.4318      63 -15.4220      64 -15.5057      65 -16.1964
      66 -54.6536      67 -54.4469      68 -54.4465      69 -54.2613      70 -54.2185
      71 -54.4841      72 -54.4790      73 -54.5542      74 -93.4537      75 -93.5493
      76 -94.4772      77 -94.4506      78 -93.6349      79 -93.4928      80 -94.4810
      81 -94.5242
```

The point-charge model gives +0.202 eV for the images. Beyond 6.31 Å the 42 far atoms' potentials differ from the model's by −0.033 V, with a scatter of 0.061 V. So E_corr = 0.202 − (+1)(−0.033) = +0.235 eV.

E_defect − E_perfect = −1247.0061 − (−1229.9549) = −17.051 eV.

With the second sampling of k the same atoms gave this.

```
   1 F= -.12469939E+04 E0= -.12469939E+04  d E =-.254535E-22  mag=     0.0000
```

There the difference is −1246.9939 − (−1229.9487) = −17.045 eV. The error bar is √(0.006² + 0.061² + 0.006²), which is rounded to 0.06 eV.

Against the pure elements, with E_F = 0, E_f = −17.051 + (0.235) − (−13.635) + (+1)(−0.224) = −3.41 ± 0.06 eV. It becomes −3.41 − (−3.79) = 0.38 eV when fixed by the rival phases.

##### Charge +1, another start

VASP printed this energy after each step of the relaxation, in eV, and then these last iterations.

```
   1 F= -.12407413E+04 E0= -.12407413E+04  d E =-.978372E-26  mag=     0.0047
   1 F= -.12447609E+04 E0= -.12447609E+04  d E =-.124476E+04  mag=     6.0077
   2 F= -.12458093E+04 E0= -.12458093E+04  d E =-.124581E+04  mag=     6.0005
   3 F= -.12462772E+04 E0= -.12462772E+04  d E =-.124628E+04  mag=     6.0061
   4 F= -.12464969E+04 E0= -.12464969E+04  d E =-.124650E+04  mag=     5.9976
   5 F= -.12466367E+04 E0= -.12466367E+04  d E =-.124664E+04  mag=     6.0017
   6 F= -.12466865E+04 E0= -.12466865E+04  d E =-.124669E+04  mag=     6.0000
   7 F= -.12467204E+04 E0= -.12467204E+04  d E =-.124672E+04  mag=     5.9999
   8 F= -.12467538E+04 E0= -.12467538E+04  d E =-.124675E+04  mag=     5.9991
   9 F= -.12467747E+04 E0= -.12467747E+04  d E =-.124677E+04  mag=     6.0004
  10 F= -.12467832E+04 E0= -.12467832E+04  d E =-.124678E+04  mag=     5.9995
  11 F= -.12467901E+04 E0= -.12467901E+04  d E =-.124679E+04  mag=     5.9997
  12 F= -.12467967E+04 E0= -.12467967E+04  d E =-.124680E+04  mag=     6.0001
  13 F= -.12468007E+04 E0= -.12468007E+04  d E =-.124680E+04  mag=     6.0000
  14 F= -.12468040E+04 E0= -.12468040E+04  d E =-.124680E+04  mag=     5.9999
  15 F= -.12468064E+04 E0= -.12468064E+04  d E =-.124681E+04  mag=     6.0000
  16 F= -.12468099E+04 E0= -.12468099E+04  d E =-.124681E+04  mag=     5.9996
   1 F= -.12468093E+04 E0= -.12468093E+04  d E =-.557501E-25  mag=     6.0000

       N       E                     dE             d eps       ncg     rms          rms(c)
...
DAV:   7    -0.124681017135E+04    0.18526E-01   -0.56118E-02  1545   0.476E-01    0.310E-01
DAV:   8    -0.124681026707E+04   -0.95727E-04   -0.12408E-02  1515   0.213E-01    0.437E-01
DAV:   9    -0.124680995990E+04    0.30717E-03   -0.20821E-03  1605   0.813E-02    0.267E-01
DAV:  10    -0.124680958284E+04    0.37706E-03   -0.37673E-04   990   0.691E-02    0.141E-01
DAV:  11    -0.124680919974E+04    0.38310E-03   -0.22947E-03  1620   0.136E-01    0.923E-02
DAV:  12    -0.124680925711E+04   -0.57370E-04   -0.12922E-03  1320   0.593E-02
   1 F= -.12468093E+04 E0= -.12468093E+04  d E =-.557501E-25  mag=     6.0000

  free  energy   TOTEN  =     -1246.80925711 eV
  energy  without entropy=    -1246.80925711  energy(sigma->0) =    -1246.80925711
```

At this charge every ion could keep its nominal one. It started from PET-MAD's structure, slightly shaken. In 18 steps F fell by 6.07 eV, E0 ended at −1246.8093 eV, and the largest force ended at 0.029 eV/Å. The cell's moment is 6.00 μB, against 0.00 without the defect. The relaxation and the second sampling of k took 28 min of wall time on 60 CPU cores.

Its atoms are Cl 1 to 48, Co 49 to 56, Rb 57 to 65, Cs 66 to 73 and Tl 74 to 81. These are the relaxed atoms nearest to the defect, and any others that moved far, with the moments that VASP found in their spheres.

| Atom | From the defect (Å) | Offset x, y, z (Å) | Moved (Å) | Moment (μB) |
|---|---|---|---|---|
| Rb65 (the defect's) | 0.00 | 0.00 0.00 0.00 |  | 0.00 |
| Cl38 | 2.99 | 0.47 0.72 2.87 | 0.84 | 0.05 |
| Cl35 | 3.01 | 1.77 −0.68 −2.34 | 0.68 | −0.05 |
| Cl24 | 3.08 | −2.42 −1.01 −1.61 | 0.30 | 0.00 |
| Cl37 | 3.23 | 1.63 2.79 −0.21 | 0.28 | 0.04 |
| Tl74 | 3.45 | −1.46 2.90 −1.19 | 0.56 | 0.00 |
| Cl40 | 3.49 | 2.92 −1.67 0.92 | 0.51 | −0.04 |
| Rb58 | 3.50 | 0.02 −3.31 1.13 | 0.84 | 0.00 |
| Co56 | 3.61 | 1.72 2.42 2.07 | 0.33 | 2.68 |
| Co55 | 3.92 | 3.62 −0.97 −1.12 | 0.11 | −2.67 |
| Cl10 | 4.09 | −2.71 2.36 1.95 | 0.43 | 0.00 |
| Cl28 | 4.21 | −0.44 1.49 −3.92 | 0.03 | 0.04 |
| Cs68 | 4.45 | −4.08 −0.71 1.62 | 0.24 | 0.00 |
| Cl18 | 4.49 | −1.49 −2.09 3.68 | 0.22 | 0.05 |
| Cl39 | 5.20 | 0.70 4.32 2.82 | 0.33 | 0.04 |
| Rb63 | 5.67 | −1.31 0.65 5.48 | 0.39 | 0.00 |
| Cl21 | 6.20 | 3.56 −1.10 −4.96 | 0.37 | 0.00 |
| Cl29 | 6.28 | 1.22 −6.14 0.48 | 0.31 | 0.00 |

On the way, 1 of the magnetic ions' moments turned over, so this energy also has that change of spin order in it.

These pairs are much closer than any of their kind in the perfect crystal: Tl–Rb at 3.45 Å and Rb–Rb at 3.50 Å.

VASP's levels round the last filled one were these, in eV.

```
 spin component 1
 k-point     1 :       0.2300   -0.2300    0.2500
  band No.  band energies     occupation
    321      -0.4225      1.00000
    322      -0.3630      1.00000
    323      -0.3360      1.00000
    324      -0.2637      1.00000
    325      -0.2355      1.00000
    326      -0.1532      1.00000
    327       1.9219      0.00000
    328       2.0579      0.00000
    329       2.0975      0.00000
    330       2.1723      0.00000
    331       3.2476      0.00000
    332       3.2832      0.00000
 spin component 2
 k-point     1 :       0.2300   -0.2300    0.2500
  band No.  band energies     occupation
    315      -0.3156      1.00000
    316      -0.2624      1.00000
    317      -0.2393      1.00000
    318      -0.2287      1.00000
    319      -0.2080      1.00000
    320      -0.1527      1.00000
    321       1.9234      0.00000
    322       2.0367      0.00000
    323       2.0974      0.00000
    324       2.1358      0.00000
    325       3.1753      0.00000
    326       3.2187      0.00000
```

The mean potential at the atoms differs from the perfect cell's so that −0.045 eV is added to each, and the perfect cell's highest filled level, −0.230 eV, is taken away. The shares are from VASP's projections on the atoms.

| Spin | Band | Level (eV) | Filling | Atoms spanned | Largest shares |
|---|---|---|---|---|---|
| up | 326 | 0.03 | 1.00 | 4.6 | Co51 37%, Co52 25%, Cl14 7% |
| up | 327 | 2.11 | 0.00 | 7.2 | Tl77 32%, Tl80 9%, Cl17 9% |
| down | 320 | 0.03 | 1.00 | 4.6 | Co50 35%, Co49 28%, Cl2 7% |
| down | 321 | 2.11 | 0.00 | 7.5 | Tl77 31%, Tl80 10%, Cl17 8% |

VASP's potentials at the atoms were these, in eV.

```
       1 -96.9445       2 -96.9599       3 -97.5577       4 -97.1691       5 -97.6246
       6 -97.0201       7 -97.3960       8 -96.8421       9 -97.5714      10 -97.2691
      11 -96.8790      12 -97.1658      13 -97.1969      14 -96.8608      15 -97.5169
      16 -96.9408      17 -97.5304      18 -96.9595      19 -97.4043      20 -96.8392
      21 -97.3902      22 -97.3110      23 -96.6785      24 -97.3270      25 -97.0367
      26 -97.3733      27 -97.5768      28 -97.2601      29 -97.5175      30 -97.0971
      31 -97.3391      32 -97.2192      33 -97.4308      34 -97.2636      35 -97.1603
      36 -97.3509      37 -97.2872      38 -96.9933      39 -97.4850      40 -97.2656
      41 -97.3658      42 -96.8832      43 -97.5461      44 -96.7908      45 -97.4918
      46 -97.1253      47 -96.8359      48 -97.1078      49 -92.5540      50 -92.5544
      51 -92.5773      52 -92.5645      53 -92.6040      54 -92.7497      55 -92.7048
      56 -92.6371      57 -15.4179      58 -15.7785      59 -15.3296      60 -15.2581
      61 -15.3220      62 -15.2601      63 -15.1046      64 -15.3368      65 -15.8964
      66 -54.3095      67 -54.4846      68 -54.4542      69 -54.2420      70 -54.3409
      71 -54.4411      72 -54.5763      73 -54.3312      74 -93.6304      75 -93.6870
      76 -94.4882      77 -94.5697      78 -93.4400      79 -93.4778      80 -94.5483
      81 -94.4444
```

The point-charge model gives +0.202 eV for the images. Beyond 6.31 Å the 45 far atoms' potentials differ from the model's by −0.015 V, with a scatter of 0.078 V. So E_corr = 0.202 − (+1)(−0.015) = +0.217 eV.

E_defect − E_perfect = −1246.8093 − (−1229.9549) = −16.854 eV.

With the second sampling of k the same atoms gave this.

```
   1 F= -.12467992E+04 E0= -.12467992E+04  d E =-.151608E-22  mag=     6.0000
```

There the difference is −1246.7992 − (−1229.9487) = −16.851 eV. The error bar is √(0.004² + 0.078² + 0.004²), which is rounded to 0.08 eV.

Against the pure elements, with E_F = 0, E_f = −16.854 + (0.217) − (−13.635) + (+1)(−0.224) = −3.23 ± 0.08 eV. It becomes −3.23 − (−3.79) = 0.56 eV when fixed by the rival phases. The first start shown for this charge has a formation energy lower by 0.179 eV, and that one counts.

##### Charge 0, from void 1

VASP printed this energy after each step of the relaxation, in eV, and then these last iterations.

```
   1 F= -.12443726E+04 E0= -.12443670E+04  d E =-.111748E-01  mag=    -0.1075
   1 F= -.12418727E+04 E0= -.12418720E+04  d E =-.124187E+04  mag=     5.0063
   1 F= -.12448717E+04 E0= -.12448715E+04  d E =-.540610E-03  mag=     1.0000
   1 F= -.12452674E+04 E0= -.12452672E+04  d E =-.321226E-03  mag=     1.0000
   1 F= -.12453614E+04 E0= -.12453614E+04  d E =-.604844E-33  mag=    -0.9998
   1 F= -.12454344E+04 E0= -.12454344E+04  d E =-.112675E-14  mag=    -1.0000
   1 F= -.12454483E+04 E0= -.12454483E+04  d E =-.164027E-21  mag=    -1.0000
   1 F= -.12454601E+04 E0= -.12454601E+04  d E =-.165775E-14  mag=    -1.0000
   1 F= -.12454687E+04 E0= -.12454687E+04  d E =-.145002E-24  mag=    -1.0000
   1 F= -.12454732E+04 E0= -.12454732E+04  d E =-.133679E-29  mag=    -1.0000
   1 F= -.12454736E+04 E0= -.12454736E+04  d E =-.613856E-24  mag=    -1.0037

       N       E                     dE             d eps       ncg     rms          rms(c)
...
DAV:  11    -0.124548049464E+04    0.17076E-01   -0.17200E-02  1980   0.587E-01    0.378E-01
DAV:  12    -0.124547252114E+04    0.79735E-02   -0.35564E-02  1680   0.595E-01    0.368E-01
DAV:  13    -0.124547438445E+04   -0.18633E-02   -0.25508E-02  1425   0.254E-01    0.300E-01
DAV:  14    -0.124547409174E+04    0.29271E-03   -0.12436E-03  1455   0.782E-02    0.242E-01
DAV:  15    -0.124547370744E+04    0.38430E-03   -0.71200E-04  1245   0.787E-02    0.172E-01
DAV:  16    -0.124547358037E+04    0.12707E-03   -0.12840E-03  1560   0.999E-02
   1 F= -.12454736E+04 E0= -.12454736E+04  d E =-.613856E-24  mag=    -1.0037

  free  energy   TOTEN  =     -1245.47358037 eV
  energy  without entropy=    -1245.47358037  energy(sigma->0) =    -1245.47358037
```

It has 1 electron more than the nominal charges would give. It started from PET-OMat's structure, with the bonds round one or two ions bent to hold the extra charge, slightly shaken. In 11 steps F fell by 1.10 eV, E0 ended at −1245.4736 eV, and the largest force ended at 0.043 eV/Å. The cell's moment is −1.00 μB, against 0.00 without the defect. The relaxation and the second sampling of k took 203 min of wall time on 60 CPU cores.

Its atoms are Cl 1 to 48, Co 49 to 56, Rb 57 to 65, Cs 66 to 73 and Tl 74 to 81. These are the relaxed atoms nearest to the defect, and any others that moved far, with the moments that VASP found in their spheres.

| Atom | From the defect (Å) | Offset x, y, z (Å) | Moved (Å) | Moment (μB) |
|---|---|---|---|---|
| Rb65 (the defect's) | 0.00 | 0.00 0.00 0.00 |  | 0.00 |
| Cl31 | 3.06 | 2.88 0.74 0.71 | 0.41 | 0.03 |
| Cl15 | 3.06 | −2.71 −1.37 0.40 | 0.54 | −0.04 |
| Cl47 | 3.12 | −0.41 2.85 1.19 | 0.47 | 0.05 |
| Cl33 | 3.19 | 1.10 2.22 −2.01 | 0.34 | −0.10 |
| Cl20 | 3.21 | 0.64 −3.15 −0.12 | 0.17 | −0.05 |
| Co52 | 3.43 | −1.50 −2.96 −0.85 | 0.27 | −2.68 |
| Co53 | 3.54 | 1.73 2.48 1.83 | 0.38 | 2.68 |
| Cl13 | 3.56 | −1.22 −1.83 −2.80 | 0.18 | −0.05 |
| Rb57 | 3.61 | −2.12 1.34 −2.60 | 0.54 | 0.00 |
| Cs66 | 3.73 | 2.38 −0.89 −2.74 | 0.30 | 0.00 |
| Cs73 | 4.09 | −2.11 0.49 3.47 | 0.25 | 0.00 |
| Cl17 | 4.16 | −0.90 −2.74 3.00 | 0.20 | 0.00 |
| Rb64 | 4.21 | 2.30 −1.79 3.03 | 0.26 | 0.00 |
| Cl42 | 5.44 | 3.14 4.17 1.52 | 0.35 | 0.05 |
| Tl81 | 5.67 | 1.29 2.87 −4.71 | 0.06 | −0.31 |

These pairs are much closer than any of their kind in the perfect crystal: Co–Rb at 3.43 Å, Co–Rb at 3.54 Å, Rb–Rb at 3.61 Å and Cs–Rb at 3.73 Å.

VASP's levels round the last filled one were these, in eV.

```
 spin component 1
 k-point     1 :       0.2300   -0.2300    0.2500
  band No.  band energies     occupation
    318      -0.3254      1.00000
    319      -0.2923      1.00000
    320      -0.2522      1.00000
    321      -0.1893      1.00000
    322      -0.1673      1.00000
    323      -0.1391      1.00000
    324       1.5339      0.00000
    325       1.9072      0.00000
    326       2.1085      0.00000
    327       2.1371      0.00000
    328       2.9374      0.00000
    329       3.1548      0.00000
 spin component 2
 k-point     1 :       0.2300   -0.2300    0.2500
  band No.  band energies     occupation
    319      -0.2970      1.00000
    320      -0.2443      1.00000
    321      -0.2129      1.00000
    322      -0.1935      1.00000
    323      -0.1066      1.00000
    324       1.0560      1.00000
    325       1.9091      0.00000
    326       2.1060      0.00000
    327       2.1301      0.00000
    328       2.9900      0.00000
    329       3.1720      0.00000
    330       3.2787      0.00000
```

The mean potential at the atoms differs from the perfect cell's so that −0.074 eV is added to each, and the perfect cell's highest filled level, −0.230 eV, is taken away. The shares are from VASP's projections on the atoms.

| Spin | Band | Level (eV) | Filling | Atoms spanned | Largest shares |
|---|---|---|---|---|---|
| up | 323 | 0.02 | 1.00 | 4.9 | Co56 31%, Co55 29%, Cl44 10% |
| up | 324 | 1.69 | 0.00 | 4.8 | Tl81 40%, Cl41 13%, Cl33 11% |
| down | 324 | 1.21 | 1.00 | 5.1 | Tl81 38%, Cl41 13%, Cl48 11% |
| down | 325 | 2.06 | 0.00 | 6 | Tl77 35%, Cl9 9%, Cl22 9% |

E_defect − E_perfect = −1245.4736 − (−1229.9549) = −15.519 eV.

With the second sampling of k the same atoms gave this.

```
   1 F= -.12454662E+04 E0= -.12454662E+04  d E =-.183089E-33  mag=    -0.9999
```

There the difference is −1245.4662 − (−1229.9487) = −15.518 eV. The error bar is √(0.001² + 0.002²), which is rounded to 0.01 eV.

Against the pure elements, with E_F = 0, E_f = −15.519 − (−13.635) = −1.88 ± 0.01 eV. It becomes −1.88 − (−3.79) = 1.91 eV when fixed by the rival phases.

##### Charge 0, another start

VASP printed this energy after each step of the relaxation, in eV, and then these last iterations.

```
   1 F= -.12401102E+04 E0= -.12401098E+04  d E =-.816820E-03  mag=    -1.0012
   1 F= -.12433668E+04 E0= -.12433668E+04  d E =-.124337E+04  mag=     4.9710
   2 F= -.12444336E+04 E0= -.12444336E+04  d E =-.124443E+04  mag=     4.9872
   3 F= -.12449381E+04 E0= -.12449381E+04  d E =-.124494E+04  mag=     5.0003
   4 F= -.12450686E+04 E0= -.12450686E+04  d E =-.124507E+04  mag=     5.0003
   5 F= -.12451504E+04 E0= -.12451504E+04  d E =-.124515E+04  mag=     4.9994
   6 F= -.12451906E+04 E0= -.12451906E+04  d E =-.124519E+04  mag=     5.0001
   7 F= -.12452148E+04 E0= -.12452148E+04  d E =-.124521E+04  mag=     4.9996
   8 F= -.12452265E+04 E0= -.12452265E+04  d E =-.124523E+04  mag=     4.9999
   9 F= -.12452333E+04 E0= -.12452333E+04  d E =-.124523E+04  mag=     5.0002
  10 F= -.12452380E+04 E0= -.12452380E+04  d E =-.124524E+04  mag=     5.0001
  11 F= -.12452391E+04 E0= -.12452391E+04  d E =-.124524E+04  mag=     5.0002
  12 F= -.12452401E+04 E0= -.12452401E+04  d E =-.124524E+04  mag=     5.0000
   1 F= -.12452420E+04 E0= -.12452420E+04  d E =-.195721E-12  mag=     5.0000

       N       E                     dE             d eps       ncg     rms          rms(c)
...
DAV:   7    -0.124524340249E+04    0.41400E-01   -0.16645E-01  1755   0.832E-01    0.789E-01
DAV:   8    -0.124524428791E+04   -0.88542E-03   -0.28724E-02  1440   0.301E-01    0.498E-01
DAV:   9    -0.124524340698E+04    0.88093E-03   -0.41162E-03  1785   0.136E-01    0.314E-01
DAV:  10    -0.124524259851E+04    0.80847E-03   -0.16904E-03  1605   0.125E-01    0.167E-01
DAV:  11    -0.124524215241E+04    0.44610E-03   -0.26619E-03  1695   0.142E-01    0.133E-01
DAV:  12    -0.124524203960E+04    0.11281E-03   -0.13111E-03  1380   0.721E-02
   1 F= -.12452420E+04 E0= -.12452420E+04  d E =-.195721E-12  mag=     5.0000

  free  energy   TOTEN  =     -1245.24203960 eV
  energy  without entropy=    -1245.24203960  energy(sigma->0) =    -1245.24203960
```

It has 1 electron more than the nominal charges would give. It started from PET-MAD's structure, with the bonds round one or two ions bent to hold the extra charge, slightly shaken. In 14 steps F fell by 5.13 eV, E0 ended at −1245.2420 eV, and the largest force ended at 0.043 eV/Å. The cell's moment is 5.00 μB, against 0.00 without the defect. The relaxation and the second sampling of k took 110 min of wall time on 60 CPU cores.

Its atoms are Cl 1 to 48, Co 49 to 56, Rb 57 to 65, Cs 66 to 73 and Tl 74 to 81. These are the relaxed atoms nearest to the defect, and any others that moved far, with the moments that VASP found in their spheres.

| Atom | From the defect (Å) | Offset x, y, z (Å) | Moved (Å) | Moment (μB) |
|---|---|---|---|---|
| Rb65 (the defect's) | 0.00 | 0.00 0.00 0.00 |  | 0.00 |
| Cl38 | 2.96 | 0.92 0.66 2.73 | 1.06 | 0.05 |
| Cl35 | 3.08 | 1.77 −0.94 −2.34 | 0.45 | −0.05 |
| Cl24 | 3.10 | −2.14 −1.17 −1.91 | 0.31 | 0.00 |
| Cl37 | 3.28 | 1.93 2.61 −0.46 | 0.32 | 0.04 |
| Tl74 | 3.38 | −1.11 2.81 −1.51 | 0.58 | 0.00 |
| Cl10 | 3.39 | −2.31 1.97 1.49 | 0.72 | −0.10 |
| Rb58 | 3.50 | 0.34 −3.41 0.70 | 0.75 | 0.00 |
| Co56 | 3.64 | 2.16 2.30 1.81 | 0.45 | 2.67 |
| Cl40 | 3.79 | 3.24 −1.83 0.73 | 0.44 | −0.05 |
| Cl18 | 4.10 | −1.18 −2.16 3.27 | 0.33 | 0.04 |
| Co55 | 4.18 | 3.78 −1.14 −1.38 | 0.13 | −2.68 |
| Cs68 | 4.20 | −3.90 −0.89 1.29 | 0.33 | 0.00 |
| Cl28 | 4.44 | −0.23 1.29 −4.24 | 0.13 | 0.04 |
| Tl75 | 5.10 | 2.81 1.77 −3.88 | 0.40 | 0.00 |
| Cl39 | 5.15 | 1.32 4.24 2.61 | 0.61 | 0.01 |
| Cl44 | 5.18 | 4.29 1.81 2.27 | 0.31 | 0.05 |
| Rb63 | 5.33 | −1.03 0.60 5.19 | 0.36 | 0.00 |
| Tl76 | 5.40 | −1.64 4.44 2.61 | 0.29 | −0.31 |
| Cl29 | 6.45 | 1.50 −6.27 0.15 | 0.32 | 0.00 |

On the way, 1 of the magnetic ions' moments turned over, so this energy also has that change of spin order in it.

These pairs are much closer than any of their kind in the perfect crystal: Tl–Rb at 3.38 Å and Rb–Rb at 3.50 Å.

VASP's levels round the last filled one were these, in eV.

```
 spin component 1
 k-point     1 :       0.2300   -0.2300    0.2500
  band No.  band energies     occupation
    321      -0.3909      1.00000
    322      -0.3762      1.00000
    323      -0.3390      1.00000
    324      -0.3073      1.00000
    325      -0.2519      1.00000
    326      -0.2148      1.00000
    327       1.5528      0.00000
    328       1.8681      0.00000
    329       2.0128      0.00000
    330       2.0634      0.00000
    331       3.1874      0.00000
    332       3.2276      0.00000
 spin component 2
 k-point     1 :       0.2300   -0.2300    0.2500
  band No.  band energies     occupation
    316      -0.2492      1.00000
    317      -0.2390      1.00000
    318      -0.1891      1.00000
    319      -0.1579      1.00000
    320      -0.0951      1.00000
    321       1.0189      1.00000
    322       1.8622      0.00000
    323       2.0142      0.00000
    324       2.0543      0.00000
    325       3.1758      0.00000
    326       3.2128      0.00000
    327       3.2618      0.00000
```

The mean potential at the atoms differs from the perfect cell's so that −0.067 eV is added to each, and the perfect cell's highest filled level, −0.230 eV, is taken away. The shares are from VASP's projections on the atoms.

| Spin | Band | Level (eV) | Filling | Atoms spanned | Largest shares |
|---|---|---|---|---|---|
| up | 326 | −0.05 | 1.00 | 15.5 | Tl74 16%, Co51 11%, Cl10 7% |
| up | 327 | 1.72 | 0.00 | 4.5 | Tl76 41%, Cl21 14%, Cl10 11% |
| down | 321 | 1.18 | 1.00 | 4.7 | Tl76 39%, Cl21 14%, Cl10 12% |
| down | 322 | 2.02 | 0.00 | 8.4 | Tl77 24%, Tl80 19%, Cl17 6% |

E_defect − E_perfect = −1245.2420 − (−1229.9549) = −15.287 eV.

With the second sampling of k the same atoms gave this.

```
   1 F= -.12452309E+04 E0= -.12452309E+04  d E =-.546774E-12  mag=     5.0000
```

There the difference is −1245.2309 − (−1229.9487) = −15.282 eV. The error bar is √(0.005² + 0.001²), which is rounded to 0.01 eV.

Against the pure elements, with E_F = 0, E_f = −15.287 − (−13.635) = −1.65 ± 0.01 eV. It becomes −1.65 − (−3.79) = 2.14 eV when fixed by the rival phases. The first start shown for this charge has a formation energy lower by 0.232 eV, and that one counts.

##### Charge −1

VASP printed this energy after each step of the relaxation, in eV, and then these last iterations.

```
   1 F= -.12385108E+04 E0= -.12385090E+04  d E =-.370222E-02  mag=     1.8151
   1 F= -.12418122E+04 E0= -.12418122E+04  d E =-.112901E-04  mag=    -0.0000
   1 F= -.12424415E+04 E0= -.12424409E+04  d E =-.112174E-02  mag=     6.0083
   1 F= -.12427868E+04 E0= -.12427840E+04  d E =-.561302E-02  mag=    -0.0043
   1 F= -.12432354E+04 E0= -.12432326E+04  d E =-.566013E-02  mag=     0.1323
   1 F= -.12437435E+04 E0= -.12437435E+04  d E =-.357080E-17  mag=    12.0000
   1 F= -.12440204E+04 E0= -.12440204E+04  d E =-.424416E-25  mag=    12.0000
   1 F= -.12441360E+04 E0= -.12441360E+04  d E =-.176996E-30  mag=    11.9998
   1 F= -.12442175E+04 E0= -.12442175E+04  d E =-.519598E-28  mag=    12.0000
   1 F= -.12434611E+04 E0= -.12434611E+04  d E =-.528376E-22  mag=     7.9944
   1 F= -.12440726E+04 E0= -.12440726E+04  d E =-.394680E-24  mag=     0.0000
   1 F= -.12443131E+04 E0= -.12443131E+04  d E =-.115255E-18  mag=     0.0000
   1 F= -.12443662E+04 E0= -.12443662E+04  d E =-.226401E-11  mag=    -0.0001
   1 F= -.12444104E+04 E0= -.12444104E+04  d E =-.561514E-28  mag=     0.0000
   1 F= -.12444214E+04 E0= -.12444214E+04  d E =-.371630E-13  mag=     0.0000
   1 F= -.12444367E+04 E0= -.12444367E+04  d E =-.771086E-12  mag=     0.0000
   1 F= -.12444501E+04 E0= -.12444501E+04  d E =-.245608E-24  mag=     0.0000
   1 F= -.12443768E+04 E0= -.12443768E+04  d E =-.124679E-17  mag=     0.0000
   1 F= -.12434565E+04 E0= -.12434565E+04  d E =-.904984E-17  mag=    -3.9984
   1 F= -.12435011E+04 E0= -.12435011E+04  d E =-.137681E-15  mag=    -4.0000
   1 F= -.12435347E+04 E0= -.12435347E+04  d E =-.560945E-13  mag=    -3.9996
   1 F= -.12435928E+04 E0= -.12435928E+04  d E =-.396713E-15  mag=    -4.0000
   1 F= -.12436046E+04 E0= -.12436046E+04  d E =-.108976E-14  mag=    -4.0000
   1 F= -.12436158E+04 E0= -.12436158E+04  d E =-.392948E-30  mag=    -4.0000
   1 F= -.12435150E+04 E0= -.12435150E+04  d E =-.279552E-24  mag=    -1.9995
   1 F= -.12444477E+04 E0= -.12444477E+04  d E =-.100946E-25  mag=    -0.0019
   1 F= -.12444562E+04 E0= -.12444562E+04  d E =-.124446E+04  mag=     0.0000
   2 F= -.12444574E+04 E0= -.12444574E+04  d E =-.124446E+04  mag=     0.0000
   3 F= -.12444616E+04 E0= -.12444616E+04  d E =-.124446E+04  mag=     0.0000
   1 F= -.12444634E+04 E0= -.12444634E+04  d E =-.715662E-15  mag=     0.0000
   1 F= -.12441938E+04 E0= -.12441938E+04  d E =-.203269E-30  mag=     0.0000
   1 F= -.12444614E+04 E0= -.12444614E+04  d E =-.461041E-20  mag=     0.0139

       N       E                     dE             d eps       ncg     rms          rms(c)
...
DAV:  25    -0.124446871313E+04    0.31058E-02   -0.31883E-03  1696   0.295E-01    0.479E-01
DAV:  26    -0.124446237666E+04    0.63365E-02   -0.78933E-03  2000   0.666E-01    0.323E-01
DAV:  27    -0.124446111999E+04    0.12567E-02   -0.13242E-02  1832   0.425E-01    0.279E-01
DAV:  28    -0.124446149279E+04   -0.37280E-03   -0.49061E-03  1632   0.270E-01    0.236E-01
DAV:  29    -0.124446127274E+04    0.22005E-03   -0.50121E-04   976   0.144E-01    0.199E-01
DAV:  30    -0.124446135935E+04   -0.86609E-04   -0.13995E-03  1488   0.162E-01
   1 F= -.12444614E+04 E0= -.12444614E+04  d E =-.461041E-20  mag=     0.0139

  free  energy   TOTEN  =     -1244.46135935 eV
  energy  without entropy=    -1244.46135935  energy(sigma->0) =    -1244.46135935
```

It has 2 electrons more than the nominal charges would give. It started from PET-MAD's structure, with the bonds round one or two ions bent to hold the extra charge, slightly shaken. In 32 steps F fell by 5.95 eV, E0 ended at −1244.4614 eV, and the largest force ended at 0.045 eV/Å. The cell's moment is 0.00 μB, against 0.00 without the defect. The last 7 of those steps, a run of their own, and the second sampling of k took 94 min of wall time on 16 CPU cores.

Its atoms are Cl 1 to 48, Co 49 to 56, Rb 57 to 65, Cs 66 to 73 and Tl 74 to 81. These are the relaxed atoms nearest to the defect, and any others that moved far, with the moments that VASP found in their spheres.

| Atom | From the defect (Å) | Offset x, y, z (Å) | Moved (Å) | Moment (μB) |
|---|---|---|---|---|
| Rb65 (the defect's) | 0.00 | 0.00 0.00 0.00 |  | 0.00 |
| Cl38 | 2.98 | 0.86 1.12 2.63 | 1.31 | −0.04 |
| Cl35 | 3.13 | 1.66 −0.89 −2.51 | 0.44 | −0.05 |
| Cl24 | 3.17 | −2.12 −1.12 −2.08 | 0.26 | 0.00 |
| Cl10 | 3.29 | −2.43 1.97 1.02 | 0.93 | 0.00 |
| Cl37 | 3.33 | 1.89 2.68 −0.57 | 0.37 | −0.05 |
| Tl74 | 3.42 | −1.08 2.64 −1.88 | 0.52 | 0.00 |
| Rb58 | 3.45 | 0.35 −3.40 0.41 | 0.77 | 0.00 |
| Cl40 | 3.64 | 3.17 −1.70 0.54 | 0.52 | −0.04 |
| Cl18 | 3.77 | −1.15 −2.03 2.97 | 0.45 | 0.04 |
| Co56 | 3.79 | 2.41 2.43 1.64 | 0.69 | −2.66 |
| Co55 | 4.16 | 3.70 −1.04 −1.60 | 0.19 | −2.69 |
| Cs68 | 4.19 | −3.98 −0.84 1.00 | 0.40 | 0.00 |
| Cl28 | 4.76 | −0.28 1.21 −4.60 | 0.31 | 0.05 |
| Tl76 | 4.80 | −0.91 4.16 2.21 | 1.13 | 0.00 |
| Cl44 | 5.08 | 4.42 1.52 2.00 | 0.56 | −0.05 |
| Rb63 | 5.22 | −1.06 0.67 5.06 | 0.43 | 0.00 |
| Tl75 | 5.52 | 2.85 1.68 −4.42 | 0.76 | 0.00 |
| Cl5 | 5.65 | −1.84 5.29 −0.70 | 0.72 | 0.03 |
| Cl39 | 5.76 | 2.62 4.51 2.44 | 1.91 | −0.05 |
| Rb64 | 5.81 | 0.59 −1.88 −5.47 | 0.35 | 0.00 |
| Cl32 | 5.87 | 0.30 4.90 −3.22 | 0.34 | 0.05 |
| Cl43 | 6.20 | 5.07 −2.77 −2.25 | 0.30 | −0.04 |
| Cl7 | 6.24 | −1.18 −5.62 2.44 | 0.34 | 0.03 |

These pairs are much closer than any of their kind in the perfect crystal: Tl–Rb at 3.42 Å and Rb–Rb at 3.45 Å.

VASP's levels round the last filled one were these, in eV.

```
 spin component 1
 k-point     1 :       0.2300   -0.2300    0.2500
  band No.  band energies     occupation
    319      -0.2866      1.00000
    320      -0.2225      1.00000
    321      -0.1860      1.00000
    322      -0.1719      1.00000
    323      -0.0305      1.00000
    324       0.3089      1.00000
    325       1.7957      0.00000
    326       1.9430      0.00000
    327       2.0864      0.00000
    328       3.1085      0.00000
    329       3.1574      0.00000
    330       3.2295      0.00000
 spin component 2
 k-point     1 :       0.2300   -0.2300    0.2500
  band No.  band energies     occupation
    319      -0.3343      1.00000
    320      -0.2898      1.00000
    321      -0.1836      1.00000
    322      -0.0828      1.00000
    323      -0.0325      1.00000
    324       0.2788      1.00000
    325       1.7922      0.00000
    326       1.9430      0.00000
    327       2.0846      0.00000
    328       3.0634      0.00000
    329       3.1696      0.00000
    330       3.1945      0.00000
```

The mean potential at the atoms differs from the perfect cell's so that −0.088 eV is added to each, and the perfect cell's highest filled level, −0.230 eV, is taken away. The shares are from VASP's projections on the atoms.

| Spin | Band | Level (eV) | Filling | Atoms spanned | Largest shares |
|---|---|---|---|---|---|
| up | 323 | 0.11 | 1.00 | 9.1 | Co56 21%, Tl74 18%, Cl10 11% |
| up | 324 | 0.45 | 1.00 | 6.1 | Tl76 28%, Cl12 16%, Cl10 16% |
| up | 325 | 1.94 | 0.00 | 8.5 | Tl80 23%, Tl77 20%, Cl34 6% |
| down | 323 | 0.11 | 1.00 | 9 | Co53 20%, Tl74 17%, Cl10 11% |
| down | 324 | 0.42 | 1.00 | 5.8 | Tl76 27%, Cl12 19%, Cl10 18% |
| down | 325 | 1.93 | 0.00 | 8.5 | Tl80 23%, Tl77 19%, Cl34 6% |

VASP's potentials at the atoms were these, in eV.

```
       1 -97.0836       2 -97.1391       3 -97.6539       4 -97.3307       5 -96.6156
       6 -97.1972       7 -97.6185       8 -97.0162       9 -97.6415      10 -96.1687
      11 -97.0474      12 -96.0507      13 -97.3845      14 -97.0048      15 -97.7473
      16 -97.0580      17 -97.5871      18 -97.2267      19 -97.5644      20 -97.0182
      21 -96.2930      22 -97.4496      23 -96.7707      24 -97.4887      25 -96.6931
      26 -97.0608      27 -97.4078      28 -97.0688      29 -97.7128      30 -96.9497
      31 -96.7420      32 -96.7708      33 -97.6120      34 -97.4818      35 -96.9195
      36 -97.5748      37 -97.1208      38 -97.1007      39 -96.9347      40 -97.1638
      41 -97.4769      42 -96.8132      43 -97.4291      44 -96.8907      45 -97.6763
      46 -97.0819      47 -96.8713      48 -97.0889      49 -92.8348      50 -92.7376
      51 -92.7373      52 -92.7697      53 -92.4384      54 -92.6381      55 -92.5906
      56 -92.4860      57 -15.6043      58 -16.0046      59 -15.4628      60 -15.3985
      61 -15.4777      62 -15.1859      63 -15.2691      64 -15.2961      65 -15.8442
      66 -54.1846      67 -54.4935      68 -54.3093      69 -54.2319      70 -54.5791
      71 -54.5844      72 -54.5427      73 -54.5272      74 -93.2448      75 -93.2720
      76 -92.9457      77 -94.7257      78 -93.6382      79 -93.6847      80 -94.7851
      81 -94.4910
```

The point-charge model gives +0.202 eV for the images. Beyond 6.31 Å the 43 far atoms' potentials differ from the model's by −0.132 V, with a scatter of 0.307 V. So E_corr = 0.202 − (−1)(−0.132) = +0.070 eV.

E_defect − E_perfect = −1244.4614 − (−1229.9549) = −14.506 eV.

With the second sampling of k the same atoms gave this.

```
   1 F= -.12444498E+04 E0= -.12444498E+04  d E =-.399029E-12  mag=    -0.0000
```

There the difference is −1244.4498 − (−1229.9487) = −14.501 eV. The error bar is √(0.005² + 0.307² + 0.004²), which is rounded to 0.31 eV.

Against the pure elements, with E_F = 0, E_f = −14.506 + (0.070) − (−13.635) + (−1)(−0.224) = −0.58 ± 0.31 eV. It becomes −0.58 − (−3.79) = 3.21 eV when fixed by the rival phases.

##### Its transition levels

Its lowest states cross where E_F = (−0.58 − (−3.41))/2 = 1.41 eV, from +1 to −1.

#### The Rb-on-Cs antisite, on site Cs2

##### Charge +2, started with one Tl oxidised by two

VASP printed this energy after each step of the relaxation, in eV, and then these last iterations.

```
   1 F= -.12171440E+04 E0= -.12171343E+04  d E =-.194680E-01  mag=     0.0035
   1 F= -.12181565E+04 E0= -.12181460E+04  d E =-.121816E+04  mag=    -0.0760
   2 F= -.12182289E+04 E0= -.12182183E+04  d E =-.121823E+04  mag=    -0.0705
   3 F= -.12182462E+04 E0= -.12182354E+04  d E =-.121825E+04  mag=     0.0189
   1 F= -.12182562E+04 E0= -.12182454E+04  d E =-.214603E-01  mag=    -0.0430
   1 F= -.12182535E+04 E0= -.12182428E+04  d E =-.214370E-01  mag=    -0.0199
   1 F= -.12182723E+04 E0= -.12182615E+04  d E =-.121827E+04  mag=     0.0268
   2 F= -.12175592E+04 E0= -.12175484E+04  d E =-.121756E+04  mag=     0.1178
   3 F= -.12182354E+04 E0= -.12182245E+04  d E =-.121824E+04  mag=    -0.0359
   4 F= -.12182731E+04 E0= -.12182622E+04  d E =-.121827E+04  mag=    -0.0184
   5 F= -.12182528E+04 E0= -.12182419E+04  d E =-.121825E+04  mag=    -0.0336
   6 F= -.12182751E+04 E0= -.12182642E+04  d E =-.121828E+04  mag=    -0.0171
   7 F= -.12182646E+04 E0= -.12182538E+04  d E =-.121826E+04  mag=    -0.0143
   8 F= -.12182618E+04 E0= -.12182510E+04  d E =-.121826E+04  mag=    -0.0396
   9 F= -.12178642E+04 E0= -.12178535E+04  d E =-.121786E+04  mag=    -0.0182
  10 F= -.12181966E+04 E0= -.12181859E+04  d E =-.121820E+04  mag=    -0.0134
  11 F= -.12174464E+04 E0= -.12174359E+04  d E =-.121745E+04  mag=    -0.2552
  12 F= -.12160431E+04 E0= -.12160337E+04  d E =-.121604E+04  mag=    -0.6195
   1 F= -.12177080E+04 E0= -.12176982E+04  d E =-.197072E-01  mag=    -0.4027
   1 F= -.12182768E+04 E0= -.12182660E+04  d E =-.216387E-01  mag=    -0.0350

       N       E                     dE             d eps       ncg     rms          rms(c)
DAV:   1    -0.121827725356E+04   -0.12183E+04   -0.60011E-03   840   0.342E-01    0.735E-01
DAV:   2    -0.121827706369E+04    0.18988E-03   -0.16128E-03   720   0.103E-01    0.668E-01
DAV:   3    -0.121827681309E+04    0.25059E-03   -0.90349E-04   750   0.643E-02
   1 F= -.12182768E+04 E0= -.12182660E+04  d E =-.216387E-01  mag=    -0.0350

  free  energy   TOTEN  =     -1218.27681309 eV
  energy  without entropy=    -1218.25517438  energy(sigma->0) =    -1218.26599374
```

It started from the atoms of charge 0, with that cation's neighbours drawn in. In 20 steps F fell by 1.13 eV, E0 ended at −1218.2660 eV, and the largest force ended at 0.224 eV/Å. The cell's moment is 0.02 μB, against 0.00 without the defect. The last 15 of those steps, a run of their own, and the second sampling of k took 91 min of wall time on 60 CPU cores.

Its atoms are Cl 1 to 48, Co 49 to 56, Rb 57 to 65, Cs 66 to 72 and Tl 73 to 80. These are the relaxed atoms nearest to the defect, and any others that moved far, with the moments that VASP found in their spheres.

| Atom | From the defect (Å) | Offset x, y, z (Å) | Moved (Å) | Moment (μB) |
|---|---|---|---|---|
| Rb61 (the defect's) | 0.00 | 0.00 0.00 0.00 | 0.03 | 0.00 |
| Cl6 | 3.33 | −0.24 −3.06 −1.31 | 0.09 | −0.09 |
| Cl31 | 3.37 | 0.39 1.49 3.00 | 0.07 | 0.05 |
| Cl33 | 3.40 | −0.82 3.29 0.29 | 0.06 | 0.00 |
| Cl26 | 3.41 | 1.74 −0.25 −2.92 | 0.11 | 0.09 |
| Cl5 | 3.46 | 3.14 1.38 0.41 | 0.09 | 0.00 |
| Cl20 | 3.46 | −1.40 −2.03 2.42 | 0.05 | −0.10 |
| Cl13 | 3.47 | −3.32 −0.94 −0.40 | 0.07 | −0.07 |
| Cl46 | 3.51 | −1.64 1.50 −2.72 | 0.05 | 0.00 |
| Cl10 | 3.59 | 2.36 −1.53 2.23 | 0.05 | 0.00 |
| Co52 | 4.26 | −3.49 −1.72 1.72 | 0.04 | −2.77 |
| Tl75 | 4.32 | 3.11 0.79 2.89 | 0.05 | 0.00 |
| Cl27 | 4.41 | 1.91 3.27 −2.26 | 0.06 | 0.06 |
| Tl73 | 4.45 | 4.07 −1.51 −0.97 | 0.08 | 0.00 |

VASP's levels round the last filled one were these, in eV.

```
 spin component 1
 k-point     1 :       0.2300   -0.2300    0.2500
  band No.  band energies     occupation
    313      -0.7168      1.00000
    314      -0.6035      1.00000
    315      -0.5939      1.00000
    316      -0.4088      1.00000
    317      -0.3887      1.00000
    318      -0.3021      0.61058
    319      -0.2945      0.39768
    320       1.8543      0.00000
    321       1.9087      0.00000
    322       2.0006      0.00000
    323       2.0510      0.00000
    324       2.6664      0.00000
 spin component 2
 k-point     1 :       0.2300   -0.2300    0.2500
  band No.  band energies     occupation
    313      -0.7030      1.00000
    314      -0.5914      1.00000
    315      -0.5721      1.00000
    316      -0.4030      1.00000
    317      -0.3831      1.00000
    318      -0.3024      0.61691
    319      -0.2936      0.37482
    320       1.8545      0.00000
    321       1.9099      0.00000
    322       1.9973      0.00000
    323       2.0483      0.00000
    324       2.6382      0.00000
```

The mean potential at the atoms differs from the perfect cell's so that +0.168 eV is added to each, and the perfect cell's highest filled level, −0.230 eV, is taken away. The shares are from VASP's projections on the atoms.

| Spin | Band | Level (eV) | Filling | Atoms spanned | Largest shares |
|---|---|---|---|---|---|
| up | 318 | 0.10 | 0.61 | 8.6 | Co55 19%, Co56 17%, Co52 15% |
| up | 319 | 0.10 | 0.40 | 8.8 | Co52 18%, Co51 18%, Co55 16% |
| down | 318 | 0.10 | 0.62 | 8.2 | Co49 22%, Co54 17%, Co50 16% |
| down | 319 | 0.10 | 0.37 | 8.2 | Co54 24%, Co49 15%, Co53 14% |

The orbital that holds the hole, or part of it, spans 8.6 atoms and lies near the valence band's edge, so the hole has gone to the band. From this start the defect doesn't localise that carrier, so this isn't counted as a charge state of its own. The carrier is taken as free, which leaves out any weaker binding.

##### Charge +1

VASP printed this energy after each step of the relaxation, in eV, and then these last iterations.

```
   1 F= -.12183629E+04 E0= -.12183554E+04  d E =-.149609E-01  mag=     0.4333
   1 F= -.12176784E+04 E0= -.12176699E+04  d E =-.121768E+04  mag=     0.0285
   2 F= -.12184337E+04 E0= -.12184264E+04  d E =-.121843E+04  mag=     0.4821
   3 F= -.12184917E+04 E0= -.12184844E+04  d E =-.121849E+04  mag=     0.4790
   4 F= -.12184994E+04 E0= -.12184920E+04  d E =-.121850E+04  mag=     0.4574
   5 F= -.12185038E+04 E0= -.12184963E+04  d E =-.121850E+04  mag=     0.4464
   6 F= -.12184938E+04 E0= -.12184863E+04  d E =-.121849E+04  mag=     0.4990
   7 F= -.12184267E+04 E0= -.12184194E+04  d E =-.121843E+04  mag=     0.5837
   8 F= -.12184897E+04 E0= -.12184824E+04  d E =-.121849E+04  mag=     0.5401
   9 F= -.12184813E+04 E0= -.12184744E+04  d E =-.121848E+04  mag=     0.6772
  10 F= -.12183260E+04 E0= -.12183194E+04  d E =-.121833E+04  mag=     0.7574
  11 F= -.12184937E+04 E0= -.12184869E+04  d E =-.121849E+04  mag=     0.6869
  12 F= -.12184983E+04 E0= -.12184912E+04  d E =-.121850E+04  mag=     0.6096
   1 F= -.12185084E+04 E0= -.12185035E+04  d E =-.970143E-02  mag=     0.5957

       N       E                     dE             d eps       ncg     rms          rms(c)
DAV:   1    -0.121852278933E+04   -0.12185E+04   -0.11977E-01   992   0.615E-01    0.365E+00
DAV:   2    -0.121851608394E+04    0.67054E-02   -0.80712E-03   976   0.313E-01    0.353E+00
DAV:   3    -0.121850755489E+04    0.85291E-02   -0.10575E-02   776   0.214E-01    0.194E+00
DAV:   4    -0.121850889454E+04   -0.13397E-02   -0.27448E-02   792   0.146E-01    0.158E+00
DAV:   5    -0.121850838890E+04    0.50564E-03   -0.33047E-03   784   0.148E-01
   1 F= -.12185084E+04 E0= -.12185035E+04  d E =-.970143E-02  mag=     0.5957

  free  energy   TOTEN  =     -1218.50838890 eV
  energy  without entropy=    -1218.49868747  energy(sigma->0) =    -1218.50353819
```

It started from the perfect crystal's positions, with the bonds round one or two ions bent to hold the extra charge, slightly shaken. In 14 steps F fell by 0.15 eV, E0 ended at −1218.5035 eV, and the largest force ended at 0.158 eV/Å. The cell's moment is 0.97 μB, against 0.00 without the defect. The relaxation and the second sampling of k took 234 min of wall time on 16 CPU cores.

Its atoms are Cl 1 to 48, Co 49 to 56, Rb 57 to 65, Cs 66 to 72 and Tl 73 to 80. These are the relaxed atoms nearest to the defect, and any others that moved far, with the moments that VASP found in their spheres.

| Atom | From the defect (Å) | Offset x, y, z (Å) | Moved (Å) | Moment (μB) |
|---|---|---|---|---|
| Rb61 (the defect's) | 0.00 | 0.00 0.00 0.00 | 0.12 | 0.00 |
| Cl16 | 3.32 | 0.62 −0.88 −3.14 | 0.06 | −0.05 |
| Cl12 | 3.35 | −0.98 −3.14 −0.60 | 0.10 | 0.00 |
| Cl1 | 3.35 | 3.13 1.03 0.62 | 0.04 | 0.10 |
| Cl17 | 3.42 | −0.90 3.04 1.30 | 0.10 | 0.00 |
| Cl20 | 3.46 | 0.91 2.87 −1.70 | 0.02 | −0.05 |
| Cl14 | 3.54 | −2.52 1.36 −2.08 | 0.09 | −0.05 |
| Cl22 | 3.56 | −1.70 0.14 3.12 | 0.13 | 0.00 |
| Cl2 | 3.66 | 1.64 −1.56 2.88 | 0.09 | 0.11 |
| Co50 | 3.98 | 2.92 0.25 2.70 | 0.04 | 2.89 |
| Cl23 | 3.99 | 2.86 −2.66 −0.83 | 0.05 | 0.08 |
| Co52 | 4.14 | −1.20 3.16 −2.41 | 0.03 | −2.69 |
| Cl42 | 4.42 | −4.21 −1.27 −0.41 | 0.06 | 0.08 |
| Rb59 | 4.50 | −4.05 1.75 0.87 | 0.02 | 0.00 |

VASP's levels round the last filled one were these, in eV.

```
 spin component 1
 k-point     1 :       0.2300   -0.2300    0.2500
  band No.  band energies     occupation
    314      -0.4818      1.00000
    315      -0.4205      1.00000
    316      -0.4041      1.00000
    317      -0.3864      1.00000
    318      -0.3217      0.99837
    319      -0.3119      0.98773
    320       1.8269      0.00000
    321       1.8838      0.00000
    322       1.9921      0.00000
    323       2.0568      0.00000
    324       2.9768      0.00000
    325       3.0454      0.00000
 spin component 2
 k-point     1 :       0.2300   -0.2300    0.2500
  band No.  band energies     occupation
    313      -0.6212      1.00000
    314      -0.5369      1.00000
    315      -0.5115      1.00000
    316      -0.3920      1.00000
    317      -0.3774      1.00000
    318      -0.2895      0.74672
    319      -0.2713      0.26719
    320       1.8245      0.00000
    321       1.8814      0.00000
    322       1.9918      0.00000
    323       2.0470      0.00000
    324       2.5823      0.00000
```

The mean potential at the atoms differs from the perfect cell's so that +0.122 eV is added to each, and the perfect cell's highest filled level, −0.230 eV, is taken away. The shares are from VASP's projections on the atoms.

| Spin | Band | Level (eV) | Filling | Atoms spanned | Largest shares |
|---|---|---|---|---|---|
| up | 319 | 0.04 | 0.99 | 5.3 | Co52 39%, Co51 11%, Cl20 8% |
| up | 320 | 2.18 | 0.00 | 13.4 | Tl76 16%, Tl80 16%, Tl75 9% |
| down | 318 | 0.06 | 0.75 | 5.2 | Co53 34%, Co54 25%, Cl42 7% |
| down | 319 | 0.08 | 0.27 | 3.9 | Co50 47%, Co49 15%, Cl2 6% |

The orbital that holds the hole, or part of it, spans 5.2 atoms and lies near the valence band's edge, so the hole has gone to the band. From this start the defect doesn't localise that carrier, so this isn't counted as a charge state of its own. The carrier is taken as free, which leaves out any weaker binding.

##### Charge 0, from Cs1

VASP printed this energy after each step of the relaxation, in eV, and then these last iterations.

```
   1 F= -.12188573E+04 E0= -.12188573E+04  d E =-.543207E-32  mag=    -0.0023
   1 F= -.12188839E+04 E0= -.12188839E+04  d E =-.121888E+04  mag=     0.0000
   2 F= -.12188847E+04 E0= -.12188847E+04  d E =-.121888E+04  mag=     0.0000
   3 F= -.12188730E+04 E0= -.12188730E+04  d E =-.121887E+04  mag=     0.0000
   4 F= -.12188537E+04 E0= -.12188537E+04  d E =-.121885E+04  mag=     0.0000
   5 F= -.12188514E+04 E0= -.12188514E+04  d E =-.121885E+04  mag=     0.0000
   6 F= -.12188279E+04 E0= -.12188279E+04  d E =-.121883E+04  mag=     0.0000
   7 F= -.12188471E+04 E0= -.12188471E+04  d E =-.121885E+04  mag=     0.0000
   8 F= -.12188521E+04 E0= -.12188521E+04  d E =-.121885E+04  mag=     0.0000
   9 F= -.12188614E+04 E0= -.12188614E+04  d E =-.121886E+04  mag=    -0.0000
  10 F= -.12188704E+04 E0= -.12188704E+04  d E =-.121887E+04  mag=    -0.0000
  11 F= -.12188777E+04 E0= -.12188777E+04  d E =-.121888E+04  mag=     0.0000
  12 F= -.12188826E+04 E0= -.12188826E+04  d E =-.121888E+04  mag=    -0.0000
   1 F= -.12188885E+04 E0= -.12188885E+04  d E =-.288247E-30  mag=    -0.0000

       N       E                     dE             d eps       ncg     rms          rms(c)
...
DAV:   4    -0.121888939578E+04    0.70624E-01   -0.60324E-01  1485   0.127E+00    0.875E-01
DAV:   5    -0.121889701826E+04   -0.76225E-02   -0.12161E-01  1545   0.660E-01    0.113E+00
DAV:   6    -0.121889509303E+04    0.19252E-02   -0.14581E-02  1830   0.362E-01    0.558E-01
DAV:   7    -0.121889006582E+04    0.50272E-02   -0.82015E-03  1695   0.218E-01    0.374E-01
DAV:   8    -0.121888861104E+04    0.14548E-02   -0.51307E-03  1560   0.163E-01    0.114E-01
DAV:   9    -0.121888851305E+04    0.97997E-04   -0.14019E-03  1530   0.824E-02
   1 F= -.12188885E+04 E0= -.12188885E+04  d E =-.288247E-30  mag=    -0.0000

  free  energy   TOTEN  =     -1218.88851305 eV
  energy  without entropy=    -1218.88851305  energy(sigma->0) =    -1218.88851305
```

At this charge every ion could keep its nominal one. It started from PET-OMat's structure, slightly shaken. In 14 steps F fell by 0.03 eV, E0 ended at −1218.8885 eV, and the largest force ended at 0.059 eV/Å. The cell's moment is 0.00 μB, against 0.00 without the defect. The relaxation and the second sampling of k took 20 min of wall time on 60 CPU cores.

Its atoms are Cl 1 to 48, Co 49 to 56, Rb 57 to 65, Cs 66 to 72 and Tl 73 to 80. These are the relaxed atoms nearest to the defect, and any others that moved far, with the moments that VASP found in their spheres.

| Atom | From the defect (Å) | Offset x, y, z (Å) | Moved (Å) | Moment (μB) |
|---|---|---|---|---|
| Rb61 (the defect's) | 0.00 | 0.00 0.00 0.00 | 0.05 | 0.00 |
| Cl6 | 3.31 | −0.19 −3.03 −1.33 | 0.08 | −0.04 |
| Cl31 | 3.37 | 0.44 1.50 2.98 | 0.05 | 0.04 |
| Cl26 | 3.41 | 1.71 −0.23 −2.94 | 0.11 | 0.04 |
| Cl20 | 3.41 | −1.35 −2.01 2.41 | 0.06 | −0.05 |
| Cl33 | 3.42 | −0.79 3.31 0.29 | 0.06 | 0.00 |
| Cl13 | 3.46 | −3.31 −0.93 −0.44 | 0.05 | −0.04 |
| Cl5 | 3.49 | 3.15 1.45 0.40 | 0.10 | 0.00 |
| Cl46 | 3.53 | −1.63 1.54 −2.73 | 0.05 | 0.00 |
| Cl10 | 3.56 | 2.38 −1.49 2.19 | 0.06 | 0.00 |
| Co52 | 4.22 | −3.46 −1.71 1.70 | 0.04 | −2.69 |
| Tl75 | 4.34 | 3.15 0.82 2.87 | 0.04 | 0.00 |
| Cl27 | 4.44 | 1.88 3.33 −2.25 | 0.05 | 0.04 |
| Tl73 | 4.47 | 4.10 −1.42 −1.07 | 0.05 | 0.00 |

VASP's levels round the last filled one were these, in eV.

```
 spin component 1
 k-point     1 :       0.2300   -0.2300    0.2500
  band No.  band energies     occupation
    314      -0.4289      1.00000
    315      -0.4039      1.00000
    316      -0.3936      1.00000
    317      -0.3792      1.00000
    318      -0.3182      1.00000
    319      -0.3070      1.00000
    320       1.8306      0.00000
    321       1.8984      0.00000
    322       2.0033      0.00000
    323       2.0235      0.00000
    324       3.1691      0.00000
    325       3.1822      0.00000
 spin component 2
 k-point     1 :       0.2300   -0.2300    0.2500
  band No.  band energies     occupation
    314      -0.4272      1.00000
    315      -0.4063      1.00000
    316      -0.3874      1.00000
    317      -0.3700      1.00000
    318      -0.3296      1.00000
    319      -0.3062      1.00000
    320       1.8308      0.00000
    321       1.8999      0.00000
    322       2.0027      0.00000
    323       2.0234      0.00000
    324       3.1555      0.00000
    325       3.1859      0.00000
```

The mean potential at the atoms differs from the perfect cell's so that +0.077 eV is added to each, and the perfect cell's highest filled level, −0.230 eV, is taken away. The shares are from VASP's projections on the atoms.

| Spin | Band | Level (eV) | Filling | Atoms spanned | Largest shares |
|---|---|---|---|---|---|
| up | 319 | 0.00 | 1.00 | 6.9 | Co56 28%, Co55 21%, Co52 10% |
| up | 320 | 2.14 | 0.00 | 11.9 | Tl76 23%, Tl80 9%, Tl79 8% |
| down | 319 | 0.00 | 1.00 | 5 | Co53 34%, Co54 26%, Cl42 7% |
| down | 320 | 2.14 | 0.00 | 11.6 | Tl76 23%, Tl79 8%, Tl80 8% |

E_defect − E_perfect = −1218.8885 − (−1229.9549) = 11.066 eV.

With the second sampling of k the same atoms gave this.

```
   1 F= -.12188794E+04 E0= -.12188794E+04  d E =-.466288E-21  mag=    -0.0000
```

There the difference is −1218.8793 − (−1229.9487) = 11.069 eV. The error bar is √(0.003² + 0.006²), which is rounded to 0.01 eV.

Against the pure elements, with E_F = 0, E_f = 11.066 + (−24.561) − (−13.635) = 0.14 ± 0.01 eV. It becomes 0.14 + (−4.03) − (−3.79) = −0.09 eV when fixed by the rival phases.

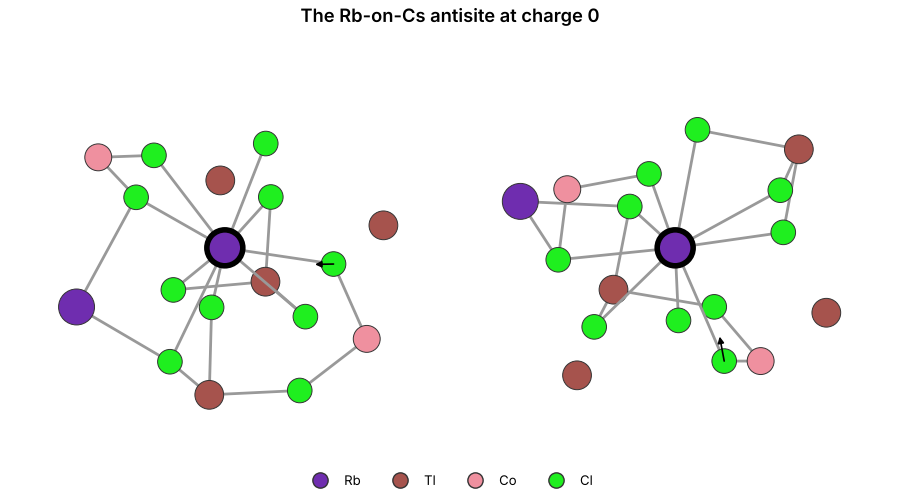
The relaxed atoms within 4.8 Å of the Rb-on-Cs antisite at charge 0, in two views. The defect's own atom has a thick black ring. An arrow starts at an atom's new place and shows the move that brought it there, 6 times enlarged, where that is over 0.1 Å.

##### Charge 0, another start

VASP printed this energy after each step of the relaxation, in eV, and then these last iterations.

```
   1 F= -.12187637E+04 E0= -.12187637E+04  d E =-.877637E-31  mag=     0.0060
   1 F= -.12188146E+04 E0= -.12188146E+04  d E =-.121881E+04  mag=    -0.0000
   2 F= -.12188314E+04 E0= -.12188314E+04  d E =-.121883E+04  mag=    -0.0000
   3 F= -.12188343E+04 E0= -.12188343E+04  d E =-.121883E+04  mag=    -0.0000
   1 F= -.12188369E+04 E0= -.12188369E+04  d E =-.287237E-26  mag=    -0.0000

       N       E                     dE             d eps       ncg     rms          rms(c)
...
DAV:   9    -0.121883836060E+04    0.25657E-03   -0.69143E-03  1695   0.174E-01    0.222E-01
DAV:  10    -0.121883819643E+04    0.16418E-03   -0.42065E-04   990   0.693E-02    0.163E-01
DAV:  11    -0.121883753933E+04    0.65709E-03   -0.63633E-04  1170   0.102E-01    0.747E-02
DAV:  12    -0.121883683501E+04    0.70433E-03   -0.24312E-03  1770   0.179E-01    0.939E-02
DAV:  13    -0.121883691319E+04   -0.78184E-04   -0.17032E-03  1350   0.707E-02    0.101E-01
DAV:  14    -0.121883689961E+04    0.13581E-04   -0.12002E-04   780   0.243E-02
   1 F= -.12188369E+04 E0= -.12188369E+04  d E =-.287237E-26  mag=    -0.0000

  free  energy   TOTEN  =     -1218.83689961 eV
  energy  without entropy=    -1218.83689961  energy(sigma->0) =    -1218.83689961
```

At this charge every ion could keep its nominal one. It started from PET-MAD's structure, slightly shaken. In 5 steps F fell by 0.07 eV, E0 ended at −1218.8369 eV, and the largest force ended at 0.026 eV/Å. The cell's moment is 0.00 μB, against 0.00 without the defect. The relaxation and the second sampling of k took 13 min of wall time on 60 CPU cores.

Its atoms are Cl 1 to 48, Co 49 to 56, Rb 57 to 65, Cs 66 to 72 and Tl 73 to 80. These are the relaxed atoms nearest to the defect, and any others that moved far, with the moments that VASP found in their spheres.

| Atom | From the defect (Å) | Offset x, y, z (Å) | Moved (Å) | Moment (μB) |
|---|---|---|---|---|
| Rb61 (the defect's) | 0.00 | 0.00 0.00 0.00 | 0.09 | 0.00 |
| Cl1 | 3.33 | 3.10 1.07 0.57 | 0.06 | 0.05 |
| Cl16 | 3.33 | 0.60 −0.85 −3.17 | 0.03 | −0.05 |
| Cl12 | 3.35 | −0.97 −3.14 −0.63 | 0.07 | 0.00 |
| Cl17 | 3.45 | −0.91 3.08 1.27 | 0.08 | 0.00 |
| Cl20 | 3.46 | 0.93 2.85 −1.74 | 0.04 | −0.05 |
| Cl14 | 3.52 | −2.48 1.36 −2.09 | 0.11 | −0.05 |
| Cl22 | 3.57 | −1.73 0.20 3.11 | 0.10 | 0.00 |
| Cl2 | 3.64 | 1.59 −1.58 2.87 | 0.07 | 0.05 |
| Co50 | 3.95 | 2.91 0.24 2.67 | 0.04 | 2.68 |
| Cl23 | 3.99 | 2.84 −2.66 −0.88 | 0.01 | 0.05 |
| Co52 | 4.17 | −1.18 3.16 −2.45 | 0.03 | −2.69 |
| Cl42 | 4.38 | −4.18 −1.23 −0.46 | 0.04 | 0.05 |
| Rb59 | 4.50 | −4.05 1.76 0.87 | 0.02 | 0.00 |

VASP's levels round the last filled one were these, in eV.

```
 spin component 1
 k-point     1 :       0.2300   -0.2300    0.2500
  band No.  band energies     occupation
    314      -0.4227      1.00000
    315      -0.4035      1.00000
    316      -0.3895      1.00000
    317      -0.3767      1.00000
    318      -0.3174      1.00000
    319      -0.3068      1.00000
    320       1.8155      0.00000
    321       1.8781      0.00000
    322       1.9850      0.00000
    323       2.0107      0.00000
    324       3.1748      0.00000
    325       3.1798      0.00000
 spin component 2
 k-point     1 :       0.2300   -0.2300    0.2500
  band No.  band energies     occupation
    314      -0.4130      1.00000
    315      -0.3978      1.00000
    316      -0.3822      1.00000
    317      -0.3717      1.00000
    318      -0.3140      1.00000
    319      -0.3031      1.00000
    320       1.8166      0.00000
    321       1.8802      0.00000
    322       1.9861      0.00000
    323       2.0116      0.00000
    324       3.1794      0.00000
    325       3.1817      0.00000
```

The mean potential at the atoms differs from the perfect cell's so that +0.077 eV is added to each, and the perfect cell's highest filled level, −0.230 eV, is taken away. The shares are from VASP's projections on the atoms.

| Spin | Band | Level (eV) | Filling | Atoms spanned | Largest shares |
|---|---|---|---|---|---|
| up | 319 | 0.00 | 1.00 | 6.5 | Co56 27%, Co55 24%, Co52 7% |
| up | 320 | 2.12 | 0.00 | 14.3 | Tl76 15%, Tl80 15%, Tl75 8% |
| down | 319 | 0.00 | 1.00 | 7.7 | Co53 28%, Co54 13%, Co49 12% |
| down | 320 | 2.12 | 0.00 | 14.3 | Tl80 16%, Tl76 15%, Tl75 8% |

E_defect − E_perfect = −1218.8369 − (−1229.9549) = 11.118 eV.

With the second sampling of k the same atoms gave this.

```
   1 F= -.12188282E+04 E0= -.12188282E+04  d E =-.503289E-25  mag=    -0.0000
```

There the difference is −1218.8282 − (−1229.9487) = 11.120 eV. The error bar is √(0.003² + 0.001²), which is rounded to 0.01 eV.

Against the pure elements, with E_F = 0, E_f = 11.118 + (−24.561) − (−13.635) = 0.19 ± 0.01 eV. It becomes 0.19 + (−4.03) − (−3.79) = −0.04 eV when fixed by the rival phases. The first start shown for this charge has a formation energy lower by 0.052 eV, and that one counts.

##### Charge −1

VASP printed this energy after each step of the relaxation, in eV, and then these last iterations.

```
   1 F= -.12164596E+04 E0= -.12164592E+04  d E =-.722379E-03  mag=    -0.9993
   1 F= -.12170370E+04 E0= -.12170363E+04  d E =-.121704E+04  mag=     1.0005
   2 F= -.12171969E+04 E0= -.12171954E+04  d E =-.121720E+04  mag=     1.0019
   3 F= -.12172258E+04 E0= -.12172237E+04  d E =-.121723E+04  mag=     0.9966
   4 F= -.12172545E+04 E0= -.12172529E+04  d E =-.121725E+04  mag=     0.9986
   5 F= -.12168783E+04 E0= -.12168783E+04  d E =-.121688E+04  mag=     0.9999
   6 F= -.12173165E+04 E0= -.12173165E+04  d E =-.121732E+04  mag=     0.9988
   7 F= -.12168027E+04 E0= -.12168027E+04  d E =-.121680E+04  mag=     0.9995
   8 F= -.12173948E+04 E0= -.12173948E+04  d E =-.121739E+04  mag=     1.0013
   9 F= -.12174069E+04 E0= -.12174069E+04  d E =-.121741E+04  mag=     0.9998
  10 F= -.12174215E+04 E0= -.12174215E+04  d E =-.121742E+04  mag=     1.0000
  11 F= -.12174283E+04 E0= -.12174283E+04  d E =-.121743E+04  mag=     1.0002
  12 F= -.12174305E+04 E0= -.12174305E+04  d E =-.121743E+04  mag=     1.0000
  13 F= -.12174314E+04 E0= -.12174314E+04  d E =-.121743E+04  mag=     1.0000
  14 F= -.12174318E+04 E0= -.12174318E+04  d E =-.121743E+04  mag=     1.0000
   1 F= -.12174321E+04 E0= -.12174321E+04  d E =-.562432E-24  mag=     1.0000

       N       E                     dE             d eps       ncg     rms          rms(c)
...
DAV:   3    -0.121744086401E+04    0.41139E-01   -0.75996E-02  1620   0.448E-01    0.785E-01
DAV:   4    -0.121743193332E+04    0.89307E-02   -0.82587E-02  1470   0.444E-01    0.290E-01
DAV:   5    -0.121743272091E+04   -0.78759E-03   -0.12427E-02  1440   0.206E-01    0.419E-01
DAV:   6    -0.121743249914E+04    0.22178E-03   -0.18623E-03  1665   0.121E-01    0.175E-01
DAV:   7    -0.121743218923E+04    0.30991E-03   -0.11679E-03  1320   0.704E-02    0.156E-01
DAV:   8    -0.121743212168E+04    0.67546E-04   -0.26866E-04   855   0.383E-02
   1 F= -.12174321E+04 E0= -.12174321E+04  d E =-.562432E-24  mag=     1.0000

  free  energy   TOTEN  =     -1217.43212168 eV
  energy  without entropy=    -1217.43212168  energy(sigma->0) =    -1217.43212168
```

It has 1 electron more than the nominal charges would give. It started from the perfect crystal's positions, with the bonds round one or two ions bent to hold the extra charge, slightly shaken. In 16 steps F fell by 0.97 eV, E0 ended at −1217.4321 eV, and the largest force ended at 0.017 eV/Å. The cell's moment is 1.00 μB, against 0.00 without the defect. The relaxation and the second sampling of k took 27 min of wall time on 60 CPU cores.

Its atoms are Cl 1 to 48, Co 49 to 56, Rb 57 to 65, Cs 66 to 72 and Tl 73 to 80. These are the relaxed atoms nearest to the defect, and any others that moved far, with the moments that VASP found in their spheres.

| Atom | From the defect (Å) | Offset x, y, z (Å) | Moved (Å) | Moment (μB) |
|---|---|---|---|---|
| Rb61 (the defect's) | 0.00 | 0.00 0.00 0.00 | 0.12 | 0.00 |
| Cl1 | 3.31 | 3.07 1.08 0.59 | 0.04 | 0.05 |
| Cl12 | 3.32 | −1.03 −3.11 −0.57 | 0.13 | 0.00 |
| Cl16 | 3.34 | 0.55 −0.81 −3.19 | 0.04 | −0.05 |
| Cl14 | 3.45 | −2.45 1.39 −1.99 | 0.23 | −0.05 |
| Cl17 | 3.49 | −0.95 3.11 1.27 | 0.08 | 0.00 |
| Cl20 | 3.51 | 0.93 2.91 −1.72 | 0.07 | −0.05 |
| Cl22 | 3.57 | −1.75 0.22 3.10 | 0.12 | 0.00 |
| Cl2 | 3.59 | 1.53 −1.60 2.83 | 0.11 | 0.05 |
| Co50 | 3.93 | 2.86 0.22 2.67 | 0.04 | 2.68 |
| Cl23 | 3.95 | 2.78 −2.66 −0.91 | 0.04 | 0.05 |
| Co52 | 4.18 | −1.19 3.21 −2.40 | 0.07 | −2.68 |
| Cl42 | 4.46 | −4.26 −1.23 −0.48 | 0.08 | 0.05 |
| Rb59 | 4.54 | −4.10 1.75 0.88 | 0.04 | 0.00 |
| Tl80 | 8.97 | −5.80 −2.39 −6.40 | 0.02 | 0.30 |

VASP's levels round the last filled one were these, in eV.

```
 spin component 1
 k-point     1 :       0.2300   -0.2300    0.2500
  band No.  band energies     occupation
    315      -0.4354      1.00000
    316      -0.4211      1.00000
    317      -0.3623      1.00000
    318      -0.3578      1.00000
    319      -0.2845      1.00000
    320       0.9269      1.00000
    321       1.7336      0.00000
    322       1.9155      0.00000
    323       1.9487      0.00000
    324       3.0955      0.00000
    325       3.1263      0.00000
    326       3.1530      0.00000
 spin component 2
 k-point     1 :       0.2300   -0.2300    0.2500
  band No.  band energies     occupation
    314      -0.4367      1.00000
    315      -0.4207      1.00000
    316      -0.4010      1.00000
    317      -0.3559      1.00000
    318      -0.3465      1.00000
    319      -0.2817      1.00000
    320       1.4074      0.00000
    321       1.7386      0.00000
    322       1.9257      0.00000
    323       1.9490      0.00000
    324       3.1205      0.00000
    325       3.1390      0.00000
```

The mean potential at the atoms differs from the perfect cell's so that +0.050 eV is added to each, and the perfect cell's highest filled level, −0.230 eV, is taken away. The shares are from VASP's projections on the atoms.

| Spin | Band | Level (eV) | Filling | Atoms spanned | Largest shares |
|---|---|---|---|---|---|
| up | 320 | 1.21 | 1.00 | 5.1 | Tl80 37%, Cl33 13%, Cl41 13% |
| up | 321 | 2.01 | 0.00 | 5.4 | Tl76 38%, Cl9 10%, Cl17 10% |
| down | 319 | 0.00 | 1.00 | 4.6 | Co54 38%, Co53 25%, Cl42 6% |
| down | 320 | 1.69 | 0.00 | 4.8 | Tl80 39%, Cl41 14%, Cl33 14% |
| down | 321 | 2.02 | 0.00 | 5.5 | Tl76 37%, Cl9 10%, Cl17 10% |

The extra carrier sits on Tl80, 9.0 Å away, so this state is a polaron at a distance from the defect, and a nearer ion might bind it more strongly.

VASP's potentials at the atoms were these, in eV.

```
       1 -97.2251       2 -97.2354       3 -97.7481       4 -97.3909       5 -97.6265
       6 -97.2554       7 -97.6280       8 -97.0077       9 -97.7330      10 -97.3759
      11 -96.9939      12 -97.3867      13 -97.3697      14 -97.1136      15 -97.6138
      16 -97.2124      17 -97.7228      18 -97.1341      19 -97.7358      20 -96.9570
      21 -97.6224      22 -97.4876      23 -96.9612      24 -97.4784      25 -97.1076
      26 -97.1926      27 -97.2830      28 -97.3562      29 -97.5951      30 -97.1828
      31 -97.5754      32 -97.1184      33 -96.9026      34 -97.4461      35 -97.0943
      36 -97.4399      37 -97.3607      38 -97.0382      39 -97.5660      40 -97.0995
      41 -96.9157      42 -97.0071      43 -97.3031      44 -96.8896      45 -97.5971
      46 -96.6592      47 -96.8796      48 -96.6666      49 -92.7700      50 -92.7647
      51 -92.7960      52 -92.7578      53 -92.7178      54 -92.6681      55 -92.6362
      56 -92.7551      57 -15.5088      58 -15.6713      59 -15.6161      60 -15.5182
      61 -15.8721      62 -15.6196      63 -15.4833      64 -15.5244      65 -15.6195
      66 -54.4860      67 -54.8090      68 -54.4599      69 -54.5911      70 -54.5920
      71 -54.5739      72 -54.5843      73 -93.7767      74 -93.7422      75 -94.6712
      76 -94.7940      77 -93.6769      78 -93.6630      79 -94.6905      80 -93.5128
```

The point-charge model gives +0.202 eV for the images. Beyond 6.31 Å the 47 far atoms' potentials differ from the model's by −0.075 V, with a scatter of 0.276 V. So E_corr = 0.202 − (−1)(−0.075) = +0.127 eV.

E_defect − E_perfect = −1217.4321 − (−1229.9549) = 12.523 eV.

With the second sampling of k the same atoms gave this.

```
   1 F= -.12174226E+04 E0= -.12174226E+04  d E =-.840801E-24  mag=     1.0000
```

There the difference is −1217.4226 − (−1229.9487) = 12.526 eV. The error bar is √(0.003² + 0.276² + 0.000²), which is rounded to 0.28 eV.

Against the pure elements, with E_F = 0, E_f = 12.523 + (0.127) + (−24.561) − (−13.635) + (−1)(−0.224) = 1.95 ± 0.28 eV. It becomes 1.95 + (−4.03) − (−3.79) = 1.71 eV when fixed by the rival phases.

##### Its transition levels

Its lowest states cross where E_F = (1.95 − (0.14))/1 = 1.81 eV, from 0 to −1.

#### The Rb-on-Tl antisite, on site Tl2

##### Charge +2, started with one Tl oxidised by two

VASP printed this energy after each step of the relaxation, in eV, and then these last iterations.

```
   1 F= -.11866372E+04 E0= -.11866295E+04  d E =-.154424E-01  mag=     1.5798
   1 F= -.11889508E+04 E0= -.11889440E+04  d E =-.118895E+04  mag=     3.5654
   2 F= -.11904478E+04 E0= -.11904401E+04  d E =-.119045E+04  mag=     3.2764
   3 F= -.11910116E+04 E0= -.11910048E+04  d E =-.119101E+04  mag=     3.1718
   4 F= -.11912883E+04 E0= -.11912833E+04  d E =-.119129E+04  mag=     3.2927
   5 F= -.11913564E+04 E0= -.11913508E+04  d E =-.119136E+04  mag=     3.3079
   6 F= -.11913378E+04 E0= -.11913336E+04  d E =-.119134E+04  mag=     3.3399
   7 F= -.11913356E+04 E0= -.11913327E+04  d E =-.119134E+04  mag=     3.3327
   8 F= -.11913701E+04 E0= -.11913633E+04  d E =-.119137E+04  mag=     3.3584
   9 F= -.11913738E+04 E0= -.11913669E+04  d E =-.119137E+04  mag=     3.3705
  10 F= -.11913781E+04 E0= -.11913712E+04  d E =-.119138E+04  mag=     3.4074
  11 F= -.11913768E+04 E0= -.11913700E+04  d E =-.119138E+04  mag=     3.3155
  12 F= -.11913751E+04 E0= -.11913679E+04  d E =-.119138E+04  mag=     3.2753
  13 F= -.11913197E+04 E0= -.11913155E+04  d E =-.119132E+04  mag=     3.1158
  14 F= -.11913771E+04 E0= -.11913742E+04  d E =-.119138E+04  mag=     3.3840
  15 F= -.11913751E+04 E0= -.11913689E+04  d E =-.119138E+04  mag=     3.1708
  16 F= -.11913809E+04 E0= -.11913739E+04  d E =-.119138E+04  mag=     3.1396
  17 F= -.11913849E+04 E0= -.11913779E+04  d E =-.119138E+04  mag=     3.1974
  18 F= -.11913843E+04 E0= -.11913771E+04  d E =-.119138E+04  mag=     3.3879
  19 F= -.11913920E+04 E0= -.11913849E+04  d E =-.119139E+04  mag=     3.2952
   1 F= -.11923086E+04 E0= -.11923010E+04  d E =-.151640E-01  mag=     1.2376
   1 F= -.11921231E+04 E0= -.11921182E+04  d E =-.982825E-02  mag=     0.7741
   1 F= -.11923187E+04 E0= -.11923112E+04  d E =-.149724E-01  mag=     1.2243
   1 F= -.11923172E+04 E0= -.11923099E+04  d E =-.145948E-01  mag=     1.2273
   1 F= -.11923688E+04 E0= -.11923612E+04  d E =-.119237E+04  mag=     1.2531
   2 F= -.11922064E+04 E0= -.11921985E+04  d E =-.119221E+04  mag=     1.2224
   3 F= -.11923482E+04 E0= -.11923406E+04  d E =-.119235E+04  mag=     1.2386
   4 F= -.11921221E+04 E0= -.11921141E+04  d E =-.119212E+04  mag=     1.1880
   5 F= -.11923193E+04 E0= -.11923118E+04  d E =-.119232E+04  mag=     1.2510
   6 F= -.11921902E+04 E0= -.11921823E+04  d E =-.119219E+04  mag=     1.1531
   7 F= -.11922678E+04 E0= -.11922601E+04  d E =-.119227E+04  mag=     1.2173
   8 F= -.11920239E+04 E0= -.11920157E+04  d E =-.119202E+04  mag=     1.0477
   9 F= -.11921985E+04 E0= -.11921906E+04  d E =-.119220E+04  mag=     1.1870
  10 F= -.11922491E+04 E0= -.11922418E+04  d E =-.119225E+04  mag=     1.2093
  11 F= -.11922212E+04 E0= -.11922130E+04  d E =-.119222E+04  mag=     1.1105
  12 F= -.11920566E+04 E0= -.11920487E+04  d E =-.119206E+04  mag=     1.2963
   1 F= -.11921546E+04 E0= -.11921463E+04  d E =-.165219E-01  mag=     1.0867
   1 F= -.11923751E+04 E0= -.11923681E+04  d E =-.141669E-01  mag=     1.2763

       N       E                     dE             d eps       ncg     rms          rms(c)
DAV:   1    -0.119237860031E+04   -0.11924E+04   -0.14229E-02   928   0.294E-01    0.177E+00
DAV:   2    -0.119237683841E+04    0.17619E-02   -0.22230E-03   736   0.173E-01    0.165E+00
DAV:   3    -0.119237513549E+04    0.17029E-02   -0.24785E-03   704   0.107E-01
   1 F= -.11923751E+04 E0= -.11923681E+04  d E =-.141669E-01  mag=     1.2763

  free  energy   TOTEN  =     -1192.37513549 eV
  energy  without entropy=    -1192.36096855  energy(sigma->0) =    -1192.36805202
```

It has 2 holes more than the nominal charges would give. It started from the atoms of charge 0, with that cation's neighbours drawn in. In 38 steps F fell by 5.74 eV, E0 ended at −1192.3681 eV, and the largest force ended at 0.272 eV/Å. The relaxation hadn't ended, with about 0.07 eV still to gain, so the energy is an upper bound. The cell's moment is 1.47 μB, against 0.00 without the defect. The last 15 of those steps, a run of their own, and the second sampling of k took 329 min of wall time on 16 CPU cores.

Its atoms are Cl 1 to 48, Co 49 to 56, Rb 57 to 65, Cs 66 to 73 and Tl 74 to 80. These are the relaxed atoms nearest to the defect, and any others that moved far, with the moments that VASP found in their spheres.

| Atom | From the defect (Å) | Offset x, y, z (Å) | Moved (Å) | Moment (μB) |
|---|---|---|---|---|
| Rb61 (the defect's) | 0.00 | 0.00 0.00 0.00 | 0.33 | 0.00 |
| Cl37 | 3.24 | 3.09 0.86 0.46 | 0.07 | −0.04 |
| Cl28 | 3.40 | 0.87 −0.60 −3.23 | 0.15 | 0.18 |
| Cl24 | 3.41 | −0.82 −3.21 −0.78 | 0.01 | 0.00 |
| Cl26 | 3.46 | −2.28 1.40 −2.19 | 0.05 | 0.07 |
| Cl5 | 3.48 | −0.82 3.13 1.28 | 0.02 | 0.00 |
| Cl32 | 3.51 | 1.07 2.85 −1.74 | 0.06 | 0.10 |
| Cl10 | 3.56 | −1.72 0.25 3.11 | 0.09 | 0.00 |
| Cl38 | 3.59 | 1.47 −1.69 2.80 | 0.11 | −0.05 |
| Co56 | 3.90 | 2.93 0.01 2.56 | 0.05 | −2.69 |
| Cl35 | 3.97 | 2.78 −2.65 −0.98 | 0.07 | −0.05 |
| Co54 | 4.16 | −1.00 3.23 −2.43 | 0.05 | 2.75 |
| Cl39 | 4.48 | 1.90 1.84 3.62 | 0.07 | −0.03 |
| Cl6 | 4.49 | −4.25 −1.38 −0.44 | 0.08 | −0.07 |

VASP's levels round the last filled one were these, in eV.

```
 spin component 1
 k-point     1 :       0.2300   -0.2300    0.2500
  band No.  band energies     occupation
    312      -0.5064      1.00000
    313      -0.4269      1.00000
    314      -0.3983      1.00000
    315      -0.3753      1.00000
    316      -0.3202      0.98297
    317      -0.2998      0.75112
    318       1.8555      0.00000
    319       1.9152      0.00000
    320       2.0020      0.00000
    321       2.0827      0.00000
    322       2.8705      0.00000
    323       2.9364      0.00000
 spin component 2
 k-point     1 :       0.2300   -0.2300    0.2500
  band No.  band energies     occupation
    310      -0.6816      1.00000
    311      -0.6606      1.00000
    312      -0.6360      1.00000
    313      -0.5494      1.00000
    314      -0.3789      1.00000
    315      -0.3040      0.83384
    316      -0.2878      0.43207
    317       0.1603      0.00000
    318       0.5701      0.00000
    319       0.5825      0.00000
    320       1.7871      0.00000
    321       1.8770      0.00000
```

The mean potential at the atoms differs from the perfect cell's so that +0.180 eV is added to each, and the perfect cell's highest filled level, −0.230 eV, is taken away. The shares are from VASP's projections on the atoms.

| Spin | Band | Level (eV) | Filling | Atoms spanned | Largest shares |
|---|---|---|---|---|---|
| up | 317 | 0.11 | 0.75 | 4.8 | Co51 31%, Co52 31%, Cl20 6% |
| up | 318 | 2.27 | 0.00 | 14.2 | Tl76 14%, Tl80 13%, Tl75 13% |
| down | 315 | 0.11 | 0.83 | 2.7 | Co54 59%, Cl32 10%, Cl26 6% |
| down | 316 | 0.12 | 0.43 | 5.6 | Co49 29%, Co50 27%, Co54 9% |
| down | 317 | 0.57 | 0.00 | 1.5 | Co53 80%, Cl47 6%, Cl42 5% |
| down | 318 | 0.98 | 0.00 | 1.7 | Co53 75%, Cl47 7%, Cl31 6% |
| down | 319 | 0.99 | 0.00 | 1.8 | Co53 75%, Cl42 8%, Cl28 7% |

Some of these orbitals are only partly filled, so a further distortion or another spin state could lower the energy.

VASP's potentials at the atoms were these, in eV.

```
       1 -97.2012       2 -97.2998       3 -97.6145       4 -97.4328       5 -97.5702
       6 -97.3308       7 -97.5654       8 -97.1432       9 -97.5834      10 -97.4813
      11 -97.1321      12 -97.4116      13 -97.3914      14 -97.1944      15 -97.5625
      16 -97.2067      17 -97.5894      18 -97.2448      19 -97.6173      20 -96.9832
      21 -97.5653      22 -97.2704      23 -97.0753      24 -97.2860      25 -97.2223
      26 -97.3071      27 -97.6051      28 -98.0785      29 -97.4858      30 -97.2308
      31 -98.0294      32 -97.0637      33 -97.5538      34 -97.3703      35 -97.0684
      36 -97.3901      37 -97.1975      38 -97.0724      39 -97.7133      40 -97.1108
      41 -97.5165      42 -98.1318      43 -97.5410      44 -96.8787      45 -97.4843
      46 -97.3179      47 -98.1330      48 -97.3109      49 -93.2224      50 -93.1427
      51 -93.1357      52 -93.0440      53 -95.2410      54 -93.2394      55 -92.7693
      56 -92.7546      57 -15.4702      58 -15.4793      59 -15.5716      60 -15.4245
      61 -15.8375      62 -15.4100      63 -15.5482      64 -15.4980      65 -15.5059
      66 -54.4570      67 -54.5675      68 -54.6248      69 -54.3958      70 -54.3348
      71 -54.6151      72 -54.6810      73 -54.5286      74 -93.6032      75 -94.6757
      76 -94.5962      77 -93.6443      78 -93.6659      79 -94.5420      80 -94.5737
```

The point-charge model gives +0.809 eV for the images. Beyond 6.31 Å the 46 far atoms' potentials differ from the model's by +0.257 V, with a scatter of 0.158 V. So E_corr = 0.809 − (+2)(0.257) = +0.295 eV.

E_defect − E_perfect = −1192.3681 − (−1229.9549) = 37.587 eV.

With the second sampling of k the same atoms gave this.

```
   1 F= -.11923634E+04 E0= -.11923563E+04  d E =-.143232E-01  mag=     1.0000
```

There the difference is −1192.3563 − (−1229.9487) = 37.592 eV. The error bar is √(0.006² + 0.315² + 0.070²), which is rounded to 0.32 eV.

Against the pure elements, with E_F = 0, E_f = 37.587 + (0.295) − (−13.635) + (−52.817) + (+2)(−0.224) = −1.75 ± 0.32 eV. It becomes −1.75 − (−3.79) + (−1.56) = 0.49 eV when fixed by the rival phases.

##### Charge +1

VASP printed this energy after each step of the relaxation, in eV, and then these last iterations.

```
   1 F= -.11863227E+04 E0= -.11863163E+04  d E =-.129120E-01  mag=    -0.5640
   1 F= -.11882532E+04 E0= -.11882458E+04  d E =-.118825E+04  mag=    -0.4602
   2 F= -.11889058E+04 E0= -.11888981E+04  d E =-.118891E+04  mag=    -0.1711
   3 F= -.11890619E+04 E0= -.11890533E+04  d E =-.118906E+04  mag=     0.0768
   4 F= -.11887620E+04 E0= -.11887542E+04  d E =-.118876E+04  mag=     0.3664
   5 F= -.11885600E+04 E0= -.11885576E+04  d E =-.118856E+04  mag=     0.9233
   6 F= -.11893087E+04 E0= -.11893032E+04  d E =-.118931E+04  mag=     0.6691
   7 F= -.11893106E+04 E0= -.11893061E+04  d E =-.118931E+04  mag=     0.6871
   8 F= -.11895315E+04 E0= -.11895286E+04  d E =-.118953E+04  mag=     0.8360
   9 F= -.11895299E+04 E0= -.11895270E+04  d E =-.118953E+04  mag=     0.8197
  10 F= -.11893953E+04 E0= -.11893932E+04  d E =-.118940E+04  mag=     0.8565
  11 F= -.11896461E+04 E0= -.11896435E+04  d E =-.118965E+04  mag=     0.8481
  12 F= -.11896811E+04 E0= -.11896799E+04  d E =-.118968E+04  mag=     0.9337
  13 F= -.11897472E+04 E0= -.11897472E+04  d E =-.118975E+04  mag=     1.0000
  14 F= -.11899302E+04 E0= -.11899302E+04  d E =-.118993E+04  mag=     1.0000
  15 F= -.11899393E+04 E0= -.11899393E+04  d E =-.118994E+04  mag=     1.0000
  16 F= -.11900728E+04 E0= -.11900728E+04  d E =-.119007E+04  mag=     1.0000
  17 F= -.11901545E+04 E0= -.11901545E+04  d E =-.119015E+04  mag=     1.0000
  18 F= -.11901965E+04 E0= -.11901965E+04  d E =-.119020E+04  mag=     1.0000
  19 F= -.11903503E+04 E0= -.11903503E+04  d E =-.119035E+04  mag=     1.0000
  20 F= -.11905100E+04 E0= -.11905100E+04  d E =-.119051E+04  mag=     1.0000
  21 F= -.11908300E+04 E0= -.11908300E+04  d E =-.119083E+04  mag=     1.0000
  22 F= -.11908294E+04 E0= -.11908294E+04  d E =-.119083E+04  mag=     1.0000
  23 F= -.11909578E+04 E0= -.11909578E+04  d E =-.119096E+04  mag=     1.0000
  24 F= -.11909262E+04 E0= -.11909262E+04  d E =-.119093E+04  mag=     1.0000
  25 F= -.11910329E+04 E0= -.11910329E+04  d E =-.119103E+04  mag=     1.0000
  26 F= -.11910815E+04 E0= -.11910815E+04  d E =-.119108E+04  mag=     1.0000
  27 F= -.11910891E+04 E0= -.11910891E+04  d E =-.119109E+04  mag=     1.0000
  28 F= -.11911190E+04 E0= -.11911190E+04  d E =-.119112E+04  mag=     1.0000
  29 F= -.11911288E+04 E0= -.11911288E+04  d E =-.119113E+04  mag=     1.0000
  30 F= -.11911606E+04 E0= -.11911606E+04  d E =-.119116E+04  mag=     1.0000
  31 F= -.11910911E+04 E0= -.11910911E+04  d E =-.119109E+04  mag=     1.0000
  32 F= -.11911816E+04 E0= -.11911816E+04  d E =-.119118E+04  mag=     1.0000
  33 F= -.11911868E+04 E0= -.11911868E+04  d E =-.119119E+04  mag=     1.0000
  34 F= -.11911840E+04 E0= -.11911840E+04  d E =-.119118E+04  mag=     1.0000
  35 F= -.11911724E+04 E0= -.11911724E+04  d E =-.119117E+04  mag=     1.0000
  36 F= -.11911837E+04 E0= -.11911837E+04  d E =-.119118E+04  mag=     1.0000
  37 F= -.11910728E+04 E0= -.11910728E+04  d E =-.119107E+04  mag=     1.0000
  38 F= -.11912013E+04 E0= -.11912013E+04  d E =-.119120E+04  mag=     1.0000
  39 F= -.11912083E+04 E0= -.11912083E+04  d E =-.119121E+04  mag=     1.0000
  40 F= -.11912071E+04 E0= -.11912071E+04  d E =-.119121E+04  mag=     1.0000
  41 F= -.11911990E+04 E0= -.11911990E+04  d E =-.119120E+04  mag=     1.0000
  42 F= -.11911970E+04 E0= -.11911970E+04  d E =-.119120E+04  mag=     1.0000
  43 F= -.11912071E+04 E0= -.11912071E+04  d E =-.119121E+04  mag=     1.0000
  44 F= -.11911450E+04 E0= -.11911450E+04  d E =-.119114E+04  mag=     1.0000
  45 F= -.11912197E+04 E0= -.11912197E+04  d E =-.119122E+04  mag=     1.0000
  46 F= -.11912249E+04 E0= -.11912249E+04  d E =-.119122E+04  mag=     1.0000
  47 F= -.11911953E+04 E0= -.11911953E+04  d E =-.119120E+04  mag=     1.0000
  48 F= -.11912250E+04 E0= -.11912250E+04  d E =-.119122E+04  mag=     1.0000
  49 F= -.11912284E+04 E0= -.11912284E+04  d E =-.119123E+04  mag=     1.0000
  50 F= -.11911653E+04 E0= -.11911653E+04  d E =-.119117E+04  mag=     1.0000
  51 F= -.11912249E+04 E0= -.11912249E+04  d E =-.119122E+04  mag=     1.0000
  52 F= -.11912302E+04 E0= -.11912302E+04  d E =-.119123E+04  mag=     1.0000
  53 F= -.11911537E+04 E0= -.11911537E+04  d E =-.119115E+04  mag=     1.0000
   1 F= -.11912309E+04 E0= -.11912309E+04  d E =-.333636E-16  mag=     1.0000

       N       E                     dE             d eps       ncg     rms          rms(c)
DAV:   1    -0.119123085537E+04   -0.11912E+04   -0.26044E-04   736   0.390E-02    0.320E-02
DAV:   2    -0.119123086192E+04   -0.65534E-05   -0.70818E-05   704   0.241E-02    0.236E-02
DAV:   3    -0.119123086449E+04   -0.25691E-05   -0.25455E-05   676   0.123E-02
   1 F= -.11912309E+04 E0= -.11912309E+04  d E =-.333636E-16  mag=     1.0000

  free  energy   TOTEN  =     -1191.23086449 eV
  energy  without entropy=    -1191.23086449  energy(sigma->0) =    -1191.23086449
```

It has 1 hole more than the nominal charges would give. It started from the perfect crystal's positions, with the bonds round one or two ions bent to hold the extra charge, slightly shaken. In 55 steps F fell by 4.91 eV, E0 ended at −1191.2309 eV, and the largest force ended at 0.110 eV/Å. The cell's moment is 1.00 μB, against 0.00 without the defect. The relaxation and the second sampling of k took 393 min of wall time on 16 CPU cores.

Its atoms are Cl 1 to 48, Co 49 to 56, Rb 57 to 65, Cs 66 to 73 and Tl 74 to 80. These are the relaxed atoms nearest to the defect, and any others that moved far, with the moments that VASP found in their spheres.

| Atom | From the defect (Å) | Offset x, y, z (Å) | Moved (Å) | Moment (μB) |
|---|---|---|---|---|
| Rb61 (the defect's) | 0.00 | 0.00 0.00 0.00 | 1.14 | 0.00 |
| Cl5 | 3.14 | 0.06 −0.02 −3.14 | 0.78 | 0.07 |
| Cl21 | 3.17 | −0.29 −1.72 2.65 | 0.34 | 0.00 |
| Cl31 | 3.20 | −3.15 −0.57 0.09 | 0.46 | 0.06 |
| Cl12 | 3.40 | 0.18 1.79 2.88 | 2.46 | 0.00 |
| Cl39 | 3.45 | 2.83 −1.85 −0.64 | 0.48 | −0.04 |
| Cl10 | 3.57 | −0.54 −3.28 −1.29 | 0.66 | 0.21 |
| Cl42 | 3.73 | −2.22 2.96 0.49 | 0.40 | 0.04 |
| Co53 | 4.09 | −3.69 1.36 1.12 | 0.09 | 2.69 |
| Cs69 | 4.12 | 3.07 −0.34 2.72 | 0.16 | 0.00 |
| Rb63 | 4.27 | −1.10 3.14 −2.68 | 0.63 | 0.00 |
| Tl75 | 4.40 | −1.10 0.21 4.26 | 1.01 | 0.00 |
| Rb62 | 4.47 | 3.45 0.50 −2.81 | 0.30 | 0.00 |
| Tl74 | 4.50 | 0.87 −2.66 −3.52 | 0.93 | 0.25 |
| Cl28 | 4.93 | −3.52 0.67 3.38 | 0.43 | 0.03 |
| Co54 | 5.86 | 0.03 −0.17 −5.86 | 0.48 | 2.73 |
| Cl30 | 5.90 | 1.17 −0.26 5.78 | 0.33 | −0.04 |
| Cl27 | 5.95 | −1.50 1.57 −5.54 | 0.47 | 0.04 |
| Cl26 | 6.15 | −1.07 −2.20 −5.64 | 0.52 | 0.12 |
| Cl47 | 6.16 | −5.84 1.85 0.71 | 0.39 | 0.05 |
| Cl35 | 6.25 | −2.03 −1.77 5.64 | 0.44 | −0.04 |
| Cl37 | 6.28 | 3.95 −3.22 −3.66 | 0.47 | 0.02 |
| Cl43 | 6.47 | 1.10 −3.89 5.05 | 0.33 | −0.05 |
| Co55 | 6.64 | 0.14 −2.24 6.25 | 0.38 | −2.68 |

VASP's levels round the last filled one were these, in eV.

```
 spin component 1
 k-point     1 :       0.2300   -0.2300    0.2500
  band No.  band energies     occupation
    312      -0.4799      1.00000
    313      -0.4584      1.00000
    314      -0.3515      1.00000
    315      -0.3427      1.00000
    316      -0.3205      1.00000
    317      -0.2393      1.00000
    318       1.3351      0.00000
    319       1.8543      0.00000
    320       1.9845      0.00000
    321       2.1392      0.00000
    322       2.6315      0.00000
    323       2.7547      0.00000
 spin component 2
 k-point     1 :       0.2300   -0.2300    0.2500
  band No.  band energies     occupation
    311      -0.4333      1.00000
    312      -0.4187      1.00000
    313      -0.4002      1.00000
    314      -0.3491      1.00000
    315      -0.3067      1.00000
    316      -0.2168      1.00000
    317       0.2205      0.00000
    318       1.3455      0.00000
    319       1.8351      0.00000
    320       1.9833      0.00000
    321       2.1373      0.00000
    322       2.6980      0.00000
```

The mean potential at the atoms differs from the perfect cell's so that +0.124 eV is added to each, and the perfect cell's highest filled level, −0.230 eV, is taken away. The shares are from VASP's projections on the atoms.

| Spin | Band | Level (eV) | Filling | Atoms spanned | Largest shares |
|---|---|---|---|---|---|
| up | 317 | 0.12 | 1.00 | 4.6 | Co52 38%, Co51 24%, Cl14 7% |
| up | 318 | 1.69 | 0.00 | 4.3 | Tl75 43%, Cl12 14%, Cl35 10% |
| down | 316 | 0.14 | 1.00 | 4 | Co50 45%, Co49 17%, Cl2 7% |
| down | 317 | 0.57 | 0.00 | 4.9 | Tl74 35%, Cl10 23%, Cl32 11% |
| down | 318 | 1.70 | 0.00 | 4.3 | Tl75 43%, Cl12 13%, Cl35 10% |

VASP's potentials at the atoms were these, in eV.

```
       1 -97.0913       2 -97.0878       3 -97.4924       4 -97.2474       5 -97.3175
       6 -97.0246       7 -97.4120       8 -96.9381       9 -97.4125      10 -97.2859
      11 -97.0107      12 -97.8943      13 -97.2593      14 -96.9870      15 -97.5276
      16 -97.1130      17 -97.4265      18 -96.9104      19 -97.4390      20 -96.8547
      21 -97.3946      22 -97.3315      23 -96.9406      24 -97.3782      25 -97.0479
      26 -97.6198      27 -97.6450      28 -98.1352      29 -97.5610      30 -98.0554
      31 -97.0094      32 -97.4482      33 -97.5379      34 -97.2931      35 -98.3182
      36 -97.3234      37 -98.0696      38 -96.9784      39 -97.1800      40 -97.3952
      41 -97.5250      42 -97.1020      43 -97.9090      44 -97.0386      45 -97.4726
      46 -97.3317      47 -96.8822      48 -97.3637      49 -92.6597      50 -92.6253
      51 -92.6785      52 -92.6372      53 -92.7351      54 -93.1941      55 -93.2662
      56 -92.8168      57 -15.4822      58 -15.4646      59 -15.5253      60 -15.3937
      61 -15.9592      62 -15.5088      63 -15.4842      64 -15.5666      65 -15.4664
      66 -54.3114      67 -54.7089      68 -54.5323      69 -54.6067      70 -54.6017
      71 -54.6407      72 -54.7208      73 -54.4985      74 -94.1812      75 -95.0588
      76 -94.5330      77 -93.5552      78 -93.5675      79 -94.5525      80 -94.6382
```

The point-charge model gives +0.202 eV for the images. Beyond 6.31 Å the 44 far atoms' potentials differ from the model's by +0.115 V, with a scatter of 0.130 V. So E_corr = 0.202 − (+1)(0.115) = +0.087 eV.

E_defect − E_perfect = −1191.2309 − (−1229.9549) = 38.724 eV.

With the second sampling of k the same atoms gave this.

```
   1 F= -.11912169E+04 E0= -.11912169E+04  d E =-.480850E-20  mag=     1.0000
```

There the difference is −1191.2169 − (−1229.9487) = 38.732 eV. The error bar is √(0.008² + 0.130² + 0.007²), which is rounded to 0.13 eV.

Against the pure elements, with E_F = 0, E_f = 38.724 + (0.087) − (−13.635) + (−52.817) + (+1)(−0.224) = −0.60 ± 0.13 eV. It becomes −0.60 − (−3.79) + (−1.56) = 1.64 eV when fixed by the rival phases.

##### Charge 0, from Tl1

VASP printed this energy after each step of the relaxation, in eV, and then these last iterations.

```
   1 F= -.11929439E+04 E0= -.11929439E+04  d E =-.161214E-20  mag=    -0.0037
   1 F= -.11929796E+04 E0= -.11929796E+04  d E =-.119298E+04  mag=    -0.0000
   2 F= -.11929858E+04 E0= -.11929858E+04  d E =-.119299E+04  mag=    -0.0000
   3 F= -.11929860E+04 E0= -.11929860E+04  d E =-.119299E+04  mag=    -0.0000
   4 F= -.11929876E+04 E0= -.11929876E+04  d E =-.119299E+04  mag=    -0.0000
   1 F= -.11929881E+04 E0= -.11929881E+04  d E =-.139071E-24  mag=    -0.0000

       N       E                     dE             d eps       ncg     rms          rms(c)
...
DAV:   3    -0.119300081358E+04    0.51182E-01   -0.91448E-02  1590   0.500E-01    0.866E-01
DAV:   4    -0.119298806205E+04    0.12752E-01   -0.11305E-01  1365   0.534E-01    0.273E-01
DAV:   5    -0.119298940040E+04   -0.13383E-02   -0.18282E-02  1395   0.252E-01    0.476E-01
DAV:   6    -0.119298903581E+04    0.36459E-03   -0.21196E-03  1515   0.113E-01    0.237E-01
DAV:   7    -0.119298815603E+04    0.87978E-03   -0.20562E-03  1620   0.126E-01    0.854E-02
DAV:   8    -0.119298811422E+04    0.41814E-04   -0.86573E-04  1320   0.646E-02
   1 F= -.11929881E+04 E0= -.11929881E+04  d E =-.139071E-24  mag=    -0.0000

  free  energy   TOTEN  =     -1192.98811422 eV
  energy  without entropy=    -1192.98811422  energy(sigma->0) =    -1192.98811422
```

At this charge every ion could keep its nominal one. It started from PET-OMat's structure, slightly shaken. In 6 steps F fell by 0.04 eV, E0 ended at −1192.9881 eV, and the largest force ended at 0.022 eV/Å. The cell's moment is 0.00 μB, against 0.00 without the defect. The relaxation and the second sampling of k took 11 min of wall time on 60 CPU cores.

Its atoms are Cl 1 to 48, Co 49 to 56, Rb 57 to 65, Cs 66 to 73 and Tl 74 to 80. These are the relaxed atoms nearest to the defect, and any others that moved far, with the moments that VASP found in their spheres.

| Atom | From the defect (Å) | Offset x, y, z (Å) | Moved (Å) | Moment (μB) |
|---|---|---|---|---|
| Rb61 (the defect's) | 0.00 | 0.00 0.00 0.00 | 0.25 | 0.00 |
| Cl37 | 3.24 | 3.10 0.77 0.50 | 0.07 | −0.04 |
| Cl28 | 3.30 | 0.87 −0.77 −3.09 | 0.02 | 0.04 |
| Cl24 | 3.44 | −0.84 −3.26 −0.69 | 0.03 | 0.00 |
| Cl26 | 3.44 | −2.31 1.40 −2.13 | 0.01 | 0.04 |
| Cl32 | 3.47 | 1.10 2.84 −1.66 | 0.10 | 0.05 |
| Cl5 | 3.48 | −0.83 3.11 1.33 | 0.03 | 0.00 |
| Cl10 | 3.50 | −1.64 0.14 3.09 | 0.06 | 0.00 |
| Cl38 | 3.72 | 1.54 −1.79 2.87 | 0.05 | −0.04 |
| Co56 | 3.93 | 2.93 −0.02 2.63 | 0.05 | −2.68 |
| Cl35 | 4.07 | 2.82 −2.79 −0.93 | 0.04 | −0.05 |
| Co54 | 4.11 | −0.99 3.22 −2.37 | 0.01 | 2.68 |
| Cl39 | 4.45 | 1.82 1.75 3.66 | 0.03 | −0.04 |
| Cs66 | 4.47 | −4.06 1.68 0.85 | 0.05 | 0.00 |

VASP's levels round the last filled one were these, in eV.

```
 spin component 1
 k-point     1 :       0.2300   -0.2300    0.2500
  band No.  band energies     occupation
    312      -0.4487      1.00000
    313      -0.4269      1.00000
    314      -0.4087      1.00000
    315      -0.3942      1.00000
    316      -0.3502      1.00000
    317      -0.3141      1.00000
    318       1.7883      0.00000
    319       1.8569      0.00000
    320       1.9803      0.00000
    321       1.9926      0.00000
    322       3.1371      0.00000
    323       3.1564      0.00000
 spin component 2
 k-point     1 :       0.2300   -0.2300    0.2500
  band No.  band energies     occupation
    312      -0.4414      1.00000
    313      -0.4199      1.00000
    314      -0.3795      1.00000
    315      -0.3501      1.00000
    316      -0.3309      1.00000
    317      -0.2597      1.00000
    318       1.7891      0.00000
    319       1.8565      0.00000
    320       1.9807      0.00000
    321       1.9946      0.00000
    322       3.1420      0.00000
    323       3.1666      0.00000
```

The mean potential at the atoms differs from the perfect cell's so that +0.087 eV is added to each, and the perfect cell's highest filled level, −0.230 eV, is taken away. The shares are from VASP's projections on the atoms.

| Spin | Band | Level (eV) | Filling | Atoms spanned | Largest shares |
|---|---|---|---|---|---|
| up | 317 | 0.00 | 1.00 | 4.5 | Co56 39%, Co55 24%, Cl38 7% |
| up | 318 | 2.11 | 0.00 | 10.6 | Tl76 25%, Tl80 8%, Cl17 7% |
| down | 317 | 0.06 | 1.00 | 4.1 | Co54 42%, Co53 22%, Cl32 8% |
| down | 318 | 2.11 | 0.00 | 10.7 | Tl76 25%, Tl80 8%, Cl17 7% |

E_defect − E_perfect = −1192.9881 − (−1229.9549) = 36.967 eV.

With the second sampling of k the same atoms gave this.

```
   1 F= -.11929749E+04 E0= -.11929749E+04  d E =-.290214E-19  mag=    -0.0000
```

There the difference is −1192.9749 − (−1229.9487) = 36.974 eV. The error bar is √(0.007² + 0.003²), which is rounded to 0.01 eV.

Against the pure elements, with E_F = 0, E_f = 36.967 − (−13.635) + (−52.817) = −2.22 ± 0.01 eV. It becomes −2.22 − (−3.79) + (−1.56) = 0.02 eV when fixed by the rival phases.

##### Charge 0, another start

VASP printed this energy after each step of the relaxation, in eV, and then these last iterations.

```
   1 F= -.11869945E+04 E0= -.11869888E+04  d E =-.113359E-01  mag=     0.8622
   1 F= -.11887224E+04 E0= -.11887164E+04  d E =-.118872E+04  mag=     1.7054
   2 F= -.11893031E+04 E0= -.11892956E+04  d E =-.118930E+04  mag=     1.2339
   3 F= -.11892849E+04 E0= -.11892797E+04  d E =-.118928E+04  mag=     1.7728
   4 F= -.11896577E+04 E0= -.11896522E+04  d E =-.118966E+04  mag=     1.7527
   5 F= -.11894594E+04 E0= -.11894535E+04  d E =-.118946E+04  mag=     1.5010
   6 F= -.11897959E+04 E0= -.11897906E+04  d E =-.118980E+04  mag=     1.7164
   7 F= -.11898791E+04 E0= -.11898752E+04  d E =-.118988E+04  mag=     1.9762
   8 F= -.11899300E+04 E0= -.11899277E+04  d E =-.118993E+04  mag=     2.0000
   9 F= -.11900184E+04 E0= -.11900184E+04  d E =-.119002E+04  mag=     2.0000
  10 F= -.11902098E+04 E0= -.11902098E+04  d E =-.119021E+04  mag=     1.9998
  11 F= -.11903231E+04 E0= -.11903231E+04  d E =-.119032E+04  mag=     2.0000
  12 F= -.11903816E+04 E0= -.11903816E+04  d E =-.119038E+04  mag=     2.0000
  13 F= -.11904201E+04 E0= -.11904201E+04  d E =-.119042E+04  mag=     2.0000
  14 F= -.11904593E+04 E0= -.11904593E+04  d E =-.119046E+04  mag=     2.0000
  15 F= -.11904451E+04 E0= -.11904451E+04  d E =-.119045E+04  mag=     2.0000
  16 F= -.11904851E+04 E0= -.11904851E+04  d E =-.119049E+04  mag=     2.0000
  17 F= -.11904731E+04 E0= -.11904731E+04  d E =-.119047E+04  mag=     2.0000
  18 F= -.11904735E+04 E0= -.11904735E+04  d E =-.119047E+04  mag=     2.0000
  19 F= -.11904748E+04 E0= -.11904748E+04  d E =-.119047E+04  mag=     2.0000
  20 F= -.11904785E+04 E0= -.11904785E+04  d E =-.119048E+04  mag=     2.0000
  21 F= -.11905070E+04 E0= -.11905070E+04  d E =-.119051E+04  mag=     2.0000
  22 F= -.11905083E+04 E0= -.11905083E+04  d E =-.119051E+04  mag=     2.0000
  23 F= -.11905056E+04 E0= -.11905056E+04  d E =-.119051E+04  mag=     2.0000
  24 F= -.11905071E+04 E0= -.11905071E+04  d E =-.119051E+04  mag=     2.0000
  25 F= -.11905026E+04 E0= -.11905026E+04  d E =-.119050E+04  mag=     2.0000
  26 F= -.11904905E+04 E0= -.11904905E+04  d E =-.119049E+04  mag=     2.0000
  27 F= -.11904531E+04 E0= -.11904531E+04  d E =-.119045E+04  mag=     2.0000
  28 F= -.11905078E+04 E0= -.11905078E+04  d E =-.119051E+04  mag=     2.0000
   1 F= -.11905093E+04 E0= -.11905093E+04  d E =-.685474E-25  mag=     2.0000

       N       E                     dE             d eps       ncg     rms          rms(c)
DAV:   1    -0.119050932554E+04   -0.11905E+04   -0.42606E-04   735   0.877E-02    0.572E-02
DAV:   2    -0.119050934008E+04   -0.14544E-04   -0.16591E-04   720   0.318E-02    0.388E-02
DAV:   3    -0.119050934441E+04   -0.43231E-05   -0.41389E-05   705   0.141E-02
   1 F= -.11905093E+04 E0= -.11905093E+04  d E =-.685474E-25  mag=     2.0000

  free  energy   TOTEN  =     -1190.50934441 eV
  energy  without entropy=    -1190.50934441  energy(sigma->0) =    -1190.50934441
```

At this charge every ion could keep its nominal one. It started from PET-MAD's structure, slightly shaken. In 30 steps F fell by 3.51 eV, E0 ended at −1190.5093 eV, and the largest force ended at 0.079 eV/Å. The cell's moment is 2.00 μB, against 0.00 without the defect. The relaxation and the second sampling of k took 222 min of wall time on 60 CPU cores.

Its atoms are Cl 1 to 48, Co 49 to 56, Rb 57 to 65, Cs 66 to 73 and Tl 74 to 80. These are the relaxed atoms nearest to the defect, and any others that moved far, with the moments that VASP found in their spheres.

| Atom | From the defect (Å) | Offset x, y, z (Å) | Moved (Å) | Moment (μB) |
|---|---|---|---|---|
| Rb61 (the defect's) | 0.00 | 0.00 0.00 0.00 | 0.37 | 0.00 |
| Cl21 | 3.14 | −0.40 −0.99 2.95 | 0.36 | 0.06 |
| Cl5 | 3.18 | 0.00 0.74 −3.09 | 0.91 | 0.04 |
| Cl39 | 3.21 | 3.14 −0.68 −0.03 | 0.73 | −0.04 |
| Cl31 | 3.22 | −3.15 0.54 0.33 | 0.19 | 0.05 |
| Cl10 | 3.28 | −0.46 −2.68 −1.83 | 1.54 | 0.18 |
| Cl12 | 3.30 | 0.10 2.50 2.16 | 1.40 | 0.18 |
| Cs69 | 4.30 | 2.86 0.70 3.13 | 0.03 | 0.00 |
| Rb62 | 4.35 | 3.21 1.31 −2.63 | 0.39 | 0.00 |
| Cs66 | 4.42 | −3.31 −0.90 −2.79 | 0.14 | 0.00 |
| Tl75 | 4.54 | −1.22 1.38 4.15 | 0.78 | 0.30 |
| Tl74 | 4.60 | 0.87 −2.02 −4.04 | 0.54 | 0.29 |
| Rb63 | 4.66 | −1.26 3.92 −2.19 | 0.31 | 0.00 |
| Co56 | 4.67 | 3.69 −2.71 −0.91 | 0.22 | −2.67 |
| Cl38 | 5.02 | 2.35 −4.42 −0.32 | 0.39 | −0.04 |
| Cl42 | 5.10 | −2.79 4.19 0.81 | 0.31 | 0.05 |
| Cl37 | 5.26 | 3.61 −2.14 −3.17 | 0.31 | 0.07 |
| Co54 | 5.72 | −0.13 0.88 −5.65 | 0.47 | 2.71 |
| Cl26 | 5.93 | −1.36 −1.13 −5.67 | 0.36 | 0.10 |
| Cl32 | 5.94 | 2.04 0.05 −5.58 | 0.50 | 0.14 |
| Cl27 | 6.03 | −1.72 2.57 −5.17 | 0.39 | 0.03 |
| Cl35 | 6.33 | −2.35 −0.63 5.84 | 0.31 | 0.03 |
| Cl44 | 6.63 | 5.83 −3.15 −0.35 | 0.35 | −0.05 |

VASP's levels round the last filled one were these, in eV.

```
 spin component 1
 k-point     1 :       0.2300   -0.2300    0.2500
  band No.  band energies     occupation
    313      -0.4320      1.00000
    314      -0.4171      1.00000
    315      -0.3458      1.00000
    316      -0.3385      1.00000
    317       0.0416      1.00000
    318       0.0719      1.00000
    319       1.8365      0.00000
    320       1.8920      0.00000
    321       2.0033      0.00000
    322       2.9323      0.00000
    323       2.9690      0.00000
    324       3.1051      0.00000
 spin component 2
 k-point     1 :       0.2300   -0.2300    0.2500
  band No.  band energies     occupation
    311      -0.5353      1.00000
    312      -0.4201      1.00000
    313      -0.4071      1.00000
    314      -0.3950      1.00000
    315      -0.3529      1.00000
    316      -0.3196      1.00000
    317       0.5764      0.00000
    318       0.6262      0.00000
    319       1.8341      0.00000
    320       1.8916      0.00000
    321       2.0010      0.00000
    322       2.8002      0.00000
```

The mean potential at the atoms differs from the perfect cell's so that +0.099 eV is added to each, and the perfect cell's highest filled level, −0.230 eV, is taken away. The shares are from VASP's projections on the atoms.

| Spin | Band | Level (eV) | Filling | Atoms spanned | Largest shares |
|---|---|---|---|---|---|
| up | 317 | 0.37 | 1.00 | 9.3 | Tl75 24%, Tl74 11%, Cl12 11% |
| up | 318 | 0.40 | 1.00 | 9.8 | Tl74 23%, Tl75 11%, Cl10 11% |
| up | 319 | 2.16 | 0.00 | 11.4 | Tl79 20%, Tl76 15%, Tl80 9% |
| down | 316 | 0.01 | 1.00 | 4.6 | Co49 38%, Co50 23%, Cl18 8% |
| down | 317 | 0.90 | 0.00 | 6.6 | Tl74 31%, Cl10 16%, Cl32 9% |
| down | 318 | 0.95 | 0.00 | 6.1 | Tl75 33%, Cl12 16%, Cl35 8% |

E_defect − E_perfect = −1190.5093 − (−1229.9549) = 39.446 eV.

With the second sampling of k the same atoms gave this.

```
   1 F= -.11904973E+04 E0= -.11904973E+04  d E =-.374587E-16  mag=     2.0000
```

There the difference is −1190.4973 − (−1229.9487) = 39.451 eV. The error bar is √(0.006² + 0.006²), which is rounded to 0.01 eV.

Against the pure elements, with E_F = 0, E_f = 39.446 − (−13.635) + (−52.817) = 0.26 ± 0.01 eV. It becomes 0.26 − (−3.79) + (−1.56) = 2.50 eV when fixed by the rival phases. The first start shown for this charge has a formation energy lower by 2.479 eV, and that one counts.

##### Charge −1

VASP printed this energy after each step of the relaxation, in eV, and then these last iterations.

```
   1 F= -.11880500E+04 E0= -.11880448E+04  d E =-.102949E-01  mag=    -0.9980
   1 F= -.11893001E+04 E0= -.11892966E+04  d E =-.693331E-02  mag=    -0.5613
   1 F= -.11897585E+04 E0= -.11897533E+04  d E =-.102502E-01  mag=    -0.0863
   1 F= -.11898122E+04 E0= -.11898066E+04  d E =-.112326E-01  mag=    -0.0684
   1 F= -.11899781E+04 E0= -.11899725E+04  d E =-.111427E-01  mag=    -0.0938
   1 F= -.11900390E+04 E0= -.11900334E+04  d E =-.111254E-01  mag=    -0.1005
   1 F= -.11900909E+04 E0= -.11900856E+04  d E =-.105782E-01  mag=    -0.2266
   1 F= -.11900910E+04 E0= -.11900856E+04  d E =-.108364E-01  mag=    -0.2253
   1 F= -.11901280E+04 E0= -.11901256E+04  d E =-.119013E+04  mag=     0.9544
   2 F= -.11901788E+04 E0= -.11901775E+04  d E =-.119018E+04  mag=     0.9998
   3 F= -.11902536E+04 E0= -.11902536E+04  d E =-.119025E+04  mag=     0.9990
   4 F= -.11902960E+04 E0= -.11902960E+04  d E =-.119030E+04  mag=     1.0002
   5 F= -.11903756E+04 E0= -.11903756E+04  d E =-.119038E+04  mag=     0.9996
   6 F= -.11904142E+04 E0= -.11904142E+04  d E =-.119041E+04  mag=     1.0001
   7 F= -.11904490E+04 E0= -.11904490E+04  d E =-.119045E+04  mag=     0.9994
   8 F= -.11904725E+04 E0= -.11904725E+04  d E =-.119047E+04  mag=     0.9998
   9 F= -.11904856E+04 E0= -.11904856E+04  d E =-.119049E+04  mag=     1.0005
  10 F= -.11904937E+04 E0= -.11904937E+04  d E =-.119049E+04  mag=     1.0000
  11 F= -.11904987E+04 E0= -.11904987E+04  d E =-.119050E+04  mag=     1.0000
   1 F= -.11905008E+04 E0= -.11905008E+04  d E =-.648719E-22  mag=     1.0000

       N       E                     dE             d eps       ncg     rms          rms(c)
...
DAV:   8    -0.119050226171E+04    0.17103E-02   -0.89256E-03  1620   0.221E-01    0.358E-01
DAV:   9    -0.119050188917E+04    0.37254E-03   -0.38263E-03  1650   0.137E-01    0.238E-01
DAV:  10    -0.119050171180E+04    0.17737E-03   -0.27457E-04   900   0.629E-02    0.182E-01
DAV:  11    -0.119050110062E+04    0.61118E-03   -0.93669E-04  1230   0.108E-01    0.641E-02
DAV:  12    -0.119050085019E+04    0.25043E-03   -0.12452E-03  1425   0.973E-02    0.939E-02
DAV:  13    -0.119050082157E+04    0.28620E-04   -0.59427E-04  1095   0.492E-02
   1 F= -.11905008E+04 E0= -.11905008E+04  d E =-.648719E-22  mag=     1.0000

  free  energy   TOTEN  =     -1190.50082157 eV
  energy  without entropy=    -1190.50082157  energy(sigma->0) =    -1190.50082157
```

It has 1 electron more than the nominal charges would give. It started from the perfect crystal's positions, with the bonds round one or two ions bent to hold the extra charge, slightly shaken. In 20 steps F fell by 2.45 eV, E0 ended at −1190.5008 eV, and the largest force ended at 0.028 eV/Å. The cell's moment is 1.00 μB, against 0.00 without the defect. The last 13 of those steps, a run of their own, and the second sampling of k took 13 min of wall time on 60 CPU cores.

Its atoms are Cl 1 to 48, Co 49 to 56, Rb 57 to 65, Cs 66 to 73 and Tl 74 to 80. These are the relaxed atoms nearest to the defect, and any others that moved far, with the moments that VASP found in their spheres.

| Atom | From the defect (Å) | Offset x, y, z (Å) | Moved (Å) | Moment (μB) |
|---|---|---|---|---|
| Rb61 (the defect's) | 0.00 | 0.00 0.00 0.00 | 0.51 | 0.00 |
| Cl12 | 3.15 | 0.68 2.91 0.99 | 0.35 | 0.00 |
| Cl21 | 3.17 | −0.08 −0.24 3.16 | 0.67 | −0.02 |
| Cl39 | 3.20 | 3.19 −0.13 −0.03 | 0.45 | −0.05 |
| Cl5 | 3.23 | 0.25 1.12 −3.02 | 0.61 | 0.06 |
| Cl10 | 3.23 | −0.23 −2.33 −2.23 | 1.78 | 0.17 |
| Cl31 | 3.25 | −3.05 1.12 0.22 | 0.42 | 0.05 |
| Cs66 | 4.21 | −3.01 −0.31 −2.93 | 0.10 | 0.00 |
| Rb65 | 4.43 | −3.28 −0.93 2.82 | 0.27 | 0.00 |
| Rb64 | 4.45 | 1.08 −3.51 2.52 | 0.36 | 0.00 |
| Cs69 | 4.50 | 3.09 1.33 2.99 | 0.12 | 0.00 |
| Co56 | 4.55 | 3.95 −2.02 −1.02 | 0.17 | −2.68 |
| Cl38 | 4.57 | 2.60 −3.73 −0.44 | 0.41 | −0.04 |
| Tl74 | 4.58 | 1.27 −1.35 −4.19 | 0.58 | 0.30 |
| Tl75 | 4.63 | −0.80 2.72 3.66 | 0.37 | 0.00 |
| Rb63 | 4.65 | −0.79 4.18 −1.87 | 0.34 | 0.00 |
| Co55 | 5.89 | −0.03 −0.27 5.88 | 0.40 | −2.70 |
| Cl43 | 5.98 | 1.47 −2.08 5.41 | 0.30 | −0.02 |
| Co54 | 6.03 | 0.08 1.47 −5.84 | 0.39 | 2.70 |
| Cl35 | 6.13 | −2.22 0.32 5.71 | 0.39 | −0.05 |
| Cl32 | 6.15 | 2.29 0.87 −5.64 | 0.38 | 0.12 |

VASP's levels round the last filled one were these, in eV.

```
 spin component 1
 k-point     1 :       0.2300   -0.2300    0.2500
  band No.  band energies     occupation
    313      -0.4156      1.00000
    314      -0.3955      1.00000
    315      -0.3038      1.00000
    316      -0.2769      1.00000
    317      -0.2111      1.00000
    318       0.2198      1.00000
    319       1.7598      0.00000
    320       1.8848      0.00000
    321       1.9155      0.00000
    322       3.0352      0.00000
    323       3.1072      0.00000
    324       3.1581      0.00000
 spin component 2
 k-point     1 :       0.2300   -0.2300    0.2500
  band No.  band energies     occupation
    312      -0.5156      1.00000
    313      -0.4611      1.00000
    314      -0.4323      1.00000
    315      -0.3890      1.00000
    316      -0.3390      1.00000
    317      -0.2526      1.00000
    318       0.7042      0.00000
    319       1.7608      0.00000
    320       1.8749      0.00000
    321       1.9163      0.00000
    322       2.9324      0.00000
    323       3.0279      0.00000
```

The mean potential at the atoms differs from the perfect cell's so that +0.074 eV is added to each, and the perfect cell's highest filled level, −0.230 eV, is taken away. The shares are from VASP's projections on the atoms.

| Spin | Band | Level (eV) | Filling | Atoms spanned | Largest shares |
|---|---|---|---|---|---|
| up | 318 | 0.52 | 1.00 | 5.7 | Tl74 35%, Cl10 15%, Cl37 10% |
| up | 319 | 2.06 | 0.00 | 8.4 | Tl79 27%, Tl76 15%, Cl36 7% |
| down | 317 | 0.05 | 1.00 | 6.2 | Co53 30%, Cl12 22%, Tl75 10% |
| down | 318 | 1.01 | 0.00 | 4.6 | Tl74 40%, Cl10 19%, Cl37 9% |

VASP's potentials at the atoms were these, in eV.

```
       1 -97.3319       2 -97.2967       3 -97.6746       4 -97.4865       5 -96.8478
       6 -97.2681       7 -97.7122       8 -97.2120       9 -97.6111      10 -97.1774
      11 -97.1213      12 -96.0819      13 -97.4924      14 -97.1111      15 -97.6667
      16 -97.2359      17 -97.6052      18 -97.1520      19 -97.6925      20 -97.0252
      21 -96.6592      22 -97.5405      23 -97.0148      24 -97.4829      25 -97.0302
      26 -97.3789      27 -97.6727      28 -97.5454      29 -97.7182      30 -96.9394
      31 -97.0348      32 -97.4353      33 -97.6191      34 -97.5677      35 -96.6402
      36 -97.5425      37 -97.5662      38 -96.9500      39 -96.9698      40 -96.7881
      41 -97.6130      42 -96.9874      43 -97.5267      44 -96.9512      45 -97.7474
      46 -97.2899      47 -97.0446      48 -97.2578      49 -92.8374      50 -92.9108
      51 -92.8135      52 -92.8548      53 -92.7070      54 -92.9771      55 -92.6610
      56 -92.5947      57 -15.5676      58 -15.5754      59 -15.6345      60 -15.5498
      61 -15.4769      62 -15.5329      63 -15.5258      64 -15.6652      65 -15.4972
      66 -54.5115      67 -54.5931      68 -54.6821      69 -54.3458      70 -54.6494
      71 -54.6774      72 -54.6372      73 -54.6907      74 -93.9502      75 -93.4376
      76 -94.7405      77 -93.8582      78 -93.8031      79 -94.8113      80 -94.6493
```

The point-charge model gives +0.202 eV for the images. Beyond 6.31 Å the 44 far atoms' potentials differ from the model's by +0.074 V, with a scatter of 0.093 V. So E_corr = 0.202 − (−1)(0.074) = +0.276 eV.

E_defect − E_perfect = −1190.5008 − (−1229.9549) = 39.454 eV.

With the second sampling of k the same atoms gave this.

```
   1 F= -.11904897E+04 E0= -.11904897E+04  d E =-.752759E-23  mag=     1.0000
```

There the difference is −1190.4897 − (−1229.9487) = 39.459 eV. The error bar is √(0.005² + 0.093² + 0.001²), which is rounded to 0.09 eV.

Against the pure elements, with E_F = 0, E_f = 39.454 + (0.276) − (−13.635) + (−52.817) + (−1)(−0.224) = 0.77 ± 0.09 eV. It becomes 0.77 − (−3.79) + (−1.56) = 3.01 eV when fixed by the rival phases.

##### Its transition levels

Of these states, that at 0 is lowest for every Fermi level in the gap.

#### The Rb-on-Co antisite, on site Co1

##### Charge +1

VASP printed this energy after each step of the relaxation, in eV, and then these last iterations.

```
   1 F= -.12224626E+04 E0= -.12224561E+04  d E =-.129979E-01  mag=    -2.0493
   1 F= -.12268110E+04 E0= -.12268034E+04  d E =-.122681E+04  mag=    -2.3070
   2 F= -.12284866E+04 E0= -.12284781E+04  d E =-.122849E+04  mag=    -2.5540
   3 F= -.12293780E+04 E0= -.12293705E+04  d E =-.122938E+04  mag=    -2.6599
   4 F= -.12299980E+04 E0= -.12299911E+04  d E =-.123000E+04  mag=    -2.7260
   5 F= -.12300242E+04 E0= -.12300176E+04  d E =-.123002E+04  mag=    -2.7426
   6 F= -.12303146E+04 E0= -.12303085E+04  d E =-.123031E+04  mag=    -2.7885
   7 F= -.12303607E+04 E0= -.12303545E+04  d E =-.123036E+04  mag=    -3.2455
   8 F= -.12305224E+04 E0= -.12305155E+04  d E =-.123052E+04  mag=    -3.4692
   9 F= -.12306141E+04 E0= -.12306070E+04  d E =-.123061E+04  mag=    -3.5593
  10 F= -.12306642E+04 E0= -.12306570E+04  d E =-.123066E+04  mag=    -3.7179
  11 F= -.12306609E+04 E0= -.12306541E+04  d E =-.123066E+04  mag=    -3.6568
  12 F= -.12306338E+04 E0= -.12306279E+04  d E =-.123063E+04  mag=    -4.0216
  13 F= -.12307520E+04 E0= -.12307458E+04  d E =-.123075E+04  mag=    -3.9212
  14 F= -.12307987E+04 E0= -.12307928E+04  d E =-.123080E+04  mag=    -3.9785
  15 F= -.12307755E+04 E0= -.12307698E+04  d E =-.123078E+04  mag=    -4.0656
  16 F= -.12308316E+04 E0= -.12308259E+04  d E =-.123083E+04  mag=    -4.0604
  17 F= -.12308322E+04 E0= -.12308267E+04  d E =-.123083E+04  mag=    -4.1581
  18 F= -.12308439E+04 E0= -.12308384E+04  d E =-.123084E+04  mag=    -4.1921
  19 F= -.12308677E+04 E0= -.12308623E+04  d E =-.123087E+04  mag=    -4.2258
  20 F= -.12308844E+04 E0= -.12308790E+04  d E =-.123088E+04  mag=    -4.2513
  21 F= -.12309003E+04 E0= -.12308950E+04  d E =-.123090E+04  mag=    -4.3122
  22 F= -.12309028E+04 E0= -.12308975E+04  d E =-.123090E+04  mag=    -4.3107
  23 F= -.12309097E+04 E0= -.12309044E+04  d E =-.123091E+04  mag=    -4.3583
  24 F= -.12309469E+04 E0= -.12309418E+04  d E =-.123095E+04  mag=    -4.3946
  25 F= -.12309565E+04 E0= -.12309514E+04  d E =-.123096E+04  mag=    -4.3641
  26 F= -.12309718E+04 E0= -.12309666E+04  d E =-.123097E+04  mag=    -4.3230
  27 F= -.12309562E+04 E0= -.12309512E+04  d E =-.123096E+04  mag=    -4.3923
  28 F= -.12309722E+04 E0= -.12309670E+04  d E =-.123097E+04  mag=    -4.3180
  29 F= -.12308601E+04 E0= -.12308552E+04  d E =-.123086E+04  mag=    -4.3970
   1 F= -.12309880E+04 E0= -.12309828E+04  d E =-.105099E-01  mag=    -4.3366
   1 F= -.12309874E+04 E0= -.12309819E+04  d E =-.109696E-01  mag=    -4.3454
   1 F= -.12309939E+04 E0= -.12309889E+04  d E =-.123099E+04  mag=    -4.3583
   2 F= -.12301983E+04 E0= -.12301928E+04  d E =-.123020E+04  mag=    -4.1811
   3 F= -.12309770E+04 E0= -.12309716E+04  d E =-.123098E+04  mag=    -4.2460
   4 F= -.12307364E+04 E0= -.12307310E+04  d E =-.123074E+04  mag=    -4.2415
   5 F= -.12309549E+04 E0= -.12309495E+04  d E =-.123095E+04  mag=    -4.2550
   6 F= -.12309941E+04 E0= -.12309888E+04  d E =-.123099E+04  mag=    -4.2869
   7 F= -.12309955E+04 E0= -.12309902E+04  d E =-.123100E+04  mag=    -4.2915
   8 F= -.12310043E+04 E0= -.12309989E+04  d E =-.123100E+04  mag=    -4.2699
   9 F= -.12310071E+04 E0= -.12310018E+04  d E =-.123101E+04  mag=    -4.2608
  10 F= -.12309998E+04 E0= -.12309945E+04  d E =-.123100E+04  mag=    -4.2666
  11 F= -.12309994E+04 E0= -.12309941E+04  d E =-.123100E+04  mag=    -4.2791
  12 F= -.12309904E+04 E0= -.12309850E+04  d E =-.123099E+04  mag=    -4.2796
  13 F= -.12309950E+04 E0= -.12309898E+04  d E =-.123100E+04  mag=    -4.3148
  14 F= -.12309723E+04 E0= -.12309670E+04  d E =-.123097E+04  mag=    -4.3231
  15 F= -.12309813E+04 E0= -.12309758E+04  d E =-.123098E+04  mag=    -4.2008
   1 F= -.12310094E+04 E0= -.12310055E+04  d E =-.792643E-02  mag=    -4.2747

       N       E                     dE             d eps       ncg     rms          rms(c)
DAV:   1    -0.123101301965E+04   -0.12310E+04   -0.17776E-02   944   0.305E-01    0.160E+00
DAV:   2    -0.123101129806E+04    0.17216E-02   -0.23280E-03   776   0.159E-01    0.152E+00
DAV:   3    -0.123100943021E+04    0.18679E-02   -0.24023E-03   728   0.940E-02
   1 F= -.12310094E+04 E0= -.12310055E+04  d E =-.792643E-02  mag=    -4.2747

  free  energy   TOTEN  =     -1231.00943021 eV
  energy  without entropy=    -1231.00150378  energy(sigma->0) =    -1231.00546699
```

It started from the perfect crystal's positions, with the bonds round one or two ions bent to hold the extra charge, slightly shaken. In 48 steps F fell by 8.55 eV, E0 ended at −1231.0055 eV, and the largest force ended at 0.113 eV/Å. The cell's moment is −4.61 μB, against 0.00 without the defect. The last 17 of those steps, a run of their own, and the second sampling of k took 256 min of wall time on 16 CPU cores.

Its atoms are Cl 1 to 48, Co 49 to 55, Rb 56 to 64, Cs 65 to 72 and Tl 73 to 80. These are the relaxed atoms nearest to the defect, and any others that moved far, with the moments that VASP found in their spheres.

| Atom | From the defect (Å) | Offset x, y, z (Å) | Moved (Å) | Moment (μB) |
|---|---|---|---|---|
| Rb56 (the defect's) | 0.00 | 0.00 0.00 0.00 | 1.25 | 0.00 |
| Cl23 | 2.96 | −2.49 −0.60 −1.49 | 0.91 | −0.02 |
| Cl4 | 3.03 | 0.45 −2.13 2.11 | 0.55 | −0.07 |
| Cl18 | 3.04 | 2.85 0.99 −0.39 | 1.12 | −0.08 |
| Cl1 | 3.26 | −1.31 2.97 0.30 | 0.04 | 0.05 |
| Cl7 | 3.38 | 1.74 −2.51 −1.45 | 0.41 | 0.00 |
| Cl8 | 3.48 | 0.58 1.66 3.00 | 0.08 | 0.05 |
| Co49 | 3.65 | −1.52 2.23 2.46 | 0.14 | 2.68 |
| Tl78 | 3.83 | 3.20 −0.96 1.87 | 0.55 | −0.04 |
| Cl2 | 3.84 | −2.81 0.39 2.59 | 0.08 | 0.05 |
| Cs67 | 3.96 | −0.95 2.27 −3.11 | 0.31 | 0.00 |
| Cs68 | 4.24 | −2.99 −2.73 1.25 | 0.09 | 0.00 |
| Cl9 | 4.25 | 0.21 −0.88 −4.15 | 0.15 | 0.00 |
| Rb63 | 4.40 | 1.95 3.91 0.51 | 0.19 | 0.00 |
| Cl38 | 5.53 | 3.26 3.48 −2.78 | 0.36 | −0.12 |
| Cl36 | 5.68 | 5.39 −1.34 −1.20 | 0.45 | 0.00 |
| Cl12 | 5.96 | −5.75 −1.24 −0.95 | 0.33 | 0.01 |

VASP's levels round the last filled one were these, in eV.

```
 spin component 1
 k-point     1 :       0.2300   -0.2300    0.2500
  band No.  band energies     occupation
    311      -0.4749      1.00000
    312      -0.4687      1.00000
    313      -0.4368      1.00000
    314      -0.4203      1.00000
    315      -0.3290      1.00000
    316      -0.2718      0.99678
    317      -0.2212      0.19621
    318       0.4970      0.00000
    319       0.9006      0.00000
    320       1.0874      0.00000
    321       1.7737      0.00000
    322       1.9328      0.00000
 spin component 2
 k-point     1 :       0.2300   -0.2300    0.2500
  band No.  band energies     occupation
    316      -0.4874      1.00000
    317      -0.4553      1.00000
    318      -0.4396      1.00000
    319      -0.3982      1.00000
    320      -0.3214      1.00000
    321      -0.2455      0.80701
    322       1.8123      0.00000
    323       1.9495      0.00000
    324       2.0754      0.00000
    325       2.2407      0.00000
    326       2.8890      0.00000
    327       2.9694      0.00000
```

The mean potential at the atoms differs from the perfect cell's so that +0.095 eV is added to each, and the perfect cell's highest filled level, −0.230 eV, is taken away. The shares are from VASP's projections on the atoms.

| Spin | Band | Level (eV) | Filling | Atoms spanned | Largest shares |
|---|---|---|---|---|---|
| up | 316 | 0.05 | 1.00 | 5.9 | Co51 33%, Co54 19%, Co55 12% |
| up | 317 | 0.10 | 0.20 | 8.8 | Co51 22%, Co55 19%, Cl18 11% |
| up | 318 | 0.82 | 0.00 | 2 | Co50 69%, Cl11 14%, Cl6 5% |
| up | 319 | 1.23 | 0.00 | 1.8 | Co50 74%, Cl16 8%, Cl11 7% |
| up | 320 | 1.41 | 0.00 | 1.5 | Co50 81%, Cl11 5%, Cl19 5% |
| down | 321 | 0.08 | 0.81 | 5.9 | Co52 31%, Co53 22%, Cl23 8% |
| down | 322 | 2.14 | 0.00 | 4.8 | Tl76 40%, Cl9 11%, Cl17 11% |

The orbital that holds the hole, or part of it, spans 5.9 atoms and lies near the valence band's edge, so the hole has gone to the band. From this start the defect doesn't localise that carrier, so this isn't counted as a charge state of its own. The carrier is taken as free, which leaves out any weaker binding.

##### Charge 0, started with one Tl oxidised by two

VASP printed this energy after each step of the relaxation, in eV, and then these last iterations.

```
   1 F= -.12302654E+04 E0= -.12302586E+04  d E =-.135755E-01  mag=    -3.1618
   1 F= -.12309949E+04 E0= -.12309875E+04  d E =-.123099E+04  mag=    -3.1315
   2 F= -.12308924E+04 E0= -.12308850E+04  d E =-.123089E+04  mag=    -3.0504
   3 F= -.12310281E+04 E0= -.12310208E+04  d E =-.123103E+04  mag=    -3.0925
   4 F= -.12309884E+04 E0= -.12309814E+04  d E =-.123099E+04  mag=    -3.2106
   5 F= -.12310480E+04 E0= -.12310410E+04  d E =-.123105E+04  mag=    -3.3313
   6 F= -.12310320E+04 E0= -.12310261E+04  d E =-.123103E+04  mag=    -3.5211
   7 F= -.12310685E+04 E0= -.12310632E+04  d E =-.123107E+04  mag=    -3.6398
   8 F= -.12310693E+04 E0= -.12310646E+04  d E =-.123107E+04  mag=    -3.6977
   9 F= -.12310829E+04 E0= -.12310787E+04  d E =-.123108E+04  mag=    -3.7346
  10 F= -.12310824E+04 E0= -.12310790E+04  d E =-.123108E+04  mag=    -3.7651
  11 F= -.12310958E+04 E0= -.12310925E+04  d E =-.123110E+04  mag=    -3.7534
  12 F= -.12310665E+04 E0= -.12310633E+04  d E =-.123107E+04  mag=    -3.7532
  13 F= -.12311031E+04 E0= -.12311000E+04  d E =-.123110E+04  mag=    -3.7513
  14 F= -.12310787E+04 E0= -.12310766E+04  d E =-.123108E+04  mag=    -3.8396
  15 F= -.12311105E+04 E0= -.12311079E+04  d E =-.123111E+04  mag=    -3.8044
  16 F= -.12311062E+04 E0= -.12311045E+04  d E =-.123111E+04  mag=    -3.8842
  17 F= -.12311162E+04 E0= -.12311150E+04  d E =-.123112E+04  mag=    -3.9201
  18 F= -.12311290E+04 E0= -.12311284E+04  d E =-.123113E+04  mag=    -3.9645
  19 F= -.12311308E+04 E0= -.12311306E+04  d E =-.123113E+04  mag=    -3.9864
  20 F= -.12311146E+04 E0= -.12311146E+04  d E =-.123111E+04  mag=    -4.0000
  21 F= -.12311676E+04 E0= -.12311676E+04  d E =-.123117E+04  mag=    -4.0000
  22 F= -.12309303E+04 E0= -.12309303E+04  d E =-.123093E+04  mag=    -4.0000
  23 F= -.12311935E+04 E0= -.12311935E+04  d E =-.123119E+04  mag=    -4.0000
  24 F= -.12311732E+04 E0= -.12311732E+04  d E =-.123117E+04  mag=    -4.0000
  25 F= -.12312002E+04 E0= -.12312002E+04  d E =-.123120E+04  mag=    -4.0000
  26 F= -.12312088E+04 E0= -.12312088E+04  d E =-.123121E+04  mag=    -4.0000
  27 F= -.12311554E+04 E0= -.12311554E+04  d E =-.123116E+04  mag=    -4.0000
  28 F= -.12312183E+04 E0= -.12312183E+04  d E =-.123122E+04  mag=    -4.0000
  29 F= -.12312198E+04 E0= -.12312198E+04  d E =-.123122E+04  mag=    -4.0000
  30 F= -.12312232E+04 E0= -.12312232E+04  d E =-.123122E+04  mag=    -4.0000
  31 F= -.12312258E+04 E0= -.12312258E+04  d E =-.123123E+04  mag=    -4.0000
  32 F= -.12312266E+04 E0= -.12312266E+04  d E =-.123123E+04  mag=    -4.0000
  33 F= -.12312270E+04 E0= -.12312270E+04  d E =-.123123E+04  mag=    -4.0000
  34 F= -.12312252E+04 E0= -.12312252E+04  d E =-.123123E+04  mag=    -4.0000
  35 F= -.12312264E+04 E0= -.12312264E+04  d E =-.123123E+04  mag=    -4.0000
  36 F= -.12312275E+04 E0= -.12312275E+04  d E =-.123123E+04  mag=    -4.0000
  37 F= -.12312311E+04 E0= -.12312311E+04  d E =-.123123E+04  mag=    -4.0000
  38 F= -.12312269E+04 E0= -.12312269E+04  d E =-.123123E+04  mag=    -4.0000
   1 F= -.12312300E+04 E0= -.12312300E+04  d E =-.312931E-22  mag=    -4.0000

       N       E                     dE             d eps       ncg     rms          rms(c)
DAV:   1    -0.123122994988E+04   -0.12312E+04   -0.54089E-04   708   0.799E-02    0.970E-02
DAV:   2    -0.123122995172E+04   -0.18438E-05   -0.11515E-04   688   0.305E-02    0.763E-02
DAV:   3    -0.123122995058E+04    0.11434E-05   -0.32857E-05   664   0.128E-02
   1 F= -.12312300E+04 E0= -.12312300E+04  d E =-.312931E-22  mag=    -4.0000

  free  energy   TOTEN  =     -1231.22995058 eV
  energy  without entropy=    -1231.22995058  energy(sigma->0) =    -1231.22995058
```

It has 2 holes more than the nominal charges would give. It started from the atoms of charge −1, with that cation's neighbours drawn in. In 40 steps F fell by 0.96 eV, E0 ended at −1231.2299 eV, and the largest force ended at 0.080 eV/Å. The cell's moment is −4.00 μB, against 0.00 without the defect. The relaxation and the second sampling of k took 282 min of wall time on 16 CPU cores.

Its atoms are Cl 1 to 48, Co 49 to 55, Rb 56 to 64, Cs 65 to 72 and Tl 73 to 80. These are the relaxed atoms nearest to the defect, and any others that moved far, with the moments that VASP found in their spheres.

| Atom | From the defect (Å) | Offset x, y, z (Å) | Moved (Å) | Moment (μB) |
|---|---|---|---|---|
| Rb56 (the defect's) | 0.00 | 0.00 0.00 0.00 | 1.34 | 0.00 |
| Cl23 | 2.97 | −2.43 −0.59 −1.60 | 0.87 | −0.04 |
| Cl4 | 3.02 | 0.38 −2.25 1.98 | 0.55 | −0.04 |
| Cl18 | 3.02 | 2.84 0.92 −0.47 | 1.13 | 0.00 |
| Cl1 | 3.27 | −1.33 2.98 0.23 | 0.08 | 0.05 |
| Cl8 | 3.41 | 0.56 1.66 2.93 | 0.06 | 0.05 |
| Cl7 | 3.49 | 1.78 −2.59 −1.51 | 0.43 | 0.00 |
| Co49 | 3.62 | −1.53 2.25 2.39 | 0.21 | 2.68 |
| Cl2 | 3.77 | −2.81 0.39 2.48 | 0.13 | 0.05 |
| Tl78 | 3.80 | 3.20 −1.14 1.70 | 0.55 | 0.00 |
| Cs67 | 3.97 | −0.89 2.22 −3.17 | 0.24 | 0.00 |
| Cs68 | 4.27 | −3.03 −2.78 1.13 | 0.08 | 0.00 |
| Rb63 | 4.37 | 2.00 3.87 0.35 | 0.23 | 0.00 |
| Cl9 | 4.37 | 0.20 −0.95 −4.26 | 0.14 | 0.00 |
| Cl38 | 5.53 | 3.20 3.44 −2.91 | 0.40 | −0.05 |
| Cl36 | 5.69 | 5.37 −1.39 −1.27 | 0.43 | 0.00 |
| Cl12 | 6.00 | −5.75 −1.30 −1.08 | 0.32 | 0.00 |
| Co50 | 7.23 | −3.76 1.80 −5.90 | 0.21 | −2.92 |

VASP's levels round the last filled one were these, in eV.

```
 spin component 1
 k-point     1 :       0.2300   -0.2300    0.2500
  band No.  band energies     occupation
    312      -0.3559      1.00000
    313      -0.3317      1.00000
    314      -0.3228      1.00000
    315      -0.2814      1.00000
    316      -0.2345      1.00000
    317      -0.2173      1.00000
    318       0.4987      0.00000
    319       0.7933      0.00000
    320       1.0792      0.00000
    321       1.7236      0.00000
    322       1.9485      0.00000
    323       2.0057      0.00000
 spin component 2
 k-point     1 :       0.2300   -0.2300    0.2500
  band No.  band energies     occupation
    316      -0.4354      1.00000
    317      -0.3792      1.00000
    318      -0.3401      1.00000
    319      -0.3025      1.00000
    320      -0.2798      1.00000
    321      -0.2050      1.00000
    322       1.7585      0.00000
    323       1.9719      0.00000
    324       2.1019      0.00000
    325       2.2063      0.00000
    326       3.0075      0.00000
    327       3.1235      0.00000
```

The mean potential at the atoms differs from the perfect cell's so that +0.055 eV is added to each, and the perfect cell's highest filled level, −0.230 eV, is taken away. The shares are from VASP's projections on the atoms.

| Spin | Band | Level (eV) | Filling | Atoms spanned | Largest shares |
|---|---|---|---|---|---|
| up | 317 | 0.07 | 1.00 | 6.1 | Co54 30%, Co55 23%, Cl38 9% |
| up | 318 | 0.78 | 0.00 | 1.9 | Co50 71%, Cl11 13%, Cl6 5% |
| up | 319 | 1.08 | 0.00 | 1.8 | Co50 73%, Cl16 8%, Cl11 6% |
| up | 320 | 1.36 | 0.00 | 1.5 | Co50 80%, Cl11 5%, Cl19 5% |
| up | 321 | 2.01 | 0.00 | 5.3 | Tl76 29%, Co50 28%, Cl17 8% |
| down | 321 | 0.08 | 1.00 | 4.9 | Co52 39%, Co53 18%, Cl42 10% |
| down | 322 | 2.04 | 0.00 | 4.6 | Tl76 41%, Cl9 11%, Cl17 11% |

An extra carrier sits on Co50, 7.2 Å away, so this state is a polaron at a distance from the defect, and a nearer ion might bind it more strongly.

E_defect − E_perfect = −1231.2299 − (−1229.9549) = −1.275 eV.

With the second sampling of k the same atoms gave this.

```
   1 F= -.12312215E+04 E0= -.12312215E+04  d E =-.250629E-14  mag=    -4.0000
```

There the difference is −1231.2215 − (−1229.9487) = −1.273 eV. The error bar is √(0.002² + 0.007²), which is rounded to 0.01 eV.

Against the pure elements, with E_F = 0, E_f = −1.275 − (−13.635) + (−11.382) = 0.98 ± 0.01 eV. It becomes 0.98 − (−3.79) + (−2.67) = 2.10 eV when fixed by the rival phases.

##### Charge 0, another start

VASP printed this energy after each step of the relaxation, in eV, and then these last iterations.

```
   1 F= -.12204268E+04 E0= -.12204244E+04  d E =-.472547E-02  mag=    -2.0000
   1 F= -.12279294E+04 E0= -.12279294E+04  d E =-.122793E+04  mag=    -2.0000
   2 F= -.12296176E+04 E0= -.12296176E+04  d E =-.122962E+04  mag=    -2.0000
   3 F= -.12304429E+04 E0= -.12304429E+04  d E =-.123044E+04  mag=    -2.0000
   4 F= -.12306408E+04 E0= -.12306408E+04  d E =-.123064E+04  mag=    -2.0000
   5 F= -.12306489E+04 E0= -.12306488E+04  d E =-.123065E+04  mag=    -2.0000
   6 F= -.12307699E+04 E0= -.12307699E+04  d E =-.123077E+04  mag=    -2.0000
   7 F= -.12308890E+04 E0= -.12308890E+04  d E =-.123089E+04  mag=    -2.0000
   8 F= -.12309149E+04 E0= -.12309149E+04  d E =-.123091E+04  mag=    -2.0000
   9 F= -.12309354E+04 E0= -.12309354E+04  d E =-.123094E+04  mag=    -2.0000
  10 F= -.12309356E+04 E0= -.12309356E+04  d E =-.123094E+04  mag=    -2.0000
  11 F= -.12309550E+04 E0= -.12309550E+04  d E =-.123096E+04  mag=    -2.0000
  12 F= -.12309463E+04 E0= -.12309463E+04  d E =-.123095E+04  mag=    -2.0000
  13 F= -.12309685E+04 E0= -.12309685E+04  d E =-.123097E+04  mag=    -2.0000
  14 F= -.12309223E+04 E0= -.12309223E+04  d E =-.123092E+04  mag=    -2.0000
  15 F= -.12309707E+04 E0= -.12309707E+04  d E =-.123097E+04  mag=    -2.0000
  16 F= -.12309723E+04 E0= -.12309723E+04  d E =-.123097E+04  mag=    -2.0000
  17 F= -.12309700E+04 E0= -.12309700E+04  d E =-.123097E+04  mag=    -2.0000
  18 F= -.12309587E+04 E0= -.12309587E+04  d E =-.123096E+04  mag=    -2.0000
  19 F= -.12309680E+04 E0= -.12309680E+04  d E =-.123097E+04  mag=    -2.0000
  20 F= -.12308382E+04 E0= -.12308382E+04  d E =-.123084E+04  mag=    -2.0000
   1 F= -.12309689E+04 E0= -.12309689E+04  d E =-.466103E-11  mag=    -2.0000

       N       E                     dE             d eps       ncg     rms          rms(c)
DAV:   1    -0.123096890347E+04   -0.12310E+04   -0.27847E-04   810   0.501E-02    0.505E-02
DAV:   2    -0.123096890951E+04   -0.60343E-05   -0.74153E-05   780   0.210E-02    0.360E-02
DAV:   3    -0.123096891191E+04   -0.24022E-05   -0.27429E-05   780   0.109E-02
   1 F= -.12309689E+04 E0= -.12309689E+04  d E =-.466103E-11  mag=    -2.0000

  free  energy   TOTEN  =     -1230.96891191 eV
  energy  without entropy=    -1230.96891191  energy(sigma->0) =    -1230.96891191
```

It has 2 holes more than the nominal charges would give. It started from PET-MAD's structure, slightly shaken. In 22 steps F fell by 10.54 eV, E0 ended at −1230.9689 eV, and the largest force ended at 0.098 eV/Å. The cell's moment is −2.00 μB, against 0.00 without the defect. The relaxation and the second sampling of k took 59 min of wall time on 60 CPU cores.

Its atoms are Cl 1 to 48, Co 49 to 55, Rb 56 to 64, Cs 65 to 72 and Tl 73 to 80. These are the relaxed atoms nearest to the defect, and any others that moved far, with the moments that VASP found in their spheres.

| Atom | From the defect (Å) | Offset x, y, z (Å) | Moved (Å) | Moment (μB) |
|---|---|---|---|---|
| Rb56 (the defect's) | 0.00 | 0.00 0.00 0.00 | 1.16 | 0.00 |
| Cl23 | 2.95 | −2.64 −0.71 −1.09 | 0.84 | 0.01 |
| Cl18 | 2.99 | 2.85 0.92 −0.08 | 1.32 | 0.00 |
| Cl4 | 3.07 | −0.06 −1.97 2.35 | 0.53 | 0.15 |
| Cl1 | 3.35 | −1.50 2.96 0.46 | 0.02 | 0.05 |
| Cl7 | 3.36 | 1.71 −2.64 −1.16 | 0.46 | 0.00 |
| Cl8 | 3.59 | 0.39 1.72 3.13 | 0.17 | 0.08 |
| Co49 | 3.89 | −1.75 2.29 2.61 | 0.19 | 2.69 |
| Cs67 | 3.92 | −1.17 2.26 −2.99 | 0.39 | 0.00 |
| Tl78 | 3.99 | 3.11 −1.31 2.13 | 0.40 | 0.00 |
| Cl9 | 4.01 | 0.04 −0.94 −3.90 | 0.17 | 0.00 |
| Cl2 | 4.14 | −2.89 0.35 2.95 | 0.21 | 0.10 |
| Rb63 | 4.37 | 1.86 3.91 0.57 | 0.31 | 0.00 |
| Tl77 | 4.61 | −0.53 −0.56 4.54 | 0.45 | 0.28 |
| Cl38 | 5.30 | 3.08 3.44 −2.60 | 0.38 | −0.05 |
| Cl36 | 5.51 | 5.21 −1.45 −1.06 | 0.52 | 0.00 |
| Cl12 | 6.21 | −6.02 −1.31 −0.75 | 0.42 | 0.00 |
| Cl29 | 6.51 | −1.39 1.75 6.11 | 0.32 | 0.10 |

VASP's levels round the last filled one were these, in eV.

```
 spin component 1
 k-point     1 :       0.2300   -0.2300    0.2500
  band No.  band energies     occupation
    313      -0.3195      1.00000
    314      -0.2828      1.00000
    315      -0.2545      1.00000
    316      -0.2069      1.00000
    317      -0.1917      1.00000
    318      -0.1008      1.00000
    319       1.8088      0.00000
    320       2.0058      0.00000
    321       2.0859      0.00000
    322       2.1359      0.00000
    323       3.1050      0.00000
    324       3.2202      0.00000
 spin component 2
 k-point     1 :       0.2300   -0.2300    0.2500
  band No.  band energies     occupation
    315      -0.3687      1.00000
    316      -0.3180      1.00000
    317      -0.3051      1.00000
    318      -0.2486      1.00000
    319      -0.1921      1.00000
    320      -0.0926      1.00000
    321       0.1181      0.00000
    322       1.8136      0.00000
    323       2.0062      0.00000
    324       2.1196      0.00000
    325       2.1356      0.00000
    326       2.6739      0.00000
```

The mean potential at the atoms differs from the perfect cell's so that +0.035 eV is added to each, and the perfect cell's highest filled level, −0.230 eV, is taken away. The shares are from VASP's projections on the atoms.

| Spin | Band | Level (eV) | Filling | Atoms spanned | Largest shares |
|---|---|---|---|---|---|
| up | 318 | 0.16 | 1.00 | 4.7 | Co50 36%, Cl23 25%, Cl16 9% |
| up | 319 | 2.07 | 0.00 | 5 | Tl76 40%, Cl22 10%, Cl24 10% |
| down | 320 | 0.17 | 1.00 | 3 | Cl23 55%, Cl16 11%, Cl11 5% |
| down | 321 | 0.38 | 0.00 | 4.6 | Tl77 39%, Cl4 18%, Cl13 11% |

E_defect − E_perfect = −1230.9689 − (−1229.9549) = −1.014 eV.

With the second sampling of k the same atoms gave this.

```
   1 F= -.12309557E+04 E0= -.12309557E+04  d E =-.899101E-12  mag=    -2.0000
```

There the difference is −1230.9557 − (−1229.9487) = −1.007 eV. The error bar is √(0.007² + 0.009²), which is rounded to 0.01 eV.

Against the pure elements, with E_F = 0, E_f = −1.014 − (−13.635) + (−11.382) = 1.24 ± 0.01 eV. It becomes 1.24 − (−3.79) + (−2.67) = 2.36 eV when fixed by the rival phases. The first start shown for this charge has a formation energy lower by 0.261 eV, and that one counts.

##### Charge −1

VASP printed this energy after each step of the relaxation, in eV, and then these last iterations.

```
   1 F= -.12219011E+04 E0= -.12219011E+04  d E =-.218388E-06  mag=    -2.9986
   1 F= -.12269412E+04 E0= -.12269412E+04  d E =-.122694E+04  mag=    -9.0104
   2 F= -.12291169E+04 E0= -.12291169E+04  d E =-.122912E+04  mag=    -9.0028
   3 F= -.12300617E+04 E0= -.12300617E+04  d E =-.123006E+04  mag=    -8.9928
   4 F= -.12306207E+04 E0= -.12306207E+04  d E =-.123062E+04  mag=    -8.9954
   5 F= -.12309995E+04 E0= -.12309995E+04  d E =-.123100E+04  mag=    -8.9999
   6 F= -.12311424E+04 E0= -.12311424E+04  d E =-.123114E+04  mag=    -8.9984
   7 F= -.12311847E+04 E0= -.12311847E+04  d E =-.123118E+04  mag=    -8.9982
   8 F= -.12312092E+04 E0= -.12312092E+04  d E =-.123121E+04  mag=    -8.9995
   9 F= -.12312218E+04 E0= -.12312218E+04  d E =-.123122E+04  mag=    -9.0002
  10 F= -.12312293E+04 E0= -.12312293E+04  d E =-.123123E+04  mag=    -8.9998
  11 F= -.12312368E+04 E0= -.12312368E+04  d E =-.123124E+04  mag=    -8.9991
  12 F= -.12312398E+04 E0= -.12312398E+04  d E =-.123124E+04  mag=    -8.9997
  13 F= -.12312450E+04 E0= -.12312450E+04  d E =-.123125E+04  mag=    -9.0003
  14 F= -.12312533E+04 E0= -.12312533E+04  d E =-.123125E+04  mag=    -9.0005
  15 F= -.12312624E+04 E0= -.12312624E+04  d E =-.123126E+04  mag=    -8.9996
  16 F= -.12312693E+04 E0= -.12312693E+04  d E =-.123127E+04  mag=    -9.0003
  17 F= -.12312703E+04 E0= -.12312703E+04  d E =-.123127E+04  mag=    -8.9998
  18 F= -.12312728E+04 E0= -.12312728E+04  d E =-.123127E+04  mag=    -9.0001
  19 F= -.12312760E+04 E0= -.12312760E+04  d E =-.123128E+04  mag=    -9.0001
  20 F= -.12312786E+04 E0= -.12312786E+04  d E =-.123128E+04  mag=    -8.9997
   1 F= -.12312806E+04 E0= -.12312806E+04  d E =-.149353E-22  mag=    -9.0000
   1 F= -.12310412E+04 E0= -.12310412E+04  d E =-.747850E-25  mag=    -3.0000
   1 F= -.12310228E+04 E0= -.12310228E+04  d E =-.138526E-12  mag=     2.9998
   1 F= -.12310277E+04 E0= -.12310277E+04  d E =-.198817E-30  mag=     3.0000
   1 F= -.12309804E+04 E0= -.12309804E+04  d E =-.600170E-34  mag=     3.0000
   1 F= -.12310398E+04 E0= -.12310398E+04  d E =-.462740E-12  mag=     3.0000
   1 F= -.12310264E+04 E0= -.12310264E+04  d E =-.916937E-16  mag=     3.0000
   1 F= -.12312790E+04 E0= -.12312790E+04  d E =-.300298E-17  mag=    -2.9969

       N       E                     dE             d eps       ncg     rms          rms(c)
...
DAV:  24    -0.123127729741E+04   -0.70765E-03   -0.17299E-03  1500   0.163E-01    0.997E-02
DAV:  25    -0.123127758663E+04   -0.28922E-03   -0.55125E-04  1095   0.672E-02    0.956E-02
DAV:  26    -0.123127805298E+04   -0.46635E-03   -0.27725E-04   825   0.917E-02    0.781E-02
DAV:  27    -0.123127867384E+04   -0.62086E-03   -0.11136E-03  1050   0.129E-01    0.660E-02
DAV:  28    -0.123127899521E+04   -0.32137E-03   -0.73214E-04  1155   0.685E-02    0.610E-02
DAV:  29    -0.123127901231E+04   -0.17094E-04   -0.10099E-04   825   0.253E-02
   1 F= -.12312790E+04 E0= -.12312790E+04  d E =-.300298E-17  mag=    -2.9969

  free  energy   TOTEN  =     -1231.27901231 eV
  energy  without entropy=    -1231.27901231  energy(sigma->0) =    -1231.27901231
```

It has 1 hole more than the nominal charges would give. It started from the perfect crystal's positions, with the bonds round one or two ions bent to hold the extra charge, slightly shaken. In 29 steps F fell by 9.38 eV, E0 ended at −1231.2790 eV, and the largest force ended at 0.029 eV/Å. The cell's moment is −3.00 μB, against 0.00 without the defect. The last 1 of those steps, a run of their own, and the second sampling of k took 11 min of wall time on 60 CPU cores.

Its atoms are Cl 1 to 48, Co 49 to 55, Rb 56 to 64, Cs 65 to 72 and Tl 73 to 80. These are the relaxed atoms nearest to the defect, and any others that moved far, with the moments that VASP found in their spheres.

| Atom | From the defect (Å) | Offset x, y, z (Å) | Moved (Å) | Moment (μB) |
|---|---|---|---|---|
| Rb56 (the defect's) | 0.00 | 0.00 0.00 0.00 | 1.25 | 0.00 |
| Cl23 | 2.97 | −2.56 −0.78 −1.28 | 0.81 | 0.00 |
| Cl18 | 2.99 | 2.85 0.87 −0.24 | 1.27 | 0.00 |
| Cl4 | 3.00 | 0.04 −2.20 2.04 | 0.43 | 0.00 |
| Cl1 | 3.28 | −1.45 2.92 0.40 | 0.04 | 0.05 |
| Cl7 | 3.41 | 1.70 −2.63 −1.34 | 0.44 | 0.00 |
| Cl8 | 3.47 | 0.44 1.58 3.05 | 0.11 | 0.05 |
| Co49 | 3.73 | −1.67 2.14 2.55 | 0.13 | 2.68 |
| Tl78 | 3.88 | 2.97 −1.39 2.09 | 0.38 | 0.00 |
| Cs67 | 3.94 | −1.09 2.20 −3.07 | 0.35 | 0.00 |
| Cl2 | 4.04 | −2.96 0.30 2.73 | 0.07 | 0.05 |
| Cl9 | 4.17 | 0.06 −0.99 −4.05 | 0.14 | 0.00 |
| Rb63 | 4.27 | 1.88 3.79 0.54 | 0.20 | 0.00 |
| Cs68 | 4.51 | −3.24 −2.83 1.35 | 0.07 | 0.00 |
| Cl38 | 5.35 | 3.07 3.40 −2.76 | 0.45 | −0.05 |
| Cl36 | 5.61 | 5.30 −1.45 −1.13 | 0.51 | 0.00 |
| Cl11 | 5.97 | 2.07 −4.15 3.75 | 0.31 | −0.06 |
| Cl12 | 6.19 | −5.98 −1.35 −0.86 | 0.41 | 0.00 |

VASP's levels round the last filled one were these, in eV.

```
 spin component 1
 k-point     1 :       0.2300   -0.2300    0.2500
  band No.  band energies     occupation
    313      -0.3383      1.00000
    314      -0.3015      1.00000
    315      -0.2717      1.00000
    316      -0.2265      1.00000
    317      -0.1933      1.00000
    318      -0.0902      1.00000
    319       1.7847      0.00000
    320       1.9031      0.00000
    321       2.0284      0.00000
    322       2.2209      0.00000
    323       3.0929      0.00000
    324       3.1900      0.00000
 spin component 2
 k-point     1 :       0.2300   -0.2300    0.2500
  band No.  band energies     occupation
    316      -0.4076      1.00000
    317      -0.3932      1.00000
    318      -0.3353      1.00000
    319      -0.2683      1.00000
    320      -0.2235      1.00000
    321      -0.0692      1.00000
    322       1.7863      0.00000
    323       1.9046      0.00000
    324       2.0262      0.00000
    325       2.2435      0.00000
    326       3.0304      0.00000
    327       3.1293      0.00000
```

The mean potential at the atoms differs from the perfect cell's so that +0.012 eV is added to each, and the perfect cell's highest filled level, −0.230 eV, is taken away. The shares are from VASP's projections on the atoms.

| Spin | Band | Level (eV) | Filling | Atoms spanned | Largest shares |
|---|---|---|---|---|---|
| up | 318 | 0.15 | 1.00 | 4.7 | Co50 34%, Cl23 29%, Cl16 9% |
| up | 319 | 2.03 | 0.00 | 5.1 | Tl76 39%, Cl9 10%, Cl17 10% |
| down | 321 | 0.17 | 1.00 | 3.2 | Cl23 52%, Cl16 15%, Cl11 9% |
| down | 322 | 2.03 | 0.00 | 5 | Tl76 39%, Cl9 10%, Cl17 10% |

VASP's potentials at the atoms were these, in eV.

```
       1 -97.3932       2 -97.2369       3 -97.7455       4 -96.4403       5 -97.5912
       6 -97.1329       7 -97.0601       8 -97.0819       9 -97.6423      10 -97.5533
      11 -96.7685      12 -97.4444      13 -97.2333      14 -97.0226      15 -97.3465
      16 -96.9708      17 -97.6057      18 -95.9103      19 -97.6372      20 -96.9347
      21 -97.5428      22 -97.4215      23 -95.5710      24 -97.4482      25 -97.1186
      26 -97.2146      27 -97.5501      28 -97.4309      29 -97.3203      30 -97.2428
      31 -97.5908      32 -97.0310      33 -97.4697      34 -97.3340      35 -97.0628
      36 -97.2207      37 -97.4273      38 -97.0058      39 -97.6316      40 -97.1269
      41 -97.4959      42 -97.0358      43 -97.6077      44 -97.0126      45 -97.3312
      46 -97.3331      47 -96.9162      48 -97.3821      49 -92.8712      50 -92.5761
      51 -92.6215      52 -92.7152      53 -92.7453      54 -92.7384      55 -92.7633
      56 -15.0636      57 -15.5543      58 -15.5603      59 -15.5986      60 -15.4023
      61 -15.3674      62 -15.5069      63 -15.5719      64 -15.6416      65 -54.5332
      66 -54.6292      67 -54.9966      68 -54.4055      69 -54.5773      70 -54.4106
      71 -54.6502      72 -54.4740      73 -93.7285      74 -93.7174      75 -94.6921
      76 -94.7264      77 -93.4669      78 -93.4427      79 -94.4064      80 -94.6101
```

The point-charge model gives +0.202 eV for the images. Beyond 6.31 Å the 46 far atoms' potentials differ from the model's by +0.002 V, with a scatter of 0.072 V. So E_corr = 0.202 − (−1)(0.002) = +0.204 eV.

E_defect − E_perfect = −1231.2790 − (−1229.9549) = −1.324 eV.

With the second sampling of k the same atoms gave this.

```
   1 F= -.12312688E+04 E0= -.12312688E+04  d E =-.119906E-18  mag=    -3.0005
```

There the difference is −1231.2687 − (−1229.9487) = −1.320 eV. The error bar is √(0.004² + 0.072² + 0.001²), which is rounded to 0.07 eV.

Against the pure elements, with E_F = 0, E_f = −1.324 + (0.204) − (−13.635) + (−11.382) + (−1)(−0.224) = 1.36 ± 0.07 eV. It becomes 1.36 − (−3.79) + (−2.67) = 2.48 eV when fixed by the rival phases.

##### Charge −2

VASP printed this energy after each step of the relaxation, in eV, and then these last iterations.

```
   1 F= -.12202858E+04 E0= -.12202854E+04  d E =-.839512E-03  mag=    -3.9996
   1 F= -.12243887E+04 E0= -.12243875E+04  d E =-.227158E-02  mag=    -4.0047
   1 F= -.12274348E+04 E0= -.12274340E+04  d E =-.157048E-02  mag=    -3.9999
   1 F= -.12284822E+04 E0= -.12284813E+04  d E =-.182423E-02  mag=    -2.0058
   1 F= -.12291221E+04 E0= -.12291211E+04  d E =-.195039E-02  mag=    -3.9808
   1 F= -.12285949E+04 E0= -.12285949E+04  d E =-.222080E-23  mag=    -4.0028
   1 F= -.12287312E+04 E0= -.12287312E+04  d E =-.504659E-23  mag=    -1.9971
   1 F= -.12288589E+04 E0= -.12288589E+04  d E =-.250603E-27  mag=    -2.0000
   1 F= -.12289031E+04 E0= -.12289031E+04  d E =-.742644E-27  mag=    -2.0000
   1 F= -.12289233E+04 E0= -.12289233E+04  d E =-.182288E-30  mag=    -2.0000
   1 F= -.12289314E+04 E0= -.12289314E+04  d E =-.991818E-17  mag=    -2.0000
   1 F= -.12289448E+04 E0= -.12289448E+04  d E =-.497921E-25  mag=    -2.0000
   1 F= -.12289506E+04 E0= -.12289506E+04  d E =-.227550E-24  mag=    -2.0000
   1 F= -.12291211E+04 E0= -.12291195E+04  d E =-.318543E-02  mag=    -2.0000

       N       E                     dE             d eps       ncg     rms          rms(c)
DAV:   1    -0.122912697542E+04   -0.12291E+04   -0.43005E-02   990   0.151E-01    0.109E+00
DAV:   2    -0.122912236938E+04    0.46060E-02   -0.35570E-03   990   0.111E-01    0.108E+00
DAV:   3    -0.122912108772E+04    0.12817E-02   -0.11709E-03   780   0.420E-02
   1 F= -.12291211E+04 E0= -.12291195E+04  d E =-.318543E-02  mag=    -2.0000

  free  energy   TOTEN  =     -1229.12108772 eV
  energy  without entropy=    -1229.11790229  energy(sigma->0) =    -1229.11949501
```

At this charge every ion could keep its nominal one. It started from the perfect crystal's positions, slightly shaken. In 14 steps F fell by 8.84 eV, E0 ended at −1229.1195 eV, and the largest force ended at 1.042 eV/Å. The cell's moment is −2.00 μB, against 0.00 without the defect. The relaxation and the second sampling of k took 62 min of wall time on 60 CPU cores.

Its atoms are Cl 1 to 48, Co 49 to 55, Rb 56 to 64, Cs 65 to 72 and Tl 73 to 80. These are the relaxed atoms nearest to the defect, and any others that moved far, with the moments that VASP found in their spheres.

| Atom | From the defect (Å) | Offset x, y, z (Å) | Moved (Å) | Moment (μB) |
|---|---|---|---|---|
| Rb56 (the defect's) | 0.00 | 0.00 0.00 0.00 | 0.55 | 0.00 |
| Cl23 | 2.73 | −2.68 0.11 −0.53 | 0.91 | 0.00 |
| Cl4 | 2.82 | 0.18 −1.33 2.49 | 0.20 | 0.00 |
| Cl18 | 2.86 | 2.41 1.54 0.05 | 0.78 | 0.00 |
| Cl7 | 2.89 | 1.54 −2.33 −0.73 | 0.24 | 0.00 |
| Cl9 | 3.42 | 0.05 −0.37 −3.40 | 0.17 | 0.05 |
| Cs67 | 3.72 | −0.88 2.77 −2.31 | 0.07 | 0.00 |
| Cl1 | 4.03 | −1.42 3.65 0.96 | 0.05 | 0.05 |
| Tl78 | 4.25 | 3.04 −0.65 2.90 | 0.13 | 0.00 |
| Cs68 | 4.34 | −3.22 −2.14 1.97 | 0.02 | 0.00 |
| Cl8 | 4.43 | 0.41 2.34 3.74 | 0.04 | 0.05 |
| Co49 | 4.48 | −1.67 2.82 3.05 | 0.04 | 2.68 |
| Cl2 | 4.54 | −2.98 0.99 3.28 | 0.04 | 0.05 |
| Rb58 | 4.57 | 3.19 1.03 −3.10 | 0.03 | 0.00 |

These pairs are much closer than any of their kind in the perfect crystal: Rb–Cs at 3.72 Å.

VASP's levels round the last filled one were these, in eV.

```
 spin component 1
 k-point     1 :       0.2300   -0.2300    0.2500
  band No.  band energies     occupation
    314      -0.3276      1.00000
    315      -0.3125      1.00000
    316      -0.2394      1.00000
    317      -0.1259      1.00000
    318       0.0688      1.00000
    319       1.4527      0.94413
    320       1.4977      0.05587
    321       1.7624      0.00000
    322       2.2697      0.00000
    323       3.0401      0.00000
    324       3.1156      0.00000
    325       3.1394      0.00000
 spin component 2
 k-point     1 :       0.2300   -0.2300    0.2500
  band No.  band energies     occupation
    316      -0.4135      1.00000
    317      -0.3906      1.00000
    318      -0.3322      1.00000
    319      -0.3174      1.00000
    320      -0.1943      1.00000
    321       0.1066      1.00000
    322       1.5835      0.00000
    323       1.7777      0.00000
    324       1.8489      0.00000
    325       2.3159      0.00000
    326       3.0133      0.00000
    327       3.1131      0.00000
```

The mean potential at the atoms differs from the perfect cell's so that −0.007 eV is added to each, and the perfect cell's highest filled level, −0.230 eV, is taken away. The shares are from VASP's projections on the atoms.

| Spin | Band | Level (eV) | Filling | Atoms spanned | Largest shares |
|---|---|---|---|---|---|
| up | 318 | 0.29 | 1.00 | 2.9 | Cl23 56%, Rb56 11%, Cl18 11% |
| up | 319 | 1.68 | 0.94 | 9.6 | Tl76 22%, Tl80 18%, Cl17 6% |
| up | 320 | 1.72 | 0.06 | 9.1 | Tl80 22%, Tl76 19%, Cl46 6% |
| up | 321 | 1.98 | 0.00 | 4.7 | Tl75 41%, Cl12 11%, Cl10 11% |
| down | 321 | 0.33 | 1.00 | 2.9 | Cl23 56%, Rb56 11%, Cl18 10% |
| down | 322 | 1.81 | 0.00 | 5.6 | Tl80 37%, Cl41 10%, Cl48 10% |
| down | 323 | 2.00 | 0.00 | 6 | Tl75 35%, Cl12 9%, Cl10 9% |

VASP's potentials at the atoms were these, in eV.

```
       1 -97.2790       2 -97.2001       3 -97.3959       4 -96.5176       5 -97.6688
       6 -97.1166       7 -96.9969       8 -97.0481       9 -97.0606      10 -97.6397
      11 -96.9318      12 -97.4970      13 -97.3248      14 -97.0406      15 -97.4265
      16 -96.9553      17 -96.9605      18 -95.7968      19 -97.3599      20 -96.9154
      21 -97.6413      22 -96.8061      23 -95.5718      24 -96.8267      25 -97.2049
      26 -97.2914      27 -97.7162      28 -97.4877      29 -97.3019      30 -97.3315
      31 -97.7366      32 -97.1090      33 -97.5561      34 -97.2276      35 -97.1314
      36 -97.1337      37 -97.4126      38 -97.0134      39 -97.6710      40 -97.2621
      41 -97.5611      42 -97.2002      43 -97.7422      44 -96.9971      45 -97.3006
      46 -97.3476      47 -97.0571      48 -97.3820      49 -92.7293      50 -92.4866
      51 -92.7002      52 -92.8574      53 -92.8102      54 -92.8633      55 -92.7411
      56 -14.4628      57 -15.6418      58 -15.5002      59 -15.5514      60 -15.4712
      61 -15.4646      62 -15.6904      63 -15.5766      64 -15.6331      65 -54.6366
      66 -54.4324      67 -54.9423      68 -54.5611      69 -54.5016      70 -54.5839
      71 -54.7816      72 -54.4545      73 -93.7934      74 -93.7760      75 -94.7994
      76 -93.6300      77 -93.5405      78 -93.5247      79 -94.3575      80 -94.5796
```

The point-charge model gives +0.809 eV for the images. Beyond 6.31 Å the 43 far atoms' potentials differ from the model's by −0.057 V, with a scatter of 0.147 V. So E_corr = 0.809 − (−2)(−0.057) = +0.694 eV.

E_defect − E_perfect = −1229.1195 − (−1229.9549) = 0.835 eV.

With the second sampling of k the same atoms gave this.

```
   1 F= -.12291163E+04 E0= -.12291143E+04  d E =-.395808E-02  mag=    -2.0009
```

There the difference is −1229.1143 − (−1229.9487) = 0.834 eV. The error bar is √(0.001² + 0.293² + 0.007²), which is rounded to 0.30 eV.

Against the pure elements, with E_F = 0, E_f = 0.835 + (0.694) − (−13.635) + (−11.382) + (−2)(−0.224) = 4.23 ± 0.30 eV. It becomes 4.23 − (−3.79) + (−2.67) = 5.35 eV when fixed by the rival phases.

##### Its transition levels

Its lowest states cross where E_F = (1.36 − (0.98))/1 = 0.38 eV, from 0 to −1.

#### The Tl vacancy, on site Tl2

##### Charge +1, started with one Tl oxidised by two

VASP printed this energy after each step of the relaxation, in eV, and then these last iterations.

```
   1 F= -.11697693E+04 E0= -.11697693E+04  d E =-.404722E-29  mag=    -0.0027
   1 F= -.11710864E+04 E0= -.11710864E+04  d E =-.117109E+04  mag=     4.0014
   2 F= -.11717198E+04 E0= -.11717198E+04  d E =-.117172E+04  mag=     4.0002
   3 F= -.11718574E+04 E0= -.11718574E+04  d E =-.117186E+04  mag=     4.0001
   4 F= -.11719823E+04 E0= -.11719823E+04  d E =-.117198E+04  mag=     3.9999
   5 F= -.11720681E+04 E0= -.11720681E+04  d E =-.117207E+04  mag=     3.9999
   6 F= -.11721662E+04 E0= -.11721662E+04  d E =-.117217E+04  mag=     4.0000
   7 F= -.11722669E+04 E0= -.11722669E+04  d E =-.117227E+04  mag=     4.0000
   8 F= -.11723773E+04 E0= -.11723773E+04  d E =-.117238E+04  mag=     4.0001
   9 F= -.11724614E+04 E0= -.11724614E+04  d E =-.117246E+04  mag=     4.0000
  10 F= -.11725124E+04 E0= -.11725124E+04  d E =-.117251E+04  mag=     4.0000
  11 F= -.11725532E+04 E0= -.11725532E+04  d E =-.117255E+04  mag=     4.0000
  12 F= -.11725738E+04 E0= -.11725738E+04  d E =-.117257E+04  mag=     4.0000
  13 F= -.11725873E+04 E0= -.11725873E+04  d E =-.117259E+04  mag=     4.0001
  14 F= -.11725959E+04 E0= -.11725959E+04  d E =-.117260E+04  mag=     3.9999
  15 F= -.11726045E+04 E0= -.11726045E+04  d E =-.117260E+04  mag=     4.0000
  16 F= -.11726138E+04 E0= -.11726138E+04  d E =-.117261E+04  mag=     4.0000
  17 F= -.11726206E+04 E0= -.11726206E+04  d E =-.117262E+04  mag=     4.0000
  18 F= -.11726252E+04 E0= -.11726252E+04  d E =-.117263E+04  mag=     4.0000
  19 F= -.11726288E+04 E0= -.11726288E+04  d E =-.117263E+04  mag=     4.0000
   1 F= -.11726317E+04 E0= -.11726317E+04  d E =-.196180E-11  mag=     4.0000
   1 F= -.11725053E+04 E0= -.11725053E+04  d E =-.163197E-14  mag=    -0.0000
   1 F= -.11726311E+04 E0= -.11726311E+04  d E =-.491362E-18  mag=    -0.0000
   1 F= -.11726378E+04 E0= -.11726378E+04  d E =-.603591E-14  mag=    -0.0000

       N       E                     dE             d eps       ncg     rms          rms(c)
...
DAV:  12    -0.117263899259E+04    0.93201E-03   -0.59178E-03  1688   0.230E-01    0.286E-01
DAV:  13    -0.117263857988E+04    0.41271E-03   -0.17112E-03  1352   0.125E-01    0.185E-01
DAV:  14    -0.117263829289E+04    0.28699E-03   -0.10391E-03  1256   0.797E-02    0.151E-01
DAV:  15    -0.117263796192E+04    0.33097E-03   -0.17438E-04   784   0.104E-01    0.104E-01
DAV:  16    -0.117263771912E+04    0.24281E-03   -0.15691E-03  1424   0.145E-01    0.146E-01
DAV:  17    -0.117263779652E+04   -0.77408E-04   -0.11756E-03  1224   0.601E-02
   1 F= -.11726378E+04 E0= -.11726378E+04  d E =-.603591E-14  mag=    -0.0000

  free  energy   TOTEN  =     -1172.63779652 eV
  energy  without entropy=    -1172.63779652  energy(sigma->0) =    -1172.63779652
```

It has 2 holes more than the nominal charges would give. It started from the atoms of charge 0, with that cation's neighbours drawn in. In 24 steps F fell by 2.87 eV, E0 ended at −1172.6378 eV, and the largest force ended at 0.056 eV/Å. The cell's moment is 0.00 μB, against 0.00 without the defect. The relaxation and the second sampling of k took 205 min of wall time on 16 CPU cores.

Its atoms are Cl 1 to 48, Co 49 to 56, Rb 57 to 64, Cs 65 to 72 and Tl 73 to 79. These are the relaxed atoms nearest to the defect, and any others that moved far, with the moments that VASP found in their spheres.

| Atom | From the defect (Å) | Offset x, y, z (Å) | Moved (Å) | Moment (μB) |
|---|---|---|---|---|
| Cl5 | 2.29 | 0.15 0.19 −2.27 | 0.52 | 0.39 |
| Cl10 | 2.44 | −0.42 −2.11 −1.14 | 0.64 | 0.38 |
| Cl21 | 2.53 | −0.10 −1.10 2.28 | 0.56 | 0.00 |
| Cl31 | 2.79 | −2.62 0.82 0.47 | 0.35 | 0.05 |
| Cl12 | 2.81 | 0.67 2.43 1.24 | 0.59 | 0.00 |
| Cl39 | 3.03 | 2.93 −0.75 −0.10 | 0.25 | −0.22 |
| Tl74 | 3.05 | −0.87 1.17 2.68 | 1.74 | 0.00 |
| Cs65 | 4.22 | −3.11 −0.69 −2.77 | 0.17 | 0.00 |
| Rb61 | 4.38 | 3.26 1.53 −2.50 | 0.04 | 0.00 |
| Cs68 | 4.47 | 3.33 0.75 2.89 | 0.21 | 0.00 |
| Rb62 | 4.48 | −0.80 3.90 −2.05 | 0.13 | 0.00 |
| Rb64 | 4.52 | −3.41 −1.77 2.39 | 0.35 | 0.00 |
| Tl73 | 4.65 | 0.87 −2.28 −3.95 | 0.08 | 0.00 |
| Co56 | 4.68 | 3.84 −2.44 −1.06 | 0.11 | −2.95 |
| Rb63 | 4.87 | 1.05 −4.13 2.36 | 0.36 | 0.00 |
| Cl28 | 5.10 | −2.91 2.40 3.43 | 1.19 | 0.03 |
| Cl30 | 5.19 | 0.63 1.35 4.97 | 1.30 | −0.04 |
| Cl42 | 5.21 | −2.48 4.54 0.64 | 0.36 | 0.06 |
| Cl35 | 5.66 | −2.19 −0.60 5.18 | 0.53 | −0.06 |
| Co55 | 5.90 | −0.07 −0.70 5.85 | 0.39 | −2.69 |
| Cl40 | 8.15 | −0.16 −1.23 8.06 | 0.41 | −0.05 |

These pairs are much closer than any of their kind in the perfect crystal: Cl–Cl at 2.63 Å.

VASP's levels round the last filled one were these, in eV.

```
 spin component 1
 k-point     1 :       0.2300   -0.2300    0.2500
  band No.  band energies     occupation
    308      -0.6509      1.00000
    309      -0.6152      1.00000
    310      -0.5050      1.00000
    311      -0.3839      1.00000
    312      -0.3632      1.00000
    313      -0.2627      1.00000
    314       0.4534      0.00000
    315       0.7090      0.00000
    316       0.9499      0.00000
    317       1.4265      0.00000
    318       1.7636      0.00000
    319       1.9164      0.00000
 spin component 2
 k-point     1 :       0.2300   -0.2300    0.2500
  band No.  band energies     occupation
    308      -0.4943      1.00000
    309      -0.4230      1.00000
    310      -0.3946      1.00000
    311      -0.3667      1.00000
    312      -0.3455      1.00000
    313      -0.2980      1.00000
    314       0.9574      0.00000
    315       1.4329      0.00000
    316       1.7786      0.00000
    317       1.9154      0.00000
    318       2.0381      0.00000
    319       2.7481      0.00000
```

The mean potential at the atoms differs from the perfect cell's so that +0.211 eV is added to each, and the perfect cell's highest filled level, −0.230 eV, is taken away. The shares are from VASP's projections on the atoms.

| Spin | Band | Level (eV) | Filling | Atoms spanned | Largest shares |
|---|---|---|---|---|---|
| up | 313 | 0.18 | 1.00 | 3.2 | Co52 52%, Cl14 12%, Co51 12% |
| up | 314 | 0.89 | 0.00 | 1.4 | Co56 83%, Cl39 5%, Cl38 4% |
| up | 315 | 1.15 | 0.00 | 1.9 | Co56 71%, Cl39 8%, Cl44 7% |
| up | 316 | 1.39 | 0.00 | 1.7 | Co56 77%, Cl39 7%, Cl37 6% |
| up | 317 | 1.87 | 0.00 | 4.2 | Tl74 42%, Cl28 15%, Cl21 14% |
| down | 313 | 0.14 | 1.00 | 4.7 | Co49 33%, Co50 29%, Cl23 8% |
| down | 314 | 1.40 | 0.00 | 2.2 | Cl5 48%, Cl10 48% |
| down | 315 | 1.87 | 0.00 | 4.3 | Tl74 41%, Cl28 14%, Cl21 14% |

VASP's potentials at the atoms were these, in eV.

```
       1 -97.1289       2 -97.1269       3 -97.5016       4 -97.3183       5 -97.4078
       6 -97.1657       7 -97.5755       8 -97.0307       9 -97.4984      10 -97.3219
      11 -97.0915      12 -97.7658      13 -97.3163      14 -96.8954      15 -97.4782
      16 -97.1403      17 -97.5208      18 -97.0700      19 -97.5841      20 -96.9398
      21 -97.8175      22 -97.2767      23 -96.8250      24 -97.3579      25 -97.1727
      26 -97.2557      27 -97.8023      28 -98.6225      29 -97.5300      30 -98.0355
      31 -97.7315      32 -96.9728      33 -97.6032      34 -97.4214      35 -97.1435
      36 -97.4273      37 -97.9127      38 -97.9115      39 -97.9051      40 -97.2803
      41 -97.6018      42 -97.1977      43 -97.6654      44 -97.9110      45 -97.5827
      46 -97.4597      47 -97.1983      48 -97.4963      49 -92.6940      50 -92.7057
      51 -92.7302      52 -92.6390      53 -93.0296      54 -92.7358      55 -93.0767
      56 -95.0217      57 -15.6215      58 -15.6324      59 -15.4730      60 -15.6074
      61 -15.5434      62 -15.6363      63 -15.6301      64 -15.5819      65 -54.3148
      66 -54.5460      67 -54.6111      68 -54.5383      69 -54.6720      70 -54.8198
      71 -54.7740      72 -54.6144      73 -93.5635      74 -95.0936      75 -94.5692
      76 -93.6211      77 -93.6595      78 -94.6047      79 -94.7219
```

Co56, 4.7 Å away, lies 2.1 V from the far atoms' median. So the alignment leaves out Cl44.

The point-charge model gives +0.202 eV for the images. Beyond 6.31 Å the 42 remaining far atoms' potentials differ from the model's by +0.168 V, with a scatter of 0.087 V. So E_corr = 0.202 − (+1)(0.168) = +0.034 eV.

E_defect − E_perfect = −1172.6378 − (−1229.9549) = 57.317 eV.

With the second sampling of k the same atoms gave this.

```
   1 F= -.11726270E+04 E0= -.11726270E+04  d E =-.200868E-14  mag=     0.0000
```

There the difference is −1172.6270 − (−1229.9487) = 57.322 eV. The error bar is √(0.005² + 0.087² + 0.003²), which is rounded to 0.09 eV.

Against the pure elements, with E_F = 0, E_f = 57.317 + (0.034) + (−52.817) + (+1)(−0.224) = 4.31 ± 0.09 eV. It becomes 4.31 + (−1.56) = 2.75 eV when fixed by the rival phases.

##### Charge +1, another start

VASP printed this energy after each step of the relaxation, in eV, and then these last iterations.

```
   1 F= -.11705618E+04 E0= -.11705610E+04  d E =-.156433E-02  mag=     1.9704
   1 F= -.11712902E+04 E0= -.11712902E+04  d E =-.117129E+04  mag=     2.0000
   2 F= -.11715632E+04 E0= -.11715632E+04  d E =-.117156E+04  mag=     2.0000
   3 F= -.11716860E+04 E0= -.11716860E+04  d E =-.117169E+04  mag=     2.0000
   4 F= -.11715638E+04 E0= -.11715638E+04  d E =-.117156E+04  mag=     2.0000
   5 F= -.11717816E+04 E0= -.11717816E+04  d E =-.117178E+04  mag=     2.0000
   6 F= -.11717898E+04 E0= -.11717898E+04  d E =-.117179E+04  mag=     2.0000
   7 F= -.11717924E+04 E0= -.11717924E+04  d E =-.117179E+04  mag=     2.0000
   8 F= -.11717763E+04 E0= -.11717763E+04  d E =-.117178E+04  mag=     2.0000
   9 F= -.11717713E+04 E0= -.11717713E+04  d E =-.117177E+04  mag=     2.0000
  10 F= -.11717857E+04 E0= -.11717857E+04  d E =-.117179E+04  mag=     2.0000
  11 F= -.11716769E+04 E0= -.11716769E+04  d E =-.117168E+04  mag=     2.0000
  12 F= -.11718101E+04 E0= -.11718101E+04  d E =-.117181E+04  mag=     2.0000
  13 F= -.11718154E+04 E0= -.11718154E+04  d E =-.117182E+04  mag=     2.0000
  14 F= -.11716799E+04 E0= -.11716799E+04  d E =-.117168E+04  mag=     2.0000
  15 F= -.11718156E+04 E0= -.11718156E+04  d E =-.117182E+04  mag=     2.0000
  16 F= -.11718140E+04 E0= -.11718140E+04  d E =-.117181E+04  mag=     2.0000
  17 F= -.11718018E+04 E0= -.11718018E+04  d E =-.117180E+04  mag=     2.0000
  18 F= -.11718090E+04 E0= -.11718090E+04  d E =-.117181E+04  mag=     2.0000
  19 F= -.11717765E+04 E0= -.11717765E+04  d E =-.117178E+04  mag=     2.0000
   1 F= -.11718102E+04 E0= -.11718102E+04  d E =-.235637E-13  mag=     2.0000

       N       E                     dE             d eps       ncg     rms          rms(c)
DAV:   1    -0.117181014872E+04   -0.11718E+04   -0.52850E-04   704   0.105E-01    0.717E-02
DAV:   2    -0.117181016963E+04   -0.20916E-04   -0.22981E-04   696   0.419E-02    0.444E-02
DAV:   3    -0.117181017473E+04   -0.51015E-05   -0.67193E-05   680   0.207E-02
   1 F= -.11718102E+04 E0= -.11718102E+04  d E =-.235637E-13  mag=     2.0000

  free  energy   TOTEN  =     -1171.81017473 eV
  energy  without entropy=    -1171.81017473  energy(sigma->0) =    -1171.81017473
```

It has 2 holes more than the nominal charges would give. It started from the perfect crystal's positions, with the bonds round one or two ions bent to hold the extra charge, slightly shaken. In 21 steps F fell by 1.25 eV, E0 ended at −1171.8102 eV, and the largest force ended at 0.059 eV/Å. The cell's moment is 2.00 μB, against 0.00 without the defect. The relaxation and the second sampling of k took 176 min of wall time on 16 CPU cores.

Its atoms are Cl 1 to 48, Co 49 to 56, Rb 57 to 64, Cs 65 to 72 and Tl 73 to 79. These are the relaxed atoms nearest to the defect, and any others that moved far, with the moments that VASP found in their spheres.

| Atom | From the defect (Å) | Offset x, y, z (Å) | Moved (Å) | Moment (μB) |
|---|---|---|---|---|
| Cl21 | 2.31 | −0.08 −0.08 2.31 | 0.56 | 0.39 |
| Cl5 | 2.32 | 0.03 0.10 −2.32 | 0.55 | 0.39 |
| Cl12 | 2.37 | 0.60 2.07 0.97 | 0.45 | 0.39 |
| Cl10 | 2.39 | −0.62 −2.08 −0.99 | 0.44 | 0.39 |
| Cl39 | 2.95 | 2.82 −0.86 −0.08 | 0.20 | −0.22 |
| Cl31 | 3.16 | −3.05 0.80 0.06 | 0.38 | 0.21 |
| Rb62 | 4.19 | −0.88 3.59 −1.97 | 0.37 | 0.00 |
| Rb63 | 4.23 | 0.88 −3.63 1.99 | 0.32 | 0.00 |
| Rb61 | 4.31 | 3.21 1.50 −2.46 | 0.11 | 0.00 |
| Rb64 | 4.32 | −3.21 −1.48 2.48 | 0.08 | 0.00 |
| Cs68 | 4.43 | 3.21 0.79 2.95 | 0.06 | 0.00 |
| Cs65 | 4.48 | −3.24 −0.80 −2.98 | 0.10 | 0.00 |
| Tl73 | 4.62 | 0.88 −2.37 −3.87 | 0.14 | 0.00 |
| Tl74 | 4.66 | −0.84 2.36 3.93 | 0.12 | −0.01 |
| Co56 | 4.72 | 3.89 −2.44 −1.06 | 0.17 | −2.95 |

These pairs are much closer than any of their kind in the perfect crystal: Cl–Cl at 2.62 Å and Cl–Cl at 2.63 Å.

VASP's levels round the last filled one were these, in eV.

```
 spin component 1
 k-point     1 :       0.2300   -0.2300    0.2500
  band No.  band energies     occupation
    309      -0.5023      1.00000
    310      -0.4935      1.00000
    311      -0.4190      1.00000
    312      -0.3955      1.00000
    313      -0.3676      1.00000
    314      -0.2955      1.00000
    315       0.3247      0.00000
    316       0.5420      0.00000
    317       0.9667      0.00000
    318       1.7246      0.00000
    319       1.8615      0.00000
    320       1.8967      0.00000
 spin component 2
 k-point     1 :       0.2300   -0.2300    0.2500
  band No.  band energies     occupation
    307      -0.5102      1.00000
    308      -0.5016      1.00000
    309      -0.4167      1.00000
    310      -0.3981      1.00000
    311      -0.3714      1.00000
    312      -0.2982      1.00000
    313       0.3268      0.00000
    314       0.6533      0.00000
    315       0.7385      0.00000
    316       0.8577      0.00000
    317       0.9195      0.00000
    318       1.8380      0.00000
```

The mean potential at the atoms differs from the perfect cell's so that +0.227 eV is added to each, and the perfect cell's highest filled level, −0.230 eV, is taken away. The shares are from VASP's projections on the atoms.

| Spin | Band | Level (eV) | Filling | Atoms spanned | Largest shares |
|---|---|---|---|---|---|
| up | 314 | 0.16 | 1.00 | 4.4 | Co51 39%, Co52 24%, Cl6 6% |
| up | 315 | 0.78 | 0.00 | 1.5 | Co56 81%, Cl44 6%, Cl39 5% |
| up | 316 | 1.00 | 0.00 | 1.9 | Co56 70%, Cl39 8%, Cl44 7% |
| up | 317 | 1.42 | 0.00 | 1.6 | Co56 79%, Cl39 7%, Cl44 6% |
| down | 312 | 0.16 | 1.00 | 4.6 | Co50 35%, Co49 28%, Cl18 6% |
| down | 313 | 0.78 | 0.00 | 1.5 | Co53 82%, Cl42 5%, Cl31 4% |
| down | 314 | 1.11 | 0.00 | 1.8 | Co53 74%, Cl28 8%, Cl42 7% |
| down | 315 | 1.20 | 0.00 | 1.9 | Co53 72%, Cl31 9%, Cl47 8% |
| down | 316 | 1.32 | 0.00 | 3.6 | Cl10 35%, Cl5 35%, Cl12 12% |
| down | 317 | 1.38 | 0.00 | 3.7 | Cl12 34%, Cl21 34%, Cl5 13% |

VASP's potentials at the atoms were these, in eV.

```
       1 -97.1269       2 -97.1842       3 -97.5736       4 -97.3272       5 -97.4914
       6 -97.1744       7 -97.5328       8 -97.0021       9 -97.5746      10 -97.3777
      11 -96.9895      12 -97.3733      13 -97.3198      14 -97.0409      15 -97.5473
      16 -97.1227      17 -97.5763      18 -97.0299      19 -97.5668      20 -96.8274
      21 -97.5025      22 -97.2949      23 -96.8477      24 -97.3095      25 -97.2220
      26 -97.2286      27 -97.6490      28 -98.1011      29 -97.5301      30 -97.2510
      31 -97.8662      32 -97.0558      33 -97.6106      34 -97.4611      35 -97.0620
      36 -97.4498      37 -98.0430      38 -97.9887      39 -97.9734      40 -97.1974
      41 -97.6290      42 -98.1640      43 -97.6492      44 -98.1296      45 -97.5256
      46 -97.4316      47 -98.0094      48 -97.4130      49 -92.7084      50 -92.7094
      51 -92.7034      52 -92.7136      53 -95.0998      54 -92.7630      55 -92.7626
      56 -95.1346      57 -15.5585      58 -15.6439      59 -15.6672      60 -15.5952
      61 -15.6313      62 -15.8364      63 -15.7751      64 -15.6000      65 -54.3716
      66 -54.6192      67 -54.6238      68 -54.4202      69 -54.5479      70 -54.7865
      71 -54.8226      72 -54.5296      73 -93.6656      74 -93.6754      75 -94.5992
      76 -93.5899      77 -93.5896      78 -94.6014      79 -94.6712
```

Co56, 4.7 Å away, lies 2.3 V from the far atoms' median. So the alignment leaves out Cl44. Co53, 4.8 Å away, lies 2.2 V from the far atoms' median. So the alignment leaves out Cl47.

The point-charge model gives +0.202 eV for the images. Beyond 6.31 Å the 41 remaining far atoms' potentials differ from the model's by +0.162 V, with a scatter of 0.055 V. So E_corr = 0.202 − (+1)(0.162) = +0.040 eV.

E_defect − E_perfect = −1171.8102 − (−1229.9549) = 58.145 eV.

With the second sampling of k the same atoms gave this.

```
   1 F= -.11716908E+04 E0= -.11716908E+04  d E =-.341762E-14  mag=     2.0000
```

There the difference is −1171.6908 − (−1229.9487) = 58.258 eV. The error bar is √(0.113² + 0.055² + 0.011²), which is rounded to 0.13 eV.

Against the pure elements, with E_F = 0, E_f = 58.145 + (0.040) + (−52.817) + (+1)(−0.224) = 5.14 ± 0.13 eV. It becomes 5.14 + (−1.56) = 3.59 eV when fixed by the rival phases. The first start shown for this charge has a formation energy lower by 0.834 eV, and that one counts.

##### Charge 0, from the atoms of charge −1

VASP printed this energy after each step of the relaxation, in eV, and then these last iterations.

```
   1 F= -.11741205E+04 E0= -.11741133E+04  d E =-.143966E-01  mag=     0.1792
   1 F= -.11741756E+04 E0= -.11741689E+04  d E =-.117418E+04  mag=     0.2800
   2 F= -.11741585E+04 E0= -.11741528E+04  d E =-.117416E+04  mag=     0.3859
   3 F= -.11740084E+04 E0= -.11740029E+04  d E =-.117401E+04  mag=     0.4385
   4 F= -.11741519E+04 E0= -.11741467E+04  d E =-.117415E+04  mag=     0.4557
   5 F= -.11741052E+04 E0= -.11741000E+04  d E =-.117411E+04  mag=     0.4618
   6 F= -.11739499E+04 E0= -.11739446E+04  d E =-.117395E+04  mag=     0.4067
   7 F= -.11741022E+04 E0= -.11740973E+04  d E =-.117410E+04  mag=     0.5147
   8 F= -.11741246E+04 E0= -.11741202E+04  d E =-.117412E+04  mag=     0.5137
   9 F= -.11741396E+04 E0= -.11741351E+04  d E =-.117414E+04  mag=     0.5134
  10 F= -.11741553E+04 E0= -.11741514E+04  d E =-.117416E+04  mag=     0.5950
  11 F= -.11740664E+04 E0= -.11740617E+04  d E =-.117407E+04  mag=     0.6298
  12 F= -.11741893E+04 E0= -.11741849E+04  d E =-.117419E+04  mag=     0.5786
  13 F= -.11741399E+04 E0= -.11741353E+04  d E =-.117414E+04  mag=     0.5240
  14 F= -.11741918E+04 E0= -.11741874E+04  d E =-.117419E+04  mag=     0.5197
  15 F= -.11741446E+04 E0= -.11741402E+04  d E =-.117414E+04  mag=     0.5156
  16 F= -.11741962E+04 E0= -.11741917E+04  d E =-.117420E+04  mag=     0.4999
  17 F= -.11741927E+04 E0= -.11741883E+04  d E =-.117419E+04  mag=     0.5116
  18 F= -.11741981E+04 E0= -.11741937E+04  d E =-.117420E+04  mag=     0.5236
  19 F= -.11742060E+04 E0= -.11742019E+04  d E =-.117421E+04  mag=     0.5731
  20 F= -.11742083E+04 E0= -.11742044E+04  d E =-.117421E+04  mag=     0.6054
  21 F= -.11742060E+04 E0= -.11742019E+04  d E =-.117421E+04  mag=     0.5727
  22 F= -.11742093E+04 E0= -.11742055E+04  d E =-.117421E+04  mag=     0.6256
  23 F= -.11742038E+04 E0= -.11742000E+04  d E =-.117420E+04  mag=     0.6261
  24 F= -.11737361E+04 E0= -.11737335E+04  d E =-.117374E+04  mag=     0.7823
  25 F= -.11741895E+04 E0= -.11741864E+04  d E =-.117419E+04  mag=     0.7211
  26 F= -.11739915E+04 E0= -.11739894E+04  d E =-.117399E+04  mag=     0.8366
   1 F= -.11741972E+04 E0= -.11741941E+04  d E =-.605226E-02  mag=     0.7209

       N       E                     dE             d eps       ncg     rms          rms(c)
DAV:   1    -0.117421998907E+04   -0.11742E+04   -0.13575E-02  1120   0.282E-01    0.568E+00
DAV:   2    -0.117419742239E+04    0.22567E-01   -0.13511E-02  1096   0.506E-01    0.402E+00
DAV:   3    -0.117419715842E+04    0.26397E-03   -0.20891E-03   848   0.263E-01
   1 F= -.11741972E+04 E0= -.11741941E+04  d E =-.605226E-02  mag=     0.7209

  free  energy   TOTEN  =     -1174.19715842 eV
  energy  without entropy=    -1174.19110615  energy(sigma->0) =    -1174.19413229
```

It has 1 hole more than the nominal charges would give. It started from an earlier relaxed structure of charge −1, whose atoms had ended in other places. In 28 steps F fell by 0.08 eV, E0 ended at −1174.1941 eV, and the largest force ended at 0.234 eV/Å. The cell's moment is 0.74 μB, against 0.00 without the defect. The relaxation and the second sampling of k took 187 min of wall time on 16 CPU cores.

Its atoms are Cl 1 to 48, Co 49 to 56, Rb 57 to 64, Cs 65 to 72 and Tl 73 to 79. These are the relaxed atoms nearest to the defect, and any others that moved far, with the moments that VASP found in their spheres.

| Atom | From the defect (Å) | Offset x, y, z (Å) | Moved (Å) | Moment (μB) |
|---|---|---|---|---|
| Cl37 | 3.06 | 2.92 0.63 0.67 | 0.07 | −0.06 |
| Cl28 | 3.13 | 0.76 −0.87 −2.90 | 0.09 | 0.08 |
| Cl32 | 3.31 | 1.06 2.70 −1.61 | 0.18 | 0.20 |
| Cl26 | 3.40 | −2.29 1.28 −2.16 | 0.22 | 0.16 |
| Cl5 | 3.45 | −0.88 2.97 1.52 | 0.07 | 0.00 |
| Cl24 | 3.65 | −0.89 −3.49 −0.58 | 0.05 | 0.00 |
| Co54 | 3.90 | −0.99 3.04 −2.24 | 0.07 | 2.94 |
| Cl10 | 3.90 | −1.76 0.01 3.48 | 0.18 | 0.00 |
| Co56 | 3.90 | 2.76 −0.19 2.76 | 0.08 | −2.72 |
| Cl38 | 4.02 | 1.50 −1.99 3.15 | 0.07 | −0.07 |
| Cl35 | 4.13 | 2.73 −3.01 −0.76 | 0.08 | −0.05 |
| Tl73 | 4.21 | 3.61 −0.35 −2.14 | 0.18 | 0.00 |
| Cs65 | 4.34 | −3.97 1.41 1.00 | 0.13 | 0.00 |
| Cl39 | 4.56 | 1.77 1.59 3.89 | 0.05 | −0.04 |

VASP's levels round the last filled one were these, in eV.

```
 spin component 1
 k-point     1 :       0.2300   -0.2300    0.2500
  band No.  band energies     occupation
    309      -0.4826      1.00000
    310      -0.4630      1.00000
    311      -0.4526      1.00000
    312      -0.4073      1.00000
    313      -0.3791      1.00000
    314      -0.2810      0.86783
    315       1.6977      0.00000
    316       1.8296      0.00000
    317       1.9538      0.00000
    318       2.0200      0.00000
    319       3.0133      0.00000
    320       3.0598      0.00000
 spin component 2
 k-point     1 :       0.2300   -0.2300    0.2500
  band No.  band energies     occupation
    308      -0.5809      1.00000
    309      -0.5711      1.00000
    310      -0.4881      1.00000
    311      -0.4465      1.00000
    312      -0.4318      1.00000
    313      -0.3783      1.00000
    314      -0.2494      0.13217
    315       1.5681      0.00000
    316       1.6834      0.00000
    317       1.8225      0.00000
    318       1.8603      0.00000
    319       1.9573      0.00000
```

The mean potential at the atoms differs from the perfect cell's so that +0.188 eV is added to each, and the perfect cell's highest filled level, −0.230 eV, is taken away. The shares are from VASP's projections on the atoms.

| Spin | Band | Level (eV) | Filling | Atoms spanned | Largest shares |
|---|---|---|---|---|---|
| up | 314 | 0.14 | 0.87 | 2.5 | Co56 62%, Cl38 10%, Cl37 9% |
| up | 315 | 2.12 | 0.00 | 5.1 | Tl79 39%, Cl41 11%, Cl33 11% |
| down | 313 | 0.04 | 1.00 | 4.6 | Co50 38%, Co49 24%, Cl2 6% |
| down | 314 | 0.17 | 0.13 | 2.5 | Co54 61%, Cl32 10%, Cl26 8% |
| down | 315 | 1.99 | 0.00 | 2.1 | Co54 68%, Tl79 8%, Cl32 5% |

E_defect − E_perfect = −1174.1941 − (−1229.9549) = 55.761 eV.

With the second sampling of k the same atoms gave this.

```
   1 F= -.11741756E+04 E0= -.11741755E+04  d E =-.218801E-03  mag=     1.0000
```

There the difference is −1174.1755 − (−1229.9487) = 55.773 eV. The error bar is √(0.012² + 0.018²), which is rounded to 0.02 eV.

Against the pure elements, with E_F = 0, E_f = 55.761 + (−52.817) = 2.94 ± 0.02 eV. It becomes 2.94 + (−1.56) = 1.39 eV when fixed by the rival phases.

##### Charge 0, another start

VASP printed this energy after each step of the relaxation, in eV, and then these last iterations.

```
   1 F= -.11706727E+04 E0= -.11706708E+04  d E =-.380627E-02  mag=     0.8921
   1 F= -.11700441E+04 E0= -.11700441E+04  d E =-.117004E+04  mag=    -7.8376
   2 F= -.11709337E+04 E0= -.11709337E+04  d E =-.117093E+04  mag=    -8.1846
   1 F= -.11712643E+04 E0= -.11712632E+04  d E =-.215622E-02  mag=     1.0000
   1 F= -.11714132E+04 E0= -.11714124E+04  d E =-.166512E-02  mag=     1.0000
   1 F= -.11715074E+04 E0= -.11715065E+04  d E =-.181232E-02  mag=     1.0000
   1 F= -.11715728E+04 E0= -.11715726E+04  d E =-.483718E-03  mag=     0.9986
   1 F= -.11715004E+04 E0= -.11715004E+04  d E =-.528610E-07  mag=    -0.9993
   1 F= -.11716376E+04 E0= -.11716376E+04  d E =-.141091E-06  mag=    -0.9985
   1 F= -.11716873E+04 E0= -.11716873E+04  d E =-.234293E-08  mag=     1.0000

       N       E                     dE             d eps       ncg     rms          rms(c)
DAV:   1    -0.117168744203E+04   -0.11717E+04   -0.33167E-03   840   0.105E-01    0.260E-01
DAV:   2    -0.117168734922E+04    0.92814E-04   -0.36042E-04   660   0.491E-02    0.205E-01
DAV:   3    -0.117168733692E+04    0.12296E-04   -0.11066E-04   660   0.211E-02
   1 F= -.11716873E+04 E0= -.11716873E+04  d E =-.234293E-08  mag=     1.0000

  free  energy   TOTEN  =     -1171.68733692 eV
  energy  without entropy=    -1171.68733692  energy(sigma->0) =    -1171.68733692
```

It has 1 hole more than the nominal charges would give. It started from PET-MAD's structure, with the bonds round one or two ions bent to hold the extra charge, slightly shaken. In 10 steps F fell by 1.01 eV, E0 ended at −1171.6873 eV, and the largest force ended at 0.285 eV/Å. The cell's moment is 1.00 μB, against 0.00 without the defect. The relaxation and the second sampling of k took 352 min of wall time on 60 CPU cores.

Its atoms are Cl 1 to 48, Co 49 to 56, Rb 57 to 64, Cs 65 to 72 and Tl 73 to 79. These are the relaxed atoms nearest to the defect, and any others that moved far, with the moments that VASP found in their spheres.

| Atom | From the defect (Å) | Offset x, y, z (Å) | Moved (Å) | Moment (μB) |
|---|---|---|---|---|
| Cl5 | 2.29 | 0.02 0.10 −2.29 | 0.56 | 0.39 |
| Cl10 | 2.44 | −0.58 −2.14 −1.03 | 0.46 | 0.38 |
| Cl12 | 2.71 | 0.66 2.48 0.86 | 0.30 | 0.07 |
| Cl21 | 2.73 | −0.06 −0.59 2.66 | 0.20 | 0.01 |
| Cl31 | 2.87 | −2.74 0.82 0.21 | 0.16 | 0.18 |
| Cl39 | 2.90 | 2.76 −0.87 −0.13 | 0.18 | −0.22 |
| Tl74 | 3.94 | −0.70 2.00 3.32 | 0.73 | 0.04 |
| Rb62 | 4.07 | −0.84 3.54 −1.83 | 0.50 | 0.00 |
| Rb63 | 4.19 | 0.91 −3.57 2.00 | 0.37 | 0.00 |
| Rb61 | 4.23 | 3.13 1.58 −2.37 | 0.22 | 0.00 |
| Cs68 | 4.25 | 3.08 0.81 2.81 | 0.14 | 0.00 |
| Rb64 | 4.35 | −3.16 −1.52 2.58 | 0.12 | 0.00 |
| Cs65 | 4.39 | −3.23 −0.78 −2.87 | 0.11 | 0.00 |
| Co56 | 4.70 | 3.86 −2.42 −1.16 | 0.13 | −2.95 |
| Co53 | 4.71 | −3.89 2.41 1.14 | 0.16 | 2.90 |
| Cl42 | 5.14 | −2.71 4.27 0.89 | 0.31 | 0.14 |

These pairs are much closer than any of their kind in the perfect crystal: Cl–Cl at 2.64 Å.

VASP's levels round the last filled one were these, in eV.

```
 spin component 1
 k-point     1 :       0.2300   -0.2300    0.2500
  band No.  band energies     occupation
    309      -0.4796      1.00000
    310      -0.4364      1.00000
    311      -0.4260      1.00000
    312      -0.3864      1.00000
    313      -0.3614      1.00000
    314      -0.2651      1.00000
    315       0.2583      0.00000
    316       0.4228      0.00000
    317       1.2797      0.00000
    318       1.5265      0.00000
    319       1.8150      0.00000
    320       1.8629      0.00000
 spin component 2
 k-point     1 :       0.2300   -0.2300    0.2500
  band No.  band energies     occupation
    308      -0.5105      1.00000
    309      -0.4802      1.00000
    310      -0.4339      1.00000
    311      -0.4128      1.00000
    312      -0.3938      1.00000
    313      -0.1734      1.00000
    314      -0.0165      0.00000
    315       0.8633      0.00000
    316       1.3777      0.00000
    317       1.7110      0.00000
    318       1.8078      0.00000
    319       1.8683      0.00000
```

The mean potential at the atoms differs from the perfect cell's so that +0.206 eV is added to each, and the perfect cell's highest filled level, −0.230 eV, is taken away. The shares are from VASP's projections on the atoms.

| Spin | Band | Level (eV) | Filling | Atoms spanned | Largest shares |
|---|---|---|---|---|---|
| up | 314 | 0.17 | 1.00 | 6 | Co55 30%, Tl74 17%, Cl12 14% |
| up | 315 | 0.69 | 0.00 | 1.5 | Co56 82%, Cl44 4%, Cl39 4% |
| up | 316 | 0.86 | 0.00 | 2.1 | Co56 66%, Cl39 9%, Cl44 8% |
| up | 317 | 1.72 | 0.00 | 1.5 | Co56 82%, Cl39 7%, Cl44 5% |
| up | 318 | 1.96 | 0.00 | 1.4 | Co56 83%, Cl37 5%, Cl38 5% |
| down | 313 | 0.26 | 1.00 | 6.3 | Tl74 22%, Co53 20%, Cl12 20% |
| down | 314 | 0.42 | 0.00 | 2.6 | Co53 61%, Cl12 8%, Tl74 6% |
| down | 315 | 1.30 | 0.00 | 2.2 | Cl5 48%, Cl10 48% |
| down | 316 | 1.81 | 0.00 | 1.7 | Co53 77%, Cl31 6%, Cl47 6% |

E_defect − E_perfect = −1171.6873 − (−1229.9549) = 58.268 eV.

With the second sampling of k the same atoms gave this.

```
   1 F= -.11716815E+04 E0= -.11716815E+04  d E =-.761040E-09  mag=     1.0000
```

There the difference is −1171.6815 − (−1229.9487) = 58.267 eV. The error bar is √(0.000² + 0.115²), which is rounded to 0.12 eV.

Against the pure elements, with E_F = 0, E_f = 58.268 + (−52.817) = 5.45 ± 0.12 eV. It becomes 5.45 + (−1.56) = 3.90 eV when fixed by the rival phases. The first start shown for this charge has a formation energy lower by 2.507 eV, and that one counts.

##### Charge −1, from Tl1

VASP printed this energy after each step of the relaxation, in eV, and then these last iterations.

```
   1 F= -.11742160E+04 E0= -.11742160E+04  d E =-.196620E-20  mag=     0.0011
   1 F= -.11743775E+04 E0= -.11743775E+04  d E =-.117438E+04  mag=    -0.0000
   2 F= -.11744498E+04 E0= -.11744498E+04  d E =-.117445E+04  mag=    -0.0000
   3 F= -.11744558E+04 E0= -.11744558E+04  d E =-.117446E+04  mag=    -0.0000
   4 F= -.11744592E+04 E0= -.11744592E+04  d E =-.117446E+04  mag=    -0.0000
   1 F= -.11744600E+04 E0= -.11744600E+04  d E =-.647572E-21  mag=    -0.0000

       N       E                     dE             d eps       ncg     rms          rms(c)
...
DAV:   7    -0.117446177120E+04    0.43965E-02   -0.59858E-03  1695   0.307E-01    0.165E-01
DAV:   8    -0.117446090929E+04    0.86191E-03   -0.44131E-03  1710   0.167E-01    0.142E-01
DAV:   9    -0.117446071460E+04    0.19469E-03   -0.17443E-03  1530   0.925E-02    0.140E-01
DAV:  10    -0.117446047228E+04    0.24232E-03   -0.11696E-04   705   0.767E-02    0.910E-02
DAV:  11    -0.117446009898E+04    0.37330E-03   -0.84336E-04  1350   0.135E-01    0.517E-02
DAV:  12    -0.117446000915E+04    0.89829E-04   -0.88061E-04  1305   0.804E-02
   1 F= -.11744600E+04 E0= -.11744600E+04  d E =-.647572E-21  mag=    -0.0000

  free  energy   TOTEN  =     -1174.46000915 eV
  energy  without entropy=    -1174.46000915  energy(sigma->0) =    -1174.46000915
```

At this charge every ion could keep its nominal one. It started from the perfect crystal's positions, slightly shaken. In 6 steps F fell by 0.24 eV, E0 ended at −1174.4600 eV, and the largest force ended at 0.032 eV/Å. The cell's moment is 0.00 μB, against 0.00 without the defect. The relaxation and the second sampling of k took 12 min of wall time on 60 CPU cores.

Its atoms are Cl 1 to 48, Co 49 to 56, Rb 57 to 64, Cs 65 to 72 and Tl 73 to 79. These are the relaxed atoms nearest to the defect, and any others that moved far, with the moments that VASP found in their spheres.

| Atom | From the defect (Å) | Offset x, y, z (Å) | Moved (Å) | Moment (μB) |
|---|---|---|---|---|
| Cl37 | 3.08 | 2.95 0.57 0.67 | 0.00 | −0.05 |
| Cl28 | 3.16 | 0.77 −0.93 −2.92 | 0.04 | 0.05 |
| Cl32 | 3.33 | 1.05 2.75 −1.55 | 0.20 | 0.05 |
| Cl5 | 3.47 | −0.90 2.98 1.53 | 0.08 | 0.00 |
| Cl26 | 3.48 | −2.47 1.27 −2.10 | 0.17 | 0.04 |
| Cl24 | 3.65 | −0.90 −3.49 −0.57 | 0.05 | 0.00 |
| Cl10 | 3.83 | −1.75 −0.03 3.41 | 0.10 | 0.00 |
| Co54 | 3.88 | −1.05 3.01 −2.22 | 0.04 | 2.68 |
| Co56 | 3.94 | 2.79 −0.23 2.77 | 0.05 | −2.69 |
| Cl38 | 4.08 | 1.52 −2.03 3.20 | 0.13 | −0.04 |
| Cl35 | 4.17 | 2.77 −3.02 −0.77 | 0.10 | −0.05 |
| Tl73 | 4.18 | 3.57 −0.32 −2.14 | 0.22 | 0.00 |
| Cs65 | 4.34 | −3.97 1.46 0.98 | 0.13 | 0.00 |
| Cs72 | 4.52 | −2.53 −1.86 −3.24 | 0.07 | 0.00 |

VASP's levels round the last filled one were these, in eV.

```
 spin component 1
 k-point     1 :       0.2300   -0.2300    0.2500
  band No.  band energies     occupation
    309      -0.5309      1.00000
    310      -0.5285      1.00000
    311      -0.4595      1.00000
    312      -0.4263      1.00000
    313      -0.3610      1.00000
    314      -0.2544      1.00000
    315       1.7336      0.00000
    316       1.7937      0.00000
    317       1.8854      0.00000
    318       2.0519      0.00000
    319       3.0182      0.00000
    320       3.0647      0.00000
 spin component 2
 k-point     1 :       0.2300   -0.2300    0.2500
  band No.  band energies     occupation
    309      -0.5225      1.00000
    310      -0.4527      1.00000
    311      -0.4149      1.00000
    312      -0.3412      1.00000
    313      -0.2622      1.00000
    314      -0.1812      1.00000
    315       1.7340      0.00000
    316       1.7940      0.00000
    317       1.8874      0.00000
    318       2.0517      0.00000
    319       3.0280      0.00000
    320       3.0607      0.00000
```

The mean potential at the atoms differs from the perfect cell's so that +0.143 eV is added to each, and the perfect cell's highest filled level, −0.230 eV, is taken away. The shares are from VASP's projections on the atoms.

| Spin | Band | Level (eV) | Filling | Atoms spanned | Largest shares |
|---|---|---|---|---|---|
| up | 314 | 0.12 | 1.00 | 2.6 | Co56 60%, Cl37 10%, Cl38 9% |
| up | 315 | 2.11 | 0.00 | 13.1 | Tl78 16%, Tl79 15%, Tl75 11% |
| down | 313 | 0.11 | 1.00 | 3.8 | Co54 45%, Cl32 16%, Co53 15% |
| down | 314 | 0.19 | 1.00 | 2.9 | Co54 55%, Cl32 14%, Cl26 10% |
| down | 315 | 2.11 | 0.00 | 13 | Tl78 16%, Tl79 15%, Tl75 11% |

VASP's potentials at the atoms were these, in eV.

```
       1 -97.2743       2 -97.3704       3 -97.7341       4 -97.5346       5 -97.4212
       6 -97.3526       7 -97.7356       8 -97.2358       9 -97.6269      10 -97.3249
      11 -97.2183      12 -97.3471      13 -97.5382      14 -97.2005      15 -97.7407
      16 -97.2698      17 -97.6193      18 -97.1764      19 -97.7214      20 -97.0381
      21 -97.4909      22 -97.5234      23 -97.0114      24 -97.4616      25 -97.0952
      26 -96.9354      27 -97.6810      28 -97.1183      29 -97.7135      30 -97.2381
      31 -97.5329      32 -96.6426      33 -97.7295      34 -97.5965      35 -97.0728
      36 -97.5934      37 -97.0216      38 -96.9931      39 -97.5622      40 -97.2353
      41 -97.7301      42 -97.0755      43 -97.6979      44 -96.9033      45 -97.7126
      46 -97.4348      47 -96.9281      48 -97.4300      49 -92.8465      50 -92.8721
      51 -92.8642      52 -92.8681      53 -92.6589      54 -92.5878      55 -92.7866
      56 -92.6338      57 -15.6918      58 -15.7162      59 -15.6334      60 -15.6940
      61 -15.5201      62 -15.6821      63 -15.6860      64 -15.6214      65 -54.5544
      66 -54.8056      67 -54.8222      68 -54.5976      69 -54.5953      70 -54.6655
      71 -54.7806      72 -54.5347      73 -93.5530      74 -94.5913      75 -94.7501
      76 -93.8913      77 -93.8844      78 -94.8119      79 -94.7682
```

The point-charge model gives +0.202 eV for the images. Beyond 6.31 Å the 48 far atoms' potentials differ from the model's by +0.130 V, with a scatter of 0.045 V. So E_corr = 0.202 − (−1)(0.130) = +0.332 eV.

E_defect − E_perfect = −1174.4600 − (−1229.9549) = 55.495 eV.

With the second sampling of k the same atoms gave this.

```
   1 F= -.11744454E+04 E0= -.11744454E+04  d E =-.947868E-23  mag=     0.0001
```

There the difference is −1174.4454 − (−1229.9487) = 55.503 eV. The error bar is √(0.008² + 0.045² + 0.001²), which is rounded to 0.05 eV.

Against the pure elements, with E_F = 0, E_f = 55.495 + (0.332) + (−52.817) + (−1)(−0.224) = 3.23 ± 0.05 eV. It becomes 3.23 + (−1.56) = 1.68 eV when fixed by the rival phases.

##### Charge −1, another start, from the atoms of charge 0

VASP printed this energy after each step of the relaxation, in eV, and then these last iterations.

```
   1 F= -.11716002E+04 E0= -.11715946E+04  d E =-.112834E-01  mag=    -1.0399
   1 F= -.11718069E+04 E0= -.11718016E+04  d E =-.106057E-01  mag=     1.2067
   1 F= -.11718839E+04 E0= -.11718788E+04  d E =-.102453E-01  mag=     1.3834
   1 F= -.11717136E+04 E0= -.11717136E+04  d E =-.806564E-08  mag=    -0.0009
   1 F= -.11717297E+04 E0= -.11717297E+04  d E =-.223270E-08  mag=     0.0002
   1 F= -.11717745E+04 E0= -.11717745E+04  d E =-.545864E-08  mag=     0.0000
   1 F= -.11718134E+04 E0= -.11718134E+04  d E =-.783931E-07  mag=     0.0000
   1 F= -.11719557E+04 E0= -.11719528E+04  d E =-.572448E-02  mag=    -0.3812
   1 F= -.11720288E+04 E0= -.11720288E+04  d E =-.488917E-14  mag=    -2.0003
   1 F= -.11718571E+04 E0= -.11718571E+04  d E =-.508261E-21  mag=     8.0202
   1 F= -.11709798E+04 E0= -.11709798E+04  d E =-.101649E-13  mag=     2.0028
   1 F= -.11709707E+04 E0= -.11709707E+04  d E =-.272562E-11  mag=     4.0026
   1 F= -.11696627E+04 E0= -.11696627E+04  d E =-.431607E-21  mag=     2.0005
   1 F= -.11701558E+04 E0= -.11701558E+04  d E =-.598319E-20  mag=    -1.9710
   1 F= -.11720880E+04 E0= -.11720880E+04  d E =-.463128E-13  mag=     2.0000
   1 F= -.11721419E+04 E0= -.11721419E+04  d E =-.754480E-13  mag=     2.0000
   1 F= -.11721792E+04 E0= -.11721792E+04  d E =-.180063E-12  mag=     2.0000
   1 F= -.11721867E+04 E0= -.11721867E+04  d E =-.473719E-32  mag=     2.0000
   1 F= -.11721899E+04 E0= -.11721899E+04  d E =-.724089E-32  mag=     2.0000
   1 F= -.11719411E+04 E0= -.11719411E+04  d E =-.191142E-22  mag=    -0.0000
   1 F= -.11721896E+04 E0= -.11721896E+04  d E =-.561743E-11  mag=     2.0000
   1 F= -.11721914E+04 E0= -.11721914E+04  d E =-.117219E+04  mag=     2.0000
   2 F= -.11721864E+04 E0= -.11721864E+04  d E =-.117219E+04  mag=     2.0000
   3 F= -.11721914E+04 E0= -.11721914E+04  d E =-.117219E+04  mag=     2.0000
   4 F= -.11721908E+04 E0= -.11721908E+04  d E =-.117219E+04  mag=     2.0000
   5 F= -.11721920E+04 E0= -.11721920E+04  d E =-.117219E+04  mag=     2.0000
   6 F= -.11721925E+04 E0= -.11721925E+04  d E =-.117219E+04  mag=     2.0000
   7 F= -.11721930E+04 E0= -.11721930E+04  d E =-.117219E+04  mag=     2.0000
   8 F= -.11721924E+04 E0= -.11721924E+04  d E =-.117219E+04  mag=     2.0000
   9 F= -.11721935E+04 E0= -.11721935E+04  d E =-.117219E+04  mag=     2.0000
  10 F= -.11721928E+04 E0= -.11721928E+04  d E =-.117219E+04  mag=     2.0000
  11 F= -.11721927E+04 E0= -.11721927E+04  d E =-.117219E+04  mag=     2.0000
  12 F= -.11721923E+04 E0= -.11721923E+04  d E =-.117219E+04  mag=     2.0000
   1 F= -.11721939E+04 E0= -.11721939E+04  d E =-.534014E-21  mag=     2.0000

       N       E                     dE             d eps       ncg     rms          rms(c)
DAV:   1    -0.117219393060E+04   -0.11722E+04   -0.12720E-04   656   0.392E-02    0.221E-02
DAV:   2    -0.117219393534E+04   -0.47345E-05   -0.50314E-05   656   0.207E-02    0.139E-02
DAV:   3    -0.117219393698E+04   -0.16415E-05   -0.14872E-05   656   0.104E-02
   1 F= -.11721939E+04 E0= -.11721939E+04  d E =-.534014E-21  mag=     2.0000

  free  energy   TOTEN  =     -1172.19393698 eV
  energy  without entropy=    -1172.19393698  energy(sigma->0) =    -1172.19393698
```

At this charge every ion could keep its nominal one. It started from an earlier relaxed structure of charge 0, whose atoms had ended in other places. In 34 steps F fell by 0.59 eV, E0 ended at −1172.1939 eV, and the largest force ended at 0.034 eV/Å. The cell's moment is 2.00 μB, against 0.00 without the defect. The last 14 of those steps, a run of their own, and the second sampling of k took 136 min of wall time on 16 CPU cores.

Its atoms are Cl 1 to 48, Co 49 to 56, Rb 57 to 64, Cs 65 to 72 and Tl 73 to 79. These are the relaxed atoms nearest to the defect, and any others that moved far, with the moments that VASP found in their spheres.

| Atom | From the defect (Å) | Offset x, y, z (Å) | Moved (Å) | Moment (μB) |
|---|---|---|---|---|
| Cl5 | 2.21 | 0.15 0.09 −2.20 | 0.61 | 0.38 |
| Cl10 | 2.29 | −0.61 −2.04 −0.85 | 0.37 | 0.39 |
| Cl31 | 2.95 | −2.82 0.86 0.10 | 0.21 | 0.06 |
| Cl21 | 3.12 | −0.15 −0.62 3.06 | 0.62 | 0.02 |
| Cl39 | 3.19 | 3.09 −0.78 −0.16 | 0.40 | −0.05 |
| Cl12 | 3.23 | 0.29 2.70 1.76 | 1.30 | 0.18 |
| Rb62 | 3.71 | −0.87 3.27 −1.51 | 0.93 | 0.00 |
| Rb63 | 4.11 | 1.02 −3.52 1.85 | 0.50 | 0.00 |
| Cs68 | 4.23 | 3.07 0.80 2.79 | 0.14 | 0.00 |
| Rb64 | 4.28 | −3.25 −1.42 2.40 | 0.16 | 0.00 |
| Cs65 | 4.32 | −3.12 −0.75 −2.89 | 0.10 | 0.00 |
| Rb61 | 4.37 | 3.28 1.43 −2.52 | 0.11 | 0.00 |
| Tl74 | 4.47 | −1.06 1.88 3.92 | 0.42 | 0.28 |
| Tl73 | 4.63 | 1.02 −2.37 −3.84 | 0.18 | 0.00 |
| Cl42 | 5.35 | −2.84 4.47 0.74 | 0.50 | 0.05 |
| Cl27 | 5.58 | −1.19 2.47 −4.86 | 0.30 | 0.04 |
| Co55 | 5.74 | −0.02 −0.91 5.67 | 0.52 | −2.70 |
| Cl35 | 5.99 | −2.23 −0.22 5.56 | 0.31 | 0.02 |
| Cl40 | 8.05 | −0.18 −1.63 7.88 | 0.36 | −0.05 |

These pairs are much closer than any of their kind in the perfect crystal: Cl–Cl at 2.63 Å.

VASP's levels round the last filled one were these, in eV.

```
 spin component 1
 k-point     1 :       0.2300   -0.2300    0.2500
  band No.  band energies     occupation
    310      -0.5562      1.00000
    311      -0.5360      1.00000
    312      -0.4328      1.00000
    313      -0.2760      1.00000
    314      -0.2421      1.00000
    315       0.0268      1.00000
    316       1.7063      0.00000
    317       1.8420      0.00000
    318       1.8697      0.00000
    319       2.9393      0.00000
    320       3.0098      0.00000
    321       3.0139      0.00000
 spin component 2
 k-point     1 :       0.2300   -0.2300    0.2500
  band No.  band energies     occupation
    308      -0.5024      1.00000
    309      -0.4852      1.00000
    310      -0.4549      1.00000
    311      -0.3768      1.00000
    312      -0.2952      1.00000
    313      -0.2238      1.00000
    314       0.5571      0.00000
    315       0.8023      0.00000
    316       1.7075      0.00000
    317       1.8409      0.00000
    318       1.8842      0.00000
    319       2.9972      0.00000
```

The mean potential at the atoms differs from the perfect cell's so that +0.140 eV is added to each, and the perfect cell's highest filled level, −0.230 eV, is taken away. The shares are from VASP's projections on the atoms.

| Spin | Band | Level (eV) | Filling | Atoms spanned | Largest shares |
|---|---|---|---|---|---|
| up | 314 | 0.13 | 1.00 | 2.3 | Co56 64%, Cl44 10%, Cl39 9% |
| up | 315 | 0.40 | 1.00 | 6.4 | Tl74 32%, Cl12 15%, Cl35 8% |
| up | 316 | 2.08 | 0.00 | 8.2 | Tl75 26%, Tl78 16%, Cl22 7% |
| down | 313 | 0.15 | 1.00 | 2.6 | Co53 61%, Cl31 9%, Cl42 8% |
| down | 314 | 0.93 | 0.00 | 4.7 | Tl74 38%, Cl12 21%, Cl28 8% |
| down | 315 | 1.17 | 0.00 | 2.2 | Cl10 49%, Cl5 47% |

VASP's potentials at the atoms were these, in eV.

```
       1 -97.3135       2 -97.3023       3 -97.7192       4 -97.5105       5 -97.5548
       6 -97.3511       7 -97.7290       8 -97.1431       9 -97.7310      10 -97.4069
      11 -97.1419      12 -97.0980      13 -97.5258      14 -97.0466      15 -97.7081
      16 -97.3030      17 -97.7207      18 -97.1512      19 -97.7125      20 -97.1085
      21 -97.0010      22 -97.5239      23 -97.0733      24 -97.5708      25 -97.1411
      26 -97.1892      27 -97.7125      28 -97.6510      29 -97.7149      30 -97.3280
      31 -96.8442      32 -97.0264      33 -97.6165      34 -97.6249      35 -97.2529
      36 -97.6339      37 -97.4810      38 -97.0524      39 -96.7983      40 -96.9860
      41 -97.6115      42 -96.9485      43 -97.5337      44 -96.9276      45 -97.7086
      46 -97.2989      47 -96.9898      48 -97.3075      49 -92.8977      50 -92.9077
      51 -92.8975      52 -92.8688      53 -92.5940      54 -92.7275      55 -92.9078
      56 -92.5561      57 -15.5967      58 -15.6969      59 -15.6615      60 -15.6585
      61 -15.6230      62 -15.7581      63 -15.7011      64 -15.6063      65 -54.4567
      66 -54.6523      67 -54.9300      68 -54.4515      69 -54.7138      70 -54.7812
      71 -54.6764      72 -54.7421      73 -93.6339      74 -94.0000      75 -94.8208
      76 -93.8204      77 -93.8460      78 -94.8321      79 -94.6504
```

The point-charge model gives +0.202 eV for the images. Beyond 6.31 Å the 43 far atoms' potentials differ from the model's by +0.115 V, with a scatter of 0.073 V. So E_corr = 0.202 − (−1)(0.115) = +0.317 eV.

E_defect − E_perfect = −1172.1939 − (−1229.9549) = 57.761 eV.

With the second sampling of k the same atoms gave this.

```
   1 F= -.11721849E+04 E0= -.11721849E+04  d E =-.205994E-21  mag=     2.0000
```

There the difference is −1172.1849 − (−1229.9487) = 57.764 eV. The error bar is √(0.003² + 0.073² + 0.001²), which is rounded to 0.07 eV.

Against the pure elements, with E_F = 0, E_f = 57.761 + (0.317) + (−52.817) + (−1)(−0.224) = 5.48 ± 0.07 eV. It becomes 5.48 + (−1.56) = 3.93 eV when fixed by the rival phases. The first start shown for this charge has a formation energy lower by 2.252 eV, and that one counts.

##### Charge −1, another start

VASP printed this energy after each step of the relaxation, in eV, and then these last iterations.

```
   1 F= -.11708391E+04 E0= -.11708376E+04  d E =-.302752E-02  mag=    -1.8292
   1 F= -.11713675E+04 E0= -.11713659E+04  d E =-.319512E-02  mag=    -0.0545
   1 F= -.11715830E+04 E0= -.11715818E+04  d E =-.252955E-02  mag=    -0.0575
   1 F= -.11718309E+04 E0= -.11718309E+04  d E =-.395124E-30  mag=     2.0000
   1 F= -.11718597E+04 E0= -.11718597E+04  d E =-.142583E-17  mag=     1.9998
   1 F= -.11720106E+04 E0= -.11720106E+04  d E =-.215921E-21  mag=     2.0000
   1 F= -.11719986E+04 E0= -.11719986E+04  d E =-.278071E-23  mag=     2.0000
   1 F= -.11720570E+04 E0= -.11720570E+04  d E =-.105485E-21  mag=     2.0000
   1 F= -.11720496E+04 E0= -.11720496E+04  d E =-.193669E-22  mag=     2.0000
   1 F= -.11720834E+04 E0= -.11720834E+04  d E =-.432601E-24  mag=     2.0000
   1 F= -.11720885E+04 E0= -.11720885E+04  d E =-.609446E-24  mag=     2.0000
   1 F= -.11720943E+04 E0= -.11720943E+04  d E =-.296021E-22  mag=     2.0000
   1 F= -.11720940E+04 E0= -.11720940E+04  d E =-.522161E-22  mag=     2.0000

       N       E                     dE             d eps       ncg     rms          rms(c)
...
DAV:  10    -0.117210324966E+04    0.68398E-02   -0.52324E-03  1935   0.320E-01    0.280E-01
DAV:  11    -0.117209475584E+04    0.84938E-02   -0.10670E-02  1905   0.596E-01    0.261E-01
DAV:  12    -0.117209375253E+04    0.10033E-02   -0.14852E-02  1740   0.343E-01    0.253E-01
DAV:  13    -0.117209428487E+04   -0.53234E-03   -0.55239E-03  1260   0.151E-01    0.162E-01
DAV:  14    -0.117209402063E+04    0.26424E-03   -0.52007E-04  1080   0.153E-01    0.123E-01
DAV:  15    -0.117209399898E+04    0.21655E-04   -0.15455E-03  1500   0.111E-01
   1 F= -.11720940E+04 E0= -.11720940E+04  d E =-.522161E-22  mag=     2.0000

  free  energy   TOTEN  =     -1172.09399898 eV
  energy  without entropy=    -1172.09399898  energy(sigma->0) =    -1172.09399898
```

At this charge every ion could keep its nominal one. It started from the perfect crystal's positions, slightly shaken. In 13 steps F fell by 1.25 eV, E0 ended at −1172.0940 eV, and the largest force ended at 0.067 eV/Å. The cell's moment is 2.00 μB, against 0.00 without the defect. The relaxation and the second sampling of k took 86 min of wall time on 60 CPU cores.

Its atoms are Cl 1 to 48, Co 49 to 56, Rb 57 to 64, Cs 65 to 72 and Tl 73 to 79. These are the relaxed atoms nearest to the defect, and any others that moved far, with the moments that VASP found in their spheres.

| Atom | From the defect (Å) | Offset x, y, z (Å) | Moved (Å) | Moment (μB) |
|---|---|---|---|---|
| Cl21 | 2.29 | −0.06 −0.02 2.28 | 0.63 | 0.39 |
| Cl5 | 2.29 | 0.07 0.03 −2.29 | 0.62 | 0.40 |
| Cl12 | 2.43 | 0.73 2.12 0.95 | 0.37 | 0.38 |
| Cl10 | 2.44 | −0.73 −2.12 −0.95 | 0.37 | 0.38 |
| Cl39 | 3.06 | 2.94 −0.85 −0.01 | 0.31 | −0.06 |
| Cl31 | 3.06 | −2.94 0.85 0.01 | 0.31 | 0.06 |
| Rb63 | 3.84 | 0.97 −3.31 1.69 | 0.76 | 0.00 |
| Rb62 | 3.85 | −0.97 3.32 −1.69 | 0.76 | 0.00 |
| Rb61 | 4.19 | 3.19 1.40 −2.32 | 0.26 | 0.00 |
| Rb64 | 4.19 | −3.19 −1.40 2.33 | 0.26 | 0.00 |
| Cs65 | 4.42 | −3.22 −0.78 −2.93 | 0.07 | 0.00 |
| Cs68 | 4.42 | 3.23 0.78 2.92 | 0.08 | 0.00 |
| Tl73 | 4.67 | 1.08 −2.46 −3.82 | 0.26 | 0.00 |
| Tl74 | 4.68 | −1.08 2.46 3.83 | 0.26 | 0.00 |

These pairs are much closer than any of their kind in the perfect crystal: Cl–Cl at 2.64 Å.

VASP's levels round the last filled one were these, in eV.

```
 spin component 1
 k-point     1 :       0.2300   -0.2300    0.2500
  band No.  band energies     occupation
    310      -0.5214      1.00000
    311      -0.4772      1.00000
    312      -0.4386      1.00000
    313      -0.3925      1.00000
    314      -0.1833      1.00000
    315      -0.1640      1.00000
    316       1.7208      0.00000
    317       1.8343      0.00000
    318       1.8477      0.00000
    319       3.0081      0.00000
    320       3.0419      0.00000
    321       3.1267      0.00000
 spin component 2
 k-point     1 :       0.2300   -0.2300    0.2500
  band No.  band energies     occupation
    308      -0.5184      1.00000
    309      -0.4774      1.00000
    310      -0.4354      1.00000
    311      -0.3877      1.00000
    312      -0.1856      1.00000
    313      -0.1656      1.00000
    314       0.7697      0.00000
    315       0.8279      0.00000
    316       1.7218      0.00000
    317       1.8366      0.00000
    318       1.8487      0.00000
    319       3.0119      0.00000
```

The mean potential at the atoms differs from the perfect cell's so that +0.135 eV is added to each, and the perfect cell's highest filled level, −0.230 eV, is taken away. The shares are from VASP's projections on the atoms.

| Spin | Band | Level (eV) | Filling | Atoms spanned | Largest shares |
|---|---|---|---|---|---|
| up | 314 | 0.18 | 1.00 | 2.3 | Co56 64%, Cl39 11%, Cl38 7% |
| up | 315 | 0.20 | 1.00 | 2.3 | Co56 64%, Cl39 8%, Cl44 8% |
| up | 316 | 2.09 | 0.00 | 8.8 | Tl75 24%, Tl78 17%, Cl17 6% |
| down | 312 | 0.18 | 1.00 | 2.3 | Co53 64%, Cl31 11%, Cl42 7% |
| down | 313 | 0.20 | 1.00 | 2.4 | Co53 63%, Cl31 8%, Cl47 8% |
| down | 314 | 1.13 | 0.00 | 3.1 | Cl5 40%, Cl10 38%, Cl21 8% |
| down | 315 | 1.19 | 0.00 | 3.1 | Cl21 40%, Cl12 39%, Cl5 8% |

VASP's potentials at the atoms were these, in eV.

```
       1 -97.2794       2 -97.3358       3 -97.7289       4 -97.5519       5 -97.5024
       6 -97.3351       7 -97.7338       8 -97.1268       9 -97.6942      10 -97.3883
      11 -97.1273      12 -97.3866      13 -97.5539      14 -97.1101      15 -97.7385
      16 -97.2844      17 -97.6990      18 -97.1090      19 -97.7293      20 -97.0599
      21 -97.4930      22 -97.5112      23 -97.0537      24 -97.5110      25 -97.1828
      26 -97.1531      27 -97.6423      28 -97.2645      29 -97.7141      30 -97.1486
      31 -96.7374      32 -97.0417      33 -97.7440      34 -97.6827      35 -97.0382
      36 -97.6878      37 -97.2620      38 -97.0599      39 -96.7318      40 -97.1843
      41 -97.7381      42 -97.0619      43 -97.6389      44 -96.9242      45 -97.7143
      46 -97.3619      47 -96.9309      48 -97.3592      49 -92.8771      50 -92.8660
      51 -92.8666      52 -92.8829      53 -92.4746      54 -92.7412      55 -92.7447
      56 -92.4683      57 -15.7180      58 -15.7345      59 -15.7354      60 -15.7069
      61 -15.5817      62 -15.7612      63 -15.7604      64 -15.5930      65 -54.4350
      66 -54.8399      67 -54.8364      68 -54.4287      69 -54.6372      70 -54.7839
      71 -54.7845      72 -54.6483      73 -93.5393      74 -93.5423      75 -94.7837
      76 -93.8319      77 -93.8354      78 -94.8502      79 -94.7296
```

The point-charge model gives +0.202 eV for the images. Beyond 6.31 Å the 43 far atoms' potentials differ from the model's by +0.130 V, with a scatter of 0.048 V. So E_corr = 0.202 − (−1)(0.130) = +0.332 eV.

E_defect − E_perfect = −1172.0940 − (−1229.9549) = 57.861 eV.

With the second sampling of k the same atoms gave this.

```
   1 F= -.11720838E+04 E0= -.11720838E+04  d E =-.192741E-23  mag=     2.0000
```

There the difference is −1172.0838 − (−1229.9487) = 57.865 eV. The error bar is √(0.004² + 0.048² + 0.002²), which is rounded to 0.05 eV.

Against the pure elements, with E_F = 0, E_f = 57.861 + (0.332) + (−52.817) + (−1)(−0.224) = 5.60 ± 0.05 eV. It becomes 5.60 + (−1.56) = 4.04 eV when fixed by the rival phases. The first start shown for this charge has a formation energy lower by 2.366 eV, and that one counts.

##### Its transition levels

Its lowest states cross where E_F = (3.23 − (2.94))/1 = 0.29 eV, from 0 to −1.

#### The Tl interstitial, from void 2

##### Charge +1, from void 1

VASP printed this energy after each step of the relaxation, in eV, and then these last iterations.

```
   1 F= -.12841444E+04 E0= -.12841444E+04  d E =-.153588E-24  mag=     0.0009
   1 F= -.12842676E+04 E0= -.12842676E+04  d E =-.128427E+04  mag=     0.0000
   2 F= -.12842922E+04 E0= -.12842922E+04  d E =-.128429E+04  mag=     0.0000
   3 F= -.12843122E+04 E0= -.12843122E+04  d E =-.128431E+04  mag=     0.0000
   4 F= -.12843244E+04 E0= -.12843244E+04  d E =-.128432E+04  mag=    -0.0000
   5 F= -.12843302E+04 E0= -.12843302E+04  d E =-.128433E+04  mag=    -0.0000
   6 F= -.12843377E+04 E0= -.12843377E+04  d E =-.128434E+04  mag=    -0.0000
   7 F= -.12843400E+04 E0= -.12843400E+04  d E =-.128434E+04  mag=    -0.0000
   8 F= -.12843416E+04 E0= -.12843416E+04  d E =-.128434E+04  mag=    -0.0000
   1 F= -.12843433E+04 E0= -.12843433E+04  d E =-.876072E-25  mag=    -0.0000

       N       E                     dE             d eps       ncg     rms          rms(c)
DAV:   1    -0.128434329190E+04   -0.12843E+04   -0.68055E-04   780   0.912E-02    0.737E-02
DAV:   2    -0.128434331489E+04   -0.22990E-04   -0.24505E-04   780   0.409E-02    0.478E-02
DAV:   3    -0.128434332151E+04   -0.66259E-05   -0.77771E-05   780   0.201E-02
   1 F= -.12843433E+04 E0= -.12843433E+04  d E =-.876072E-25  mag=    -0.0000

  free  energy   TOTEN  =     -1284.34332151 eV
  energy  without entropy=    -1284.34332151  energy(sigma->0) =    -1284.34332151
```

At this charge every ion could keep its nominal one. It started from PET-OMat's structure, slightly shaken. In 10 steps F fell by 0.20 eV, E0 ended at −1284.3433 eV, and the largest force ended at 0.041 eV/Å. The cell's moment is 0.00 μB, against 0.00 without the defect. The relaxation and the second sampling of k took 20 min of wall time on 60 CPU cores.

Its atoms are Cl 1 to 48, Co 49 to 56, Rb 57 to 64, Cs 65 to 72 and Tl 73 to 81. These are the relaxed atoms nearest to the defect, and any others that moved far, with the moments that VASP found in their spheres.

| Atom | From the defect (Å) | Offset x, y, z (Å) | Moved (Å) | Moment (μB) |
|---|---|---|---|---|
| Tl81 (the defect's) | 0.00 | 0.00 0.00 0.00 |  | 0.00 |
| Cl31 | 2.95 | 2.79 0.66 0.72 | 0.35 | 0.04 |
| Cl47 | 2.98 | −0.45 2.70 1.18 | 0.34 | 0.05 |
| Cl15 | 3.04 | −2.72 −1.31 0.42 | 0.37 | −0.04 |
| Cl20 | 3.18 | 0.61 −3.12 −0.02 | 0.12 | −0.05 |
| Cl33 | 3.19 | 1.07 2.18 −2.08 | 0.22 | 0.00 |
| Co52 | 3.41 | −1.53 −2.95 −0.77 | 0.20 | −2.68 |
| Co53 | 3.48 | 1.69 2.39 1.89 | 0.35 | 2.68 |
| Rb57 | 3.53 | −2.27 1.27 −2.39 | 0.51 | 0.00 |
| Cl13 | 3.60 | −1.28 −1.90 −2.77 | 0.15 | −0.05 |
| Cs65 | 3.66 | 2.35 −1.06 −2.60 | 0.29 | 0.00 |
| Cs72 | 4.12 | −2.13 0.38 3.51 | 0.18 | 0.00 |
| Rb64 | 4.18 | 2.17 −1.84 3.07 | 0.17 | 0.00 |
| Cl17 | 4.32 | −1.03 −2.85 3.08 | 0.13 | 0.00 |

These pairs are much closer than any of their kind in the perfect crystal: Rb–Tl at 3.53 Å and Cs–Tl at 3.66 Å.

VASP's levels round the last filled one were these, in eV.

```
 spin component 1
 k-point     1 :       0.2300   -0.2300    0.2500
  band No.  band energies     occupation
    321      -0.2728      1.00000
    322      -0.1815      1.00000
    323      -0.1587      1.00000
    324      -0.1227      1.00000
    325      -0.0709      1.00000
    326      -0.0493      1.00000
    327       2.0223      0.00000
    328       2.1181      0.00000
    329       2.2307      0.00000
    330       2.2731      0.00000
    331       3.1086      0.00000
    332       3.3396      0.00000
 spin component 2
 k-point     1 :       0.2300   -0.2300    0.2500
  band No.  band energies     occupation
    321      -0.2805      1.00000
    322      -0.1697      1.00000
    323      -0.1490      1.00000
    324      -0.1081      1.00000
    325      -0.0683      1.00000
    326      -0.0512      1.00000
    327       2.0229      0.00000
    328       2.1217      0.00000
    329       2.2338      0.00000
    330       2.2710      0.00000
    331       3.0552      0.00000
    332       3.2706      0.00000
```

The mean potential at the atoms differs from the perfect cell's so that −0.132 eV is added to each, and the perfect cell's highest filled level, −0.230 eV, is taken away. The shares are from VASP's projections on the atoms.

| Spin | Band | Level (eV) | Filling | Atoms spanned | Largest shares |
|---|---|---|---|---|---|
| up | 326 | 0.05 | 1.00 | 2.5 | Co51 62%, Cl11 9%, Cl6 8% |
| up | 327 | 2.12 | 0.00 | 5.6 | Tl80 37%, Cl48 10%, Cl46 10% |
| down | 326 | 0.05 | 1.00 | 3.2 | Co49 53%, Cl23 13%, Cl18 10% |
| down | 327 | 2.12 | 0.00 | 5.5 | Tl80 38%, Cl48 10%, Cl46 10% |

VASP's potentials at the atoms were these, in eV.

```
       1 -96.8677       2 -96.9585       3 -97.3701       4 -97.1325       5 -97.3497
       6 -96.9475       7 -97.4537       8 -96.9127       9 -97.2751      10 -97.2594
      11 -96.7418      12 -97.1317      13 -97.2929      14 -96.8886      15 -97.4891
      16 -96.7983      17 -97.3328      18 -96.7783      19 -97.2957      20 -96.9802
      21 -97.3103      22 -97.0783      23 -96.5555      24 -97.0850      25 -96.8159
      26 -96.9555      27 -97.4059      28 -97.2476      29 -97.2814      30 -96.9953
      31 -97.5808      32 -96.7347      33 -97.4601      34 -97.1332      35 -96.8360
      36 -97.2702      37 -97.1485      38 -96.8090      39 -97.4983      40 -96.9291
      41 -97.2839      42 -96.9250      43 -97.4671      44 -96.5806      45 -97.2887
      46 -97.2424      47 -97.1560      48 -97.2226      49 -92.4268      50 -92.4886
      51 -92.4115      52 -92.6636      53 -92.7136      54 -92.4303      55 -92.5068
      56 -92.4493      57 -15.5455      58 -15.3142      59 -15.3064      60 -15.2419
      61 -15.2356      62 -15.3627      63 -15.3191      64 -15.3808      65 -54.4981
      66 -54.3599      67 -54.3546      68 -54.1838      69 -54.1380      70 -54.3802
      71 -54.4117      72 -54.3901      73 -93.3917      74 -93.4702      75 -94.4112
      76 -94.3523      77 -93.5091      78 -93.3994      79 -94.3843      80 -94.4445
      81 -93.9094
```

The point-charge model gives +0.202 eV for the images. Beyond 6.31 Å the 44 far atoms' potentials differ from the model's by −0.117 V, with a scatter of 0.064 V. So E_corr = 0.202 − (+1)(−0.117) = +0.320 eV.

E_defect − E_perfect = −1284.3433 − (−1229.9549) = −54.388 eV.

With the second sampling of k the same atoms gave this.

```
   1 F= -.12843300E+04 E0= -.12843300E+04  d E =-.209066E-23  mag=    -0.0000
```

There the difference is −1284.3300 − (−1229.9487) = −54.381 eV. The error bar is √(0.007² + 0.064² + 0.002²), which is rounded to 0.07 eV.

Against the pure elements, with E_F = 0, E_f = −54.388 + (0.320) − (−52.817) + (+1)(−0.224) = −1.48 ± 0.07 eV. It becomes −1.48 − (−1.56) = 0.08 eV when fixed by the rival phases.

##### Charge 0, from void 1

VASP printed this energy after each step of the relaxation, in eV, and then these last iterations.

```
   1 F= -.12816735E+04 E0= -.12816707E+04  d E =-.557308E-02  mag=    -0.9997
   1 F= -.12813712E+04 E0= -.12813685E+04  d E =-.128137E+04  mag=    -1.0203
   1 F= -.12812641E+04 E0= -.12812596E+04  d E =-.916735E-02  mag=    -1.5202
   1 F= -.12824184E+04 E0= -.12824170E+04  d E =-.270979E-02  mag=    -0.9981
   1 F= -.12826602E+04 E0= -.12826602E+04  d E =-.541571E-16  mag=     1.0044
   1 F= -.12827268E+04 E0= -.12827268E+04  d E =-.416987E-33  mag=     1.0028
   1 F= -.12827484E+04 E0= -.12827484E+04  d E =-.722314E-30  mag=     1.0000
   1 F= -.12826811E+04 E0= -.12826811E+04  d E =-.166457E-24  mag=     1.0011
   1 F= -.12827545E+04 E0= -.12827545E+04  d E =-.255779E-30  mag=     1.0002
   1 F= -.12827590E+04 E0= -.12827590E+04  d E =-.663076E-11  mag=     1.0000
   1 F= -.12827624E+04 E0= -.12827624E+04  d E =-.104491E-28  mag=     1.0000

       N       E                     dE             d eps       ncg     rms          rms(c)
...
DAV:  10    -0.128276543184E+04    0.90152E-03   -0.94682E-04  1395   0.129E-01    0.209E-01
DAV:  11    -0.128276333952E+04    0.20923E-02   -0.35707E-03  1905   0.238E-01    0.106E-01
DAV:  12    -0.128276266443E+04    0.67510E-03   -0.40894E-03  1755   0.178E-01    0.119E-01
DAV:  13    -0.128276271929E+04   -0.54861E-04   -0.19164E-03  1380   0.812E-02    0.136E-01
DAV:  14    -0.128276251482E+04    0.20447E-03   -0.27743E-04   900   0.848E-02    0.888E-02
DAV:  15    -0.128276244626E+04    0.68562E-04   -0.97527E-04  1380   0.878E-02
   1 F= -.12827624E+04 E0= -.12827624E+04  d E =-.104491E-28  mag=     1.0000

  free  energy   TOTEN  =     -1282.76244626 eV
  energy  without entropy=    -1282.76244626  energy(sigma->0) =    -1282.76244626
```

It has 1 electron more than the nominal charges would give. It started from PET-OMat's structure, with the bonds round one or two ions bent to hold the extra charge, slightly shaken. In 11 steps F fell by 1.09 eV, E0 ended at −1282.7624 eV, and the largest force ended at 0.046 eV/Å. The cell's moment is 1.00 μB, against 0.00 without the defect. The relaxation and the second sampling of k took 29 min of wall time on 60 CPU cores.

Its atoms are Cl 1 to 48, Co 49 to 56, Rb 57 to 64, Cs 65 to 72 and Tl 73 to 81. These are the relaxed atoms nearest to the defect, and any others that moved far, with the moments that VASP found in their spheres.

| Atom | From the defect (Å) | Offset x, y, z (Å) | Moved (Å) | Moment (μB) |
|---|---|---|---|---|
| Tl81 (the defect's) | 0.00 | 0.00 0.00 0.00 |  | 0.00 |
| Cl31 | 2.92 | 2.76 0.59 0.78 | 0.38 | 0.04 |
| Cl47 | 2.97 | −0.55 2.66 1.21 | 0.39 | 0.05 |
| Cl33 | 3.01 | 1.00 2.06 −1.94 | 0.35 | 0.09 |
| Cl15 | 3.08 | −2.74 −1.34 0.39 | 0.36 | −0.03 |
| Cl20 | 3.25 | 0.63 −3.18 −0.03 | 0.06 | −0.05 |
| Co53 | 3.40 | 1.61 2.33 1.89 | 0.37 | 2.68 |
| Co52 | 3.43 | −1.51 −2.98 −0.76 | 0.12 | −2.68 |
| Rb57 | 3.54 | −2.22 1.17 −2.50 | 0.50 | 0.00 |
| Cs65 | 3.67 | 2.26 −1.06 −2.68 | 0.28 | 0.00 |
| Cl13 | 3.68 | −1.29 −2.00 −2.80 | 0.12 | −0.05 |
| Cs72 | 4.13 | −2.20 0.35 3.48 | 0.21 | 0.00 |
| Rb64 | 4.18 | 2.13 −1.92 3.04 | 0.17 | 0.00 |
| Cl28 | 4.26 | 1.30 1.26 3.85 | 0.15 | 0.05 |
| Tl80 | 5.54 | 1.21 2.71 −4.67 | 0.07 | 0.31 |

These pairs are much closer than any of their kind in the perfect crystal: Rb–Tl at 3.54 Å and Cs–Tl at 3.67 Å.

VASP's levels round the last filled one were these, in eV.

```
 spin component 1
 k-point     1 :       0.2300   -0.2300    0.2500
  band No.  band energies     occupation
    322      -0.2068      1.00000
    323      -0.1830      1.00000
    324      -0.1113      1.00000
    325      -0.0900      1.00000
    326      -0.0647      1.00000
    327       1.1069      1.00000
    328       2.0109      0.00000
    329       2.1705      0.00000
    330       2.2219      0.00000
    331       3.0896      0.00000
    332       3.2789      0.00000
    333       3.3491      0.00000
 spin component 2
 k-point     1 :       0.2300   -0.2300    0.2500
  band No.  band energies     occupation
    321      -0.3045      1.00000
    322      -0.1931      1.00000
    323      -0.1556      1.00000
    324      -0.1282      1.00000
    325      -0.0983      1.00000
    326      -0.0301      1.00000
    327       1.5767      0.00000
    328       2.0144      0.00000
    329       2.1785      0.00000
    330       2.2212      0.00000
    331       2.9620      0.00000
    332       3.1743      0.00000
```

The mean potential at the atoms differs from the perfect cell's so that −0.155 eV is added to each, and the perfect cell's highest filled level, −0.230 eV, is taken away. The shares are from VASP's projections on the atoms.

| Spin | Band | Level (eV) | Filling | Atoms spanned | Largest shares |
|---|---|---|---|---|---|
| up | 327 | 1.18 | 1.00 | 5.2 | Tl80 37%, Cl41 12%, Cl48 11% |
| up | 328 | 2.09 | 0.00 | 5.9 | Tl76 36%, Cl9 9%, Cl22 9% |
| down | 326 | 0.04 | 1.00 | 2.3 | Co54 65%, Cl32 9%, Cl26 7% |
| down | 327 | 1.65 | 0.00 | 4.8 | Tl80 40%, Cl41 13%, Cl48 11% |

E_defect − E_perfect = −1282.7624 − (−1229.9549) = −52.808 eV.

With the second sampling of k the same atoms gave this.

```
   1 F= -.12827494E+04 E0= -.12827494E+04  d E =-.641847E-17  mag=     1.0000
```

There the difference is −1282.7494 − (−1229.9487) = −52.801 eV. The error bar is √(0.007² + 0.001²), which is rounded to 0.01 eV.

Against the pure elements, with E_F = 0, E_f = −52.808 − (−52.817) = 0.01 ± 0.01 eV. It becomes 0.01 − (−1.56) = 1.56 eV when fixed by the rival phases.

##### Charge 0, another start

VASP printed this energy after each step of the relaxation, in eV, and then these last iterations.

```
   1 F= -.12809105E+04 E0= -.12809057E+04  d E =-.955509E-02  mag=    -0.1272
   1 F= -.12821156E+04 E0= -.12821101E+04  d E =-.128212E+04  mag=    -0.1402
   2 F= -.12822016E+04 E0= -.12821964E+04  d E =-.128220E+04  mag=    -0.3080
   3 F= -.12822805E+04 E0= -.12822758E+04  d E =-.128228E+04  mag=    -0.4566
   4 F= -.12818322E+04 E0= -.12818311E+04  d E =-.128183E+04  mag=    -0.9376
   5 F= -.12823574E+04 E0= -.12823562E+04  d E =-.128236E+04  mag=    -0.9997
   6 F= -.12824377E+04 E0= -.12824377E+04  d E =-.128244E+04  mag=    -1.0000
   7 F= -.12820498E+04 E0= -.12820498E+04  d E =-.128205E+04  mag=    -1.0000
   8 F= -.12825739E+04 E0= -.12825739E+04  d E =-.128257E+04  mag=    -1.0000
   9 F= -.12825887E+04 E0= -.12825887E+04  d E =-.128259E+04  mag=    -1.0000
  10 F= -.12826349E+04 E0= -.12826349E+04  d E =-.128263E+04  mag=    -1.0000
  11 F= -.12826413E+04 E0= -.12826413E+04  d E =-.128264E+04  mag=    -1.0000
  12 F= -.12826525E+04 E0= -.12826525E+04  d E =-.128265E+04  mag=    -1.0000
  13 F= -.12824609E+04 E0= -.12824609E+04  d E =-.128246E+04  mag=    -1.0000
  14 F= -.12826599E+04 E0= -.12826599E+04  d E =-.128266E+04  mag=    -1.0000
  15 F= -.12826639E+04 E0= -.12826639E+04  d E =-.128266E+04  mag=    -1.0000
  16 F= -.12826415E+04 E0= -.12826415E+04  d E =-.128264E+04  mag=    -1.0000
  17 F= -.12826653E+04 E0= -.12826653E+04  d E =-.128267E+04  mag=    -1.0000
  18 F= -.12826667E+04 E0= -.12826667E+04  d E =-.128267E+04  mag=    -1.0000
  19 F= -.12826658E+04 E0= -.12826658E+04  d E =-.128267E+04  mag=    -1.0000
  20 F= -.12826573E+04 E0= -.12826573E+04  d E =-.128266E+04  mag=    -1.0000
  21 F= -.12826655E+04 E0= -.12826655E+04  d E =-.128267E+04  mag=    -1.0000
  22 F= -.12825284E+04 E0= -.12825284E+04  d E =-.128253E+04  mag=    -1.0000
   1 F= -.12826661E+04 E0= -.12826661E+04  d E =-.181593E-11  mag=    -1.0000

       N       E                     dE             d eps       ncg     rms          rms(c)
DAV:   1    -0.128266609456E+04   -0.12827E+04   -0.22081E-04   780   0.353E-02    0.268E-02
DAV:   2    -0.128266610009E+04   -0.55257E-05   -0.56647E-05   780   0.203E-02    0.287E-02
DAV:   3    -0.128266610156E+04   -0.14795E-05   -0.17250E-05   780   0.984E-03
   1 F= -.12826661E+04 E0= -.12826661E+04  d E =-.181593E-11  mag=    -1.0000

  free  energy   TOTEN  =     -1282.66610156 eV
  energy  without entropy=    -1282.66610156  energy(sigma->0) =    -1282.66610156
```

It has 1 electron more than the nominal charges would give. It started from PET-MAD's structure, with the bonds round one or two ions bent to hold the extra charge, slightly shaken. In 24 steps F fell by 1.76 eV, E0 ended at −1282.6661 eV, and the largest force ended at 0.081 eV/Å. The cell's moment is −1.00 μB, against 0.00 without the defect. The relaxation and the second sampling of k took 63 min of wall time on 60 CPU cores.

Its atoms are Cl 1 to 48, Co 49 to 56, Rb 57 to 64, Cs 65 to 72 and Tl 73 to 81. These are the relaxed atoms nearest to the defect, and any others that moved far, with the moments that VASP found in their spheres.

| Atom | From the defect (Å) | Offset x, y, z (Å) | Moved (Å) | Moment (μB) |
|---|---|---|---|---|
| Tl81 (the defect's) | 0.00 | 0.00 0.00 0.00 |  | 0.00 |
| Cl27 | 2.95 | −2.76 −0.96 −0.38 | 0.47 | 0.03 |
| Cl19 | 3.04 | 2.84 1.07 −0.15 | 0.49 | −0.04 |
| Cl32 | 3.08 | 0.77 −2.90 −0.68 | 0.13 | 0.05 |
| Cl11 | 3.08 | −0.61 3.01 0.24 | 0.16 | −0.05 |
| Co54 | 3.19 | −1.35 −2.52 −1.43 | 0.23 | 2.67 |
| Co51 | 3.22 | 1.50 2.68 0.98 | 0.31 | −2.68 |
| Cl5 | 3.40 | −0.97 −2.25 2.35 | 0.27 | 0.00 |
| Cl16 | 3.40 | 1.13 1.47 2.86 | 0.16 | −0.05 |
| Cl25 | 3.69 | −0.98 −1.32 −3.30 | 0.22 | 0.05 |
| Rb61 | 3.69 | 2.37 −1.59 2.34 | 0.30 | 0.00 |
| Rb62 | 3.74 | −2.33 0.84 2.80 | 0.28 | 0.00 |
| Cl45 | 3.85 | 1.04 2.43 −2.80 | 0.18 | 0.00 |
| Rb60 | 3.91 | −2.29 1.69 −2.68 | 0.27 | 0.00 |
| Tl80 | 5.54 | −5.53 0.16 −0.19 | 0.37 | −0.30 |
| Cs65 | 5.92 | −4.32 −3.61 1.83 | 0.31 | 0.00 |
| Tl78 | 6.02 | 0.31 5.85 −1.39 | 0.40 | −0.01 |
| Cl43 | 8.43 | −8.42 0.51 −0.17 | 0.53 | −0.09 |

These pairs are much closer than any of their kind in the perfect crystal: Co–Tl at 3.19 Å, Co–Tl at 3.22 Å and Rb–Tl at 3.69 Å.

VASP's levels round the last filled one were these, in eV.

```
 spin component 1
 k-point     1 :       0.2300   -0.2300    0.2500
  band No.  band energies     occupation
    321      -0.2634      1.00000
    322      -0.1978      1.00000
    323      -0.1832      1.00000
    324      -0.1096      1.00000
    325      -0.0985      1.00000
    326      -0.0386      1.00000
    327       1.6291      0.00000
    328       1.9576      0.00000
    329       2.1229      0.00000
    330       2.1756      0.00000
    331       2.9197      0.00000
    332       3.1143      0.00000
 spin component 2
 k-point     1 :       0.2300   -0.2300    0.2500
  band No.  band energies     occupation
    322      -0.2102      1.00000
    323      -0.2055      1.00000
    324      -0.1641      1.00000
    325      -0.1065      1.00000
    326      -0.0725      1.00000
    327       1.1424      1.00000
    328       1.9595      0.00000
    329       2.1153      0.00000
    330       2.1759      0.00000
    331       2.9805      0.00000
    332       3.1606      0.00000
    333       3.3562      0.00000
```

The mean potential at the atoms differs from the perfect cell's so that −0.153 eV is added to each, and the perfect cell's highest filled level, −0.230 eV, is taken away. The shares are from VASP's projections on the atoms.

| Spin | Band | Level (eV) | Filling | Atoms spanned | Largest shares |
|---|---|---|---|---|---|
| up | 326 | 0.04 | 1.00 | 2.6 | Co55 61%, Cl35 8%, Cl30 7% |
| up | 327 | 1.71 | 0.00 | 4.7 | Tl80 39%, Cl33 14%, Cl41 14% |
| down | 327 | 1.22 | 1.00 | 5 | Tl80 37%, Cl33 13%, Cl41 13% |
| down | 328 | 2.04 | 0.00 | 5.4 | Tl76 38%, Cl9 10%, Cl17 10% |

E_defect − E_perfect = −1282.6661 − (−1229.9549) = −52.711 eV.

With the second sampling of k the same atoms gave this.

```
   1 F= -.12826641E+04 E0= -.12826641E+04  d E =-.508772E-25  mag=    -1.0000
```

There the difference is −1282.6641 − (−1229.9487) = −52.715 eV. The error bar is √(0.004² + 0.007²), which is rounded to 0.01 eV.

Against the pure elements, with E_F = 0, E_f = −52.711 − (−52.817) = 0.11 ± 0.01 eV. It becomes 0.11 − (−1.56) = 1.66 eV when fixed by the rival phases. The first start shown for this charge has a formation energy lower by 0.096 eV, and that one counts.

##### Charge −1

VASP printed this energy after each step of the relaxation, in eV, and then these last iterations.

```
   1 F= -.12791630E+04 E0= -.12791603E+04  d E =-.536321E-02  mag=     0.0038
   1 F= -.12803509E+04 E0= -.12803509E+04  d E =-.128035E+04  mag=     0.8679
   1 F= -.12805753E+04 E0= -.12805744E+04  d E =-.197103E-02  mag=     1.9186
   1 F= -.12808619E+04 E0= -.12808619E+04  d E =-.430467E-05  mag=     2.0028
   1 F= -.12809399E+04 E0= -.12809399E+04  d E =-.346470E-26  mag=    -1.9948
   1 F= -.12810104E+04 E0= -.12810104E+04  d E =-.200402E-24  mag=    -2.0000
   1 F= -.12810356E+04 E0= -.12810356E+04  d E =-.331846E-26  mag=    -2.0000
   1 F= -.12810512E+04 E0= -.12810512E+04  d E =-.775092E-18  mag=    -2.0000
   1 F= -.12810562E+04 E0= -.12810562E+04  d E =-.149467E-25  mag=    -2.0000
   1 F= -.12810605E+04 E0= -.12810605E+04  d E =-.595335E-28  mag=    -2.0000
   1 F= -.12810603E+04 E0= -.12810603E+04  d E =-.267996E-25  mag=    -2.0000
   1 F= -.12810661E+04 E0= -.12810661E+04  d E =-.118998E-20  mag=    -2.0000

       N       E                     dE             d eps       ncg     rms          rms(c)
...
DAV:  12    -0.128106696189E+04    0.32839E-02   -0.22640E-02  1848   0.445E-01    0.339E-01
DAV:  13    -0.128106762279E+04   -0.66090E-03   -0.10926E-02  1352   0.193E-01    0.317E-01
DAV:  14    -0.128106691073E+04    0.71206E-03   -0.11398E-03  1448   0.123E-01    0.246E-01
DAV:  15    -0.128106592946E+04    0.98127E-03   -0.40916E-03  1976   0.357E-01    0.132E-01
DAV:  16    -0.128106611722E+04   -0.18775E-03   -0.26099E-03  1648   0.978E-02    0.788E-02
DAV:  17    -0.128106607786E+04    0.39357E-04   -0.16681E-04   752   0.755E-02
   1 F= -.12810661E+04 E0= -.12810661E+04  d E =-.118998E-20  mag=    -2.0000

  free  energy   TOTEN  =     -1281.06607786 eV
  energy  without entropy=    -1281.06607786  energy(sigma->0) =    -1281.06607786
```

It has 2 electrons more than the nominal charges would give. It started from PET-MAD's structure, with the bonds round one or two ions bent to hold the extra charge, slightly shaken. In 12 steps F fell by 1.90 eV, E0 ended at −1281.0661 eV, and the largest force ended at 0.023 eV/Å. The cell's moment is −2.00 μB, against 0.00 without the defect. The relaxation and the second sampling of k took 156 min of wall time on 16 CPU cores.

Its atoms are Cl 1 to 48, Co 49 to 56, Rb 57 to 64, Cs 65 to 72 and Tl 73 to 81. These are the relaxed atoms nearest to the defect, and any others that moved far, with the moments that VASP found in their spheres.

| Atom | From the defect (Å) | Offset x, y, z (Å) | Moved (Å) | Moment (μB) |
|---|---|---|---|---|
| Tl81 (the defect's) | 0.00 | 0.00 0.00 0.00 |  | −0.01 |
| Cl27 | 2.98 | −2.81 −0.82 −0.55 | 0.56 | 0.03 |
| Cl5 | 3.01 | −0.84 −2.00 2.09 | 0.44 | −0.08 |
| Cl32 | 3.03 | 0.80 −2.78 −0.89 | 0.23 | 0.05 |
| Cl19 | 3.05 | 2.81 1.18 −0.20 | 0.41 | −0.06 |
| Co54 | 3.18 | −1.33 −2.43 −1.57 | 0.30 | 2.67 |
| Co51 | 3.18 | 1.39 2.75 0.80 | 0.17 | −2.68 |
| Cl11 | 3.22 | −0.73 3.13 0.09 | 0.10 | −0.05 |
| Cl16 | 3.35 | 1.05 1.61 2.75 | 0.22 | −0.05 |
| Rb61 | 3.65 | 2.48 −1.46 2.24 | 0.36 | 0.00 |
| Rb62 | 3.79 | −2.25 0.85 2.93 | 0.42 | 0.00 |
| Cl25 | 3.79 | −1.00 −1.22 −3.44 | 0.12 | 0.05 |
| Rb60 | 3.99 | −2.21 1.82 −2.78 | 0.24 | 0.00 |
| Cl45 | 4.03 | 1.08 2.57 −2.90 | 0.20 | 0.00 |
| Tl73 | 5.65 | −0.12 −5.56 0.96 | 0.40 | −0.01 |
| Tl76 | 5.65 | 5.64 0.14 −0.29 | 0.37 | −0.30 |
| Tl75 | 5.65 | −1.06 −2.90 4.74 | 0.08 | −0.31 |
| Cl12 | 5.69 | −0.52 −0.39 5.66 | 0.37 | −0.11 |
| Cl9 | 6.01 | 5.50 −0.35 2.40 | 0.32 | −0.12 |
| Cl10 | 6.81 | −1.84 −5.35 3.80 | 0.34 | −0.12 |
| Cl3 | 8.54 | 8.53 −0.25 −0.36 | 0.55 | 0.00 |

These pairs are much closer than any of their kind in the perfect crystal: Co–Tl at 3.18 Å, Co–Tl at 3.18 Å and Rb–Tl at 3.65 Å.

VASP's levels round the last filled one were these, in eV.

```
 spin component 1
 k-point     1 :       0.2300   -0.2300    0.2500
  band No.  band energies     occupation
    321      -0.2797      1.00000
    322      -0.2476      1.00000
    323      -0.1629      1.00000
    324      -0.1406      1.00000
    325      -0.1219      1.00000
    326      -0.0729      1.00000
    327       1.5770      0.00000
    328       1.6283      0.00000
    329       1.9678      0.00000
    330       2.0863      0.00000
    331       3.0023      0.00000
    332       3.1560      0.00000
 spin component 2
 k-point     1 :       0.2300   -0.2300    0.2500
  band No.  band energies     occupation
    323      -0.1907      1.00000
    324      -0.1285      1.00000
    325      -0.1089      1.00000
    326      -0.0457      1.00000
    327       1.0981      1.00000
    328       1.1324      1.00000
    329       1.9557      0.00000
    330       2.0785      0.00000
    331       2.8619      0.00000
    332       3.0156      0.00000
    333       3.2498      0.00000
    334       3.3871      0.00000
```

The mean potential at the atoms differs from the perfect cell's so that −0.177 eV is added to each, and the perfect cell's highest filled level, −0.230 eV, is taken away. The shares are from VASP's projections on the atoms.

| Spin | Band | Level (eV) | Filling | Atoms spanned | Largest shares |
|---|---|---|---|---|---|
| up | 326 | −0.02 | 1.00 | 4.8 | Co56 41%, Co55 17%, Cl38 7% |
| up | 327 | 1.63 | 0.00 | 4.8 | Tl76 39%, Cl17 13%, Cl9 13% |
| up | 328 | 1.68 | 0.00 | 4.7 | Tl75 40%, Cl10 13%, Cl12 12% |
| up | 329 | 2.02 | 0.00 | 4.9 | Tl80 40%, Cl41 11%, Cl33 11% |
| down | 327 | 1.15 | 1.00 | 5.4 | Tl76 36%, Cl17 12%, Cl9 12% |
| down | 328 | 1.19 | 1.00 | 5.1 | Tl75 38%, Cl10 13%, Cl21 12% |
| down | 329 | 2.01 | 0.00 | 4.5 | Tl80 41%, Cl33 11%, Cl41 11% |

VASP's potentials at the atoms were these, in eV.

```
       1 -96.9242       2 -97.0285       3 -97.1997       4 -97.2109       5 -96.8590
       6 -97.0685       7 -97.4563       8 -96.9360       9 -96.7273      10 -96.6323
      11 -97.1415      12 -96.5884      13 -97.1667      14 -96.8782      15 -97.3764
      16 -97.1849      17 -96.7227      18 -96.9112      19 -97.3414      20 -96.6733
      21 -96.6892      22 -96.5134      23 -96.7784      24 -96.4868      25 -97.1712
      26 -97.0857      27 -97.6306      28 -97.0032      29 -97.3998      30 -96.9883
      31 -97.0724      32 -97.1273      33 -97.5543      34 -97.2884      35 -96.7096
      36 -97.3238      37 -97.0291      38 -96.8898      39 -97.1020      40 -96.9776
      41 -97.5180      42 -96.8296      43 -97.6457      44 -96.7756      45 -97.4011
      46 -97.2063      47 -96.7287      48 -97.2919      49 -92.6302      50 -92.4498
      51 -92.7952      52 -92.5589      53 -92.3877      54 -92.8974      55 -92.5538
      56 -92.4429      57 -15.3883      58 -15.2434      59 -15.4936      60 -15.5699
      61 -15.4971      62 -15.6198      63 -15.3652      64 -15.1964      65 -54.2871
      66 -54.2758      67 -54.3477      68 -54.2737      69 -54.3082      70 -54.6449
      71 -54.5467      72 -54.1811      73 -93.3239      74 -93.2968      75 -93.3311
      76 -93.3631      77 -93.5943      78 -93.6272      79 -94.5200      80 -94.5940
      81 -93.8367
```

The point-charge model gives +0.202 eV for the images. Beyond 6.31 Å the 43 far atoms' potentials differ from the model's by −0.243 V, with a scatter of 0.197 V. So E_corr = 0.202 − (−1)(−0.243) = −0.041 eV.

E_defect − E_perfect = −1281.0661 − (−1229.9549) = −51.111 eV.

With the second sampling of k the same atoms gave this.

```
   1 F= -.12809551E+04 E0= -.12809495E+04  d E =-.112662E-01  mag=     1.0836
```

There the difference is −1280.9495 − (−1229.9487) = −51.001 eV. The error bar is √(0.110² + 0.197² + 0.001²), which is rounded to 0.23 eV.

Against the pure elements, with E_F = 0, E_f = −51.111 + (−0.041) − (−52.817) + (−1)(−0.224) = 1.89 ± 0.23 eV. It becomes 1.89 − (−1.56) = 3.44 eV when fixed by the rival phases.

##### Its transition levels

Its lowest states cross where E_F = (0.01 − (−1.48))/1 = 1.48 eV, from +1 to 0 and E_F = (1.89 − (0.01))/1 = 1.88 eV, from 0 to −1.

#### The Tl-on-Cs antisite, on site Cs2

##### Charge +2, started with one Tl oxidised by two

VASP printed this energy after each step of the relaxation, in eV, and then these last iterations.

```
   1 F= -.12513908E+04 E0= -.12513853E+04  d E =-.109980E-01  mag=     1.1237
   1 F= -.12541922E+04 E0= -.12541865E+04  d E =-.114044E-01  mag=     1.0672
   1 F= -.12552031E+04 E0= -.12551961E+04  d E =-.140358E-01  mag=     0.9430
   1 F= -.12553586E+04 E0= -.12553530E+04  d E =-.111773E-01  mag=     1.0490
   1 F= -.12553903E+04 E0= -.12553834E+04  d E =-.137512E-01  mag=     1.0929
   1 F= -.12554211E+04 E0= -.12554144E+04  d E =-.133306E-01  mag=     1.1470

       N       E                     dE             d eps       ncg     rms          rms(c)
DAV:   1    -0.125542218255E+04   -0.12554E+04   -0.57612E-03   784   0.170E-01    0.938E-01
DAV:   2    -0.125542166824E+04    0.51431E-03   -0.74265E-04   736   0.124E-01    0.874E-01
DAV:   3    -0.125542107016E+04    0.59808E-03   -0.63005E-04   744   0.647E-02
   1 F= -.12554211E+04 E0= -.12554144E+04  d E =-.133306E-01  mag=     1.1470

  free  energy   TOTEN  =     -1255.42107016 eV
  energy  without entropy=    -1255.40773951  energy(sigma->0) =    -1255.41440484
```

It started from the atoms of charge 0, with that cation's neighbours drawn in. In 6 steps F fell by 4.03 eV, E0 ended at −1255.4144 eV, and the largest force ended at 0.235 eV/Å. The cell's moment is 1.13 μB, against 0.00 without the defect. The relaxation and the second sampling of k took 425 min of wall time on 16 CPU cores.

Its atoms are Cl 1 to 48, Co 49 to 56, Rb 57 to 64, Cs 65 to 71 and Tl 72 to 80. These are the relaxed atoms nearest to the defect, and any others that moved far, with the moments that VASP found in their spheres.

| Atom | From the defect (Å) | Offset x, y, z (Å) | Moved (Å) | Moment (μB) |
|---|---|---|---|---|
| Tl72 (the defect's) | 0.00 | 0.00 0.00 0.00 | 0.21 | 0.00 |
| Cl20 | 3.21 | −1.28 −1.84 2.29 | 0.11 | −0.07 |
| Cl6 | 3.21 | −0.12 −2.87 −1.43 | 0.13 | −0.05 |
| Cl13 | 3.31 | −3.18 −0.75 −0.53 | 0.15 | −0.06 |
| Cl31 | 3.33 | 0.51 1.63 2.85 | 0.03 | 0.03 |
| Cl33 | 3.45 | −0.69 3.38 0.12 | 0.15 | 0.00 |
| Cl10 | 3.45 | 2.42 −1.38 2.04 | 0.08 | 0.00 |
| Cl26 | 3.55 | 1.85 0.01 −3.04 | 0.20 | 0.19 |
| Cl5 | 3.57 | 3.24 1.49 0.23 | 0.11 | 0.00 |
| Cl46 | 3.65 | −1.53 1.62 −2.89 | 0.10 | 0.00 |
| Co52 | 4.05 | −3.38 −1.57 1.59 | 0.09 | −2.73 |
| Tl75 | 4.26 | 3.15 0.95 2.71 | 0.09 | 0.00 |
| Tl73 | 4.52 | 4.13 −1.58 −0.92 | 0.36 | 0.00 |
| Tl78 | 4.61 | −2.48 −1.74 −3.48 | 0.06 | 0.00 |

VASP's levels round the last filled one were these, in eV.

```
 spin component 1
 k-point     1 :       0.2300   -0.2300    0.2500
  band No.  band energies     occupation
    317      -0.3742      1.00000
    318      -0.3645      1.00000
    319      -0.2823      1.00000
    320      -0.2542      1.00000
    321      -0.2064      0.88974
    322      -0.1954      0.67399
    323       1.9786      0.00000
    324       2.0441      0.00000
    325       2.1665      0.00000
    326       2.1796      0.00000
    327       3.0369      0.00000
    328       3.0886      0.00000
 spin component 2
 k-point     1 :       0.2300   -0.2300    0.2500
  band No.  band energies     occupation
    315      -0.6272      1.00000
    316      -0.6013      1.00000
    317      -0.5073      1.00000
    318      -0.3029      1.00000
    319      -0.2867      1.00000
    320      -0.2500      0.99999
    321      -0.1868      0.43628
    322       0.3234      0.00000
    323       0.5460      0.00000
    324       1.2711      0.00000
    325       1.5886      0.00000
    326       2.0009      0.00000
```

The mean potential at the atoms differs from the perfect cell's so that +0.079 eV is added to each, and the perfect cell's highest filled level, −0.230 eV, is taken away. The shares are from VASP's projections on the atoms.

| Spin | Band | Level (eV) | Filling | Atoms spanned | Largest shares |
|---|---|---|---|---|---|
| up | 321 | 0.10 | 0.89 | 7.7 | Co55 25%, Co56 19%, Co52 11% |
| up | 322 | 0.11 | 0.67 | 7.7 | Co52 25%, Co51 20%, Co55 11% |
| up | 323 | 2.29 | 0.00 | 8.8 | Tl80 28%, Cl33 8%, Cl41 8% |
| down | 320 | 0.06 | 1.00 | 2.5 | Co53 61%, Cl47 11%, Cl42 11% |
| down | 321 | 0.12 | 0.44 | 4.2 | Co50 40%, Co49 25%, Cl2 6% |
| down | 322 | 0.63 | 0.00 | 1.5 | Co54 81%, Cl32 6%, Cl26 5% |
| down | 323 | 0.85 | 0.00 | 2.1 | Co54 67%, Cl32 9%, Cl26 7% |
| down | 324 | 1.58 | 0.00 | 1.5 | Co54 82%, Cl32 5%, Cl27 5% |
| down | 325 | 1.90 | 0.00 | 1.5 | Co54 81%, Cl25 5%, Cl26 4% |

The orbital that holds the hole, or part of it, spans 7.7 atoms and lies near the valence band's edge, so the hole has gone to the band. From this start the defect doesn't localise that carrier, so this isn't counted as a charge state of its own. The carrier is taken as free, which leaves out any weaker binding.

##### Charge +1

VASP printed this energy after each step of the relaxation, in eV, and then these last iterations.

```
   1 F= -.12552913E+04 E0= -.12552849E+04  d E =-.128101E-01  mag=     0.4844
   1 F= -.12550643E+04 E0= -.12550567E+04  d E =-.125506E+04  mag=     0.2678
   2 F= -.12552148E+04 E0= -.12552081E+04  d E =-.125521E+04  mag=     0.4777
   3 F= -.12552379E+04 E0= -.12552297E+04  d E =-.125524E+04  mag=     0.2202
   4 F= -.12550216E+04 E0= -.12550142E+04  d E =-.125502E+04  mag=     0.6062
   5 F= -.12540884E+04 E0= -.12540807E+04  d E =-.125409E+04  mag=     0.2058
   6 F= -.12547222E+04 E0= -.12547140E+04  d E =-.125472E+04  mag=     0.2367
   7 F= -.12550247E+04 E0= -.12550177E+04  d E =-.125502E+04  mag=     0.6449
   8 F= -.12551193E+04 E0= -.12551118E+04  d E =-.125512E+04  mag=     0.5478
   9 F= -.12552411E+04 E0= -.12552338E+04  d E =-.125524E+04  mag=     0.5936
  10 F= -.12552839E+04 E0= -.12552769E+04  d E =-.125528E+04  mag=     0.6444
  11 F= -.12548489E+04 E0= -.12548424E+04  d E =-.125485E+04  mag=     0.4202
  12 F= -.12553110E+04 E0= -.12553039E+04  d E =-.125531E+04  mag=     0.3873
  13 F= -.12549459E+04 E0= -.12549388E+04  d E =-.125495E+04  mag=     0.1921
  14 F= -.12553158E+04 E0= -.12553087E+04  d E =-.125532E+04  mag=     0.2926
  15 F= -.12553270E+04 E0= -.12553196E+04  d E =-.125533E+04  mag=     0.2268
  16 F= -.12553711E+04 E0= -.12553636E+04  d E =-.125537E+04  mag=     0.2964
  17 F= -.12553606E+04 E0= -.12553531E+04  d E =-.125536E+04  mag=     0.1651
  18 F= -.12553793E+04 E0= -.12553719E+04  d E =-.125538E+04  mag=     0.2836
  19 F= -.12544474E+04 E0= -.12544400E+04  d E =-.125445E+04  mag=    -0.0203
  20 F= -.12553174E+04 E0= -.12553097E+04  d E =-.125532E+04  mag=     0.0595
  21 F= -.12553877E+04 E0= -.12553799E+04  d E =-.125539E+04  mag=     0.1349
  22 F= -.12553247E+04 E0= -.12553170E+04  d E =-.125532E+04  mag=     0.1336
  23 F= -.12553964E+04 E0= -.12553887E+04  d E =-.125540E+04  mag=     0.1424
   1 F= -.12554222E+04 E0= -.12554165E+04  d E =-.114404E-01  mag=     0.2073
   1 F= -.12554095E+04 E0= -.12554019E+04  d E =-.152361E-01  mag=     0.1823
   1 F= -.12555023E+04 E0= -.12554952E+04  d E =-.125550E+04  mag=     0.2503
   2 F= -.12555254E+04 E0= -.12555175E+04  d E =-.125553E+04  mag=     0.2046
   3 F= -.12555408E+04 E0= -.12555329E+04  d E =-.125554E+04  mag=     0.2111
   4 F= -.12555508E+04 E0= -.12555434E+04  d E =-.125555E+04  mag=     0.2642
   5 F= -.12555599E+04 E0= -.12555533E+04  d E =-.125556E+04  mag=     0.2937
   6 F= -.12555597E+04 E0= -.12555531E+04  d E =-.125556E+04  mag=     0.3175
   7 F= -.12555575E+04 E0= -.12555508E+04  d E =-.125556E+04  mag=     0.3093
   8 F= -.12554204E+04 E0= -.12554150E+04  d E =-.125542E+04  mag=     0.5077
   1 F= -.12555495E+04 E0= -.12555416E+04  d E =-.158633E-01  mag=     0.4136
   1 F= -.12555529E+04 E0= -.12555451E+04  d E =-.154461E-01  mag=     0.4160
   1 F= -.12555553E+04 E0= -.12555477E+04  d E =-.151947E-01  mag=     0.5235
   1 F= -.12555587E+04 E0= -.12555515E+04  d E =-.144016E-01  mag=     0.4898

       N       E                     dE             d eps       ncg     rms          rms(c)
...
DAV:  25    -0.125555817892E+04   -0.15808E-02   -0.41389E-03  1512   0.261E-01    0.999E-01
DAV:  26    -0.125555702283E+04    0.11561E-02   -0.51171E-03  1688   0.295E-01    0.314E-01
DAV:  27    -0.125555920133E+04   -0.21785E-02   -0.90177E-03  1576   0.251E-01    0.915E-01
DAV:  28    -0.125555780169E+04    0.13996E-02   -0.62804E-03  1384   0.207E-01    0.274E-01
DAV:  29    -0.125555868696E+04   -0.88527E-03   -0.11157E-03  1096   0.184E-01    0.377E-01
DAV:  30    -0.125555872268E+04   -0.35720E-04   -0.88687E-04  1240   0.114E-01
   1 F= -.12555587E+04 E0= -.12555515E+04  d E =-.144016E-01  mag=     0.4898

  free  energy   TOTEN  =     -1255.55872268 eV
  energy  without entropy=    -1255.54432110  energy(sigma->0) =    -1255.55152189
```

It started from the perfect crystal's positions, with the bonds round one or two ions bent to hold the extra charge, slightly shaken. In 38 steps F fell by 0.27 eV, E0 ended at −1255.5515 eV, and the largest force ended at 0.033 eV/Å. The cell's moment is 0.57 μB, against 0.00 without the defect. The last 13 of those steps, a run of their own, and the second sampling of k took 182 min of wall time on 16 CPU cores.

Its atoms are Cl 1 to 48, Co 49 to 56, Rb 57 to 64, Cs 65 to 71 and Tl 72 to 80. These are the relaxed atoms nearest to the defect, and any others that moved far, with the moments that VASP found in their spheres.

| Atom | From the defect (Å) | Offset x, y, z (Å) | Moved (Å) | Moment (μB) |
|---|---|---|---|---|
| Tl72 (the defect's) | 0.00 | 0.00 0.00 0.00 | 0.34 | 0.00 |
| Cl20 | 3.18 | 0.89 2.61 −1.57 | 0.10 | −0.05 |
| Cl16 | 3.18 | 0.61 −0.99 −2.96 | 0.09 | −0.05 |
| Cl1 | 3.20 | 3.00 0.84 0.72 | 0.16 | 0.06 |
| Cl14 | 3.31 | −2.47 1.16 −1.86 | 0.17 | −0.05 |
| Cl17 | 3.34 | −0.91 2.87 1.44 | 0.12 | 0.00 |
| Cl12 | 3.44 | −0.99 −3.26 −0.47 | 0.12 | 0.00 |
| Cl22 | 3.77 | −1.76 0.02 3.33 | 0.07 | 0.00 |
| Cl2 | 3.87 | 1.55 −1.77 3.08 | 0.06 | 0.07 |
| Co52 | 3.93 | −1.22 2.98 −2.26 | 0.03 | −2.69 |
| Co50 | 3.99 | 2.83 0.04 2.81 | 0.09 | 2.72 |
| Cl23 | 4.09 | 2.87 −2.83 −0.70 | 0.06 | 0.08 |
| Rb59 | 4.48 | −4.04 1.59 1.09 | 0.07 | 0.00 |
| Cl42 | 4.50 | −4.26 −1.42 −0.27 | 0.09 | 0.10 |

VASP's levels round the last filled one were these, in eV.

```
 spin component 1
 k-point     1 :       0.2300   -0.2300    0.2500
  band No.  band energies     occupation
    317      -0.3907      1.00000
    318      -0.3356      1.00000
    319      -0.3152      1.00000
    320      -0.2906      1.00000
    321      -0.2387      0.96748
    322      -0.2255      0.81899
    323       1.9324      0.00000
    324       2.0057      0.00000
    325       2.0776      0.00000
    326       2.1446      0.00000
    327       3.0517      0.00000
    328       3.1178      0.00000
 spin component 2
 k-point     1 :       0.2300   -0.2300    0.2500
  band No.  band energies     occupation
    316      -0.4937      1.00000
    317      -0.4794      1.00000
    318      -0.4045      1.00000
    319      -0.3229      1.00000
    320      -0.2981      1.00000
    321      -0.2238      0.78749
    322      -0.2099      0.42605
    323       1.9312      0.00000
    324       2.0064      0.00000
    325       2.0748      0.00000
    326       2.1392      0.00000
    327       2.7463      0.00000
```

The mean potential at the atoms differs from the perfect cell's so that +0.036 eV is added to each, and the perfect cell's highest filled level, −0.230 eV, is taken away. The shares are from VASP's projections on the atoms.

| Spin | Band | Level (eV) | Filling | Atoms spanned | Largest shares |
|---|---|---|---|---|---|
| up | 322 | 0.04 | 0.82 | 5.4 | Co55 35%, Co56 21%, Cl35 6% |
| up | 323 | 2.20 | 0.00 | 11.2 | Tl80 22%, Tl75 12%, Cl41 6% |
| down | 321 | 0.04 | 0.79 | 6.7 | Co49 29%, Co50 21%, Co53 9% |
| down | 322 | 0.06 | 0.43 | 6.5 | Co53 32%, Co54 18%, Co50 7% |

The orbital that holds the hole, or part of it, spans 5.4 atoms and lies near the valence band's edge, so the hole has gone to the band. From this start the defect doesn't localise that carrier, so this isn't counted as a charge state of its own. The carrier is taken as free, which leaves out any weaker binding.

##### Charge 0, from Cs1

VASP printed this energy after each step of the relaxation, in eV, and then these last iterations.

```
   1 F= -.12557292E+04 E0= -.12557292E+04  d E =-.242745E-30  mag=    -0.0033
   1 F= -.12557601E+04 E0= -.12557601E+04  d E =-.125576E+04  mag=     0.0000
   2 F= -.12557699E+04 E0= -.12557699E+04  d E =-.125577E+04  mag=    -0.0000
   3 F= -.12557757E+04 E0= -.12557757E+04  d E =-.125578E+04  mag=    -0.0000
   4 F= -.12557772E+04 E0= -.12557772E+04  d E =-.125578E+04  mag=    -0.0000
   1 F= -.12557782E+04 E0= -.12557782E+04  d E =-.811698E-33  mag=    -0.0000

       N       E                     dE             d eps       ncg     rms          rms(c)
...
DAV:   3    -0.125578825968E+04    0.58669E-01   -0.11614E-01  1605   0.569E-01    0.125E+00
DAV:   4    -0.125577745501E+04    0.10805E-01   -0.14950E-01  1515   0.611E-01    0.487E-01
DAV:   5    -0.125577896729E+04   -0.15123E-02   -0.22544E-02  1500   0.284E-01    0.560E-01
DAV:   6    -0.125577879674E+04    0.17054E-03   -0.25923E-03  1830   0.162E-01    0.213E-01
DAV:   7    -0.125577830627E+04    0.49048E-03   -0.16255E-03  1395   0.768E-02    0.178E-01
DAV:   8    -0.125577824967E+04    0.56595E-04   -0.44695E-04   960   0.426E-02
   1 F= -.12557782E+04 E0= -.12557782E+04  d E =-.811698E-33  mag=    -0.0000

  free  energy   TOTEN  =     -1255.77824967 eV
  energy  without entropy=    -1255.77824967  energy(sigma->0) =    -1255.77824967
```

At this charge every ion could keep its nominal one. It started from PET-OMat's structure, slightly shaken. In 6 steps F fell by 0.05 eV, E0 ended at −1255.7783 eV, and the largest force ended at 0.019 eV/Å. The cell's moment is 0.00 μB, against 0.00 without the defect. The relaxation and the second sampling of k took 18 min of wall time on 60 CPU cores.

Its atoms are Cl 1 to 48, Co 49 to 56, Rb 57 to 64, Cs 65 to 71 and Tl 72 to 80. These are the relaxed atoms nearest to the defect, and any others that moved far, with the moments that VASP found in their spheres.

| Atom | From the defect (Å) | Offset x, y, z (Å) | Moved (Å) | Moment (μB) |
|---|---|---|---|---|
| Tl72 (the defect's) | 0.00 | 0.00 0.00 0.00 | 0.11 | 0.00 |
| Cl6 | 3.21 | −0.14 −2.93 −1.31 | 0.13 | −0.04 |
| Cl20 | 3.30 | −1.30 −1.90 2.37 | 0.11 | −0.05 |
| Cl31 | 3.35 | 0.46 1.55 2.94 | 0.08 | 0.04 |
| Cl13 | 3.37 | −3.23 −0.83 −0.45 | 0.10 | −0.04 |
| Cl26 | 3.39 | 1.72 −0.16 −2.92 | 0.15 | 0.04 |
| Cl33 | 3.44 | −0.73 3.35 0.27 | 0.10 | 0.00 |
| Cl10 | 3.51 | 2.39 −1.42 2.15 | 0.09 | 0.00 |
| Cl5 | 3.53 | 3.17 1.51 0.36 | 0.10 | 0.00 |
| Cl46 | 3.55 | −1.59 1.59 −2.75 | 0.07 | 0.00 |
| Co52 | 4.15 | −3.42 −1.63 1.68 | 0.06 | −2.69 |
| Tl75 | 4.33 | 3.15 0.89 2.83 | 0.07 | 0.00 |
| Tl73 | 4.45 | 4.10 −1.37 −1.06 | 0.07 | 0.00 |
| Cl27 | 4.55 | 1.96 3.42 −2.28 | 0.08 | 0.04 |

VASP's levels round the last filled one were these, in eV.

```
 spin component 1
 k-point     1 :       0.2300   -0.2300    0.2500
  band No.  band energies     occupation
    317      -0.3388      1.00000
    318      -0.3193      1.00000
    319      -0.2964      1.00000
    320      -0.2840      1.00000
    321      -0.2367      1.00000
    322      -0.2109      1.00000
    323       1.9162      0.00000
    324       1.9839      0.00000
    325       2.0968      0.00000
    326       2.1232      0.00000
    327       3.2409      0.00000
    328       3.2578      0.00000
 spin component 2
 k-point     1 :       0.2300   -0.2300    0.2500
  band No.  band energies     occupation
    317      -0.3276      1.00000
    318      -0.3120      1.00000
    319      -0.3020      1.00000
    320      -0.2889      1.00000
    321      -0.2323      1.00000
    322      -0.2192      1.00000
    323       1.9174      0.00000
    324       1.9859      0.00000
    325       2.0972      0.00000
    326       2.1219      0.00000
    327       3.2622      0.00000
    328       3.2687      0.00000
```

The mean potential at the atoms differs from the perfect cell's so that −0.013 eV is added to each, and the perfect cell's highest filled level, −0.230 eV, is taken away. The shares are from VASP's projections on the atoms.

| Spin | Band | Level (eV) | Filling | Atoms spanned | Largest shares |
|---|---|---|---|---|---|
| up | 322 | 0.01 | 1.00 | 4.9 | Co56 37%, Co55 23%, Cl38 7% |
| up | 323 | 2.13 | 0.00 | 11.1 | Tl76 24%, Tl80 8%, Tl79 7% |
| down | 322 | 0.00 | 1.00 | 7.6 | Co54 25%, Co53 22%, Co49 10% |
| down | 323 | 2.13 | 0.00 | 10.8 | Tl76 24%, Tl80 8%, Tl79 8% |

E_defect − E_perfect = −1255.7783 − (−1229.9549) = −25.823 eV.

With the second sampling of k the same atoms gave this.

```
   1 F= -.12557686E+04 E0= -.12557686E+04  d E =-.779939E-14  mag=    -0.0000
```

There the difference is −1255.7686 − (−1229.9487) = −25.820 eV. The error bar is √(0.003² + 0.001²), which is rounded to 0.01 eV.

Against the pure elements, with E_F = 0, E_f = −25.823 + (−24.561) − (−52.817) = 2.43 ± 0.01 eV. It becomes 2.43 + (−4.03) − (−1.56) = −0.04 eV when fixed by the rival phases.

Another start ended at nearly the same energy, in 13 min of wall time on 60 CPU cores.

```
1 F= -.12557617E+04 E0= -.12557617E+04  d E =-.183440E-24  mag=    -0.0000
```

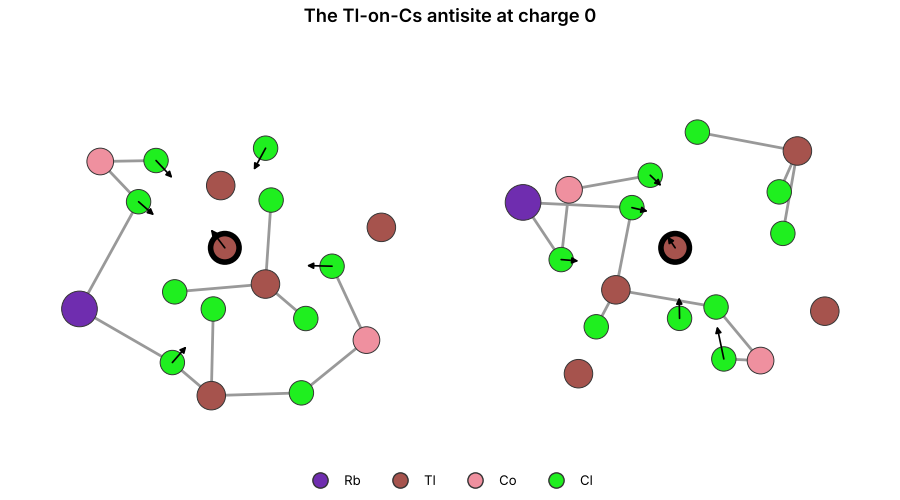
The relaxed atoms within 4.8 Å of the Tl-on-Cs antisite at charge 0, in two views. The defect's own atom has a thick black ring. An arrow starts at an atom's new place and shows the move that brought it there, 6 times enlarged, where that is over 0.1 Å.

##### Charge −1

VASP printed this energy after each step of the relaxation, in eV, and then these last iterations.

```
   1 F= -.12531554E+04 E0= -.12531550E+04  d E =-.699274E-03  mag=    -0.9996
   1 F= -.12538630E+04 E0= -.12538623E+04  d E =-.125386E+04  mag=    -0.9955
   2 F= -.12539989E+04 E0= -.12539974E+04  d E =-.125400E+04  mag=    -0.9993
   3 F= -.12540300E+04 E0= -.12540275E+04  d E =-.125403E+04  mag=    -0.9969
   4 F= -.12540538E+04 E0= -.12540515E+04  d E =-.125405E+04  mag=    -0.9996
   5 F= -.12540642E+04 E0= -.12540620E+04  d E =-.125406E+04  mag=    -1.0003
   6 F= -.12540896E+04 E0= -.12540882E+04  d E =-.125409E+04  mag=    -0.9991
   7 F= -.12541468E+04 E0= -.12541468E+04  d E =-.125415E+04  mag=    -1.5260
   8 F= -.12542013E+04 E0= -.12542013E+04  d E =-.125420E+04  mag=    -1.0280
   9 F= -.12542223E+04 E0= -.12542223E+04  d E =-.125422E+04  mag=    -0.9995
  10 F= -.12542328E+04 E0= -.12542328E+04  d E =-.125423E+04  mag=    -0.9645
  11 F= -.12542540E+04 E0= -.12542540E+04  d E =-.125425E+04  mag=    -0.9855
  12 F= -.12542558E+04 E0= -.12542558E+04  d E =-.125426E+04  mag=    -1.0024
  13 F= -.12542575E+04 E0= -.12542575E+04  d E =-.125426E+04  mag=    -0.9976
   1 F= -.12542589E+04 E0= -.12542589E+04  d E =-.207181E-16  mag=    -1.0000

       N       E                     dE             d eps       ncg     rms          rms(c)
...
DAV:   4    -0.125425697566E+04    0.49785E-01   -0.54246E-01  1440   0.111E+00    0.849E-01
DAV:   5    -0.125426282714E+04   -0.58515E-02   -0.80204E-02  1500   0.525E-01    0.107E+00
DAV:   6    -0.125426295910E+04   -0.13196E-03   -0.11135E-02  1755   0.285E-01    0.423E-01
DAV:   7    -0.125425923736E+04    0.37217E-02   -0.11021E-02  1440   0.187E-01    0.321E-01
DAV:   8    -0.125425896074E+04    0.27662E-03   -0.32985E-03  1650   0.106E-01    0.883E-02
DAV:   9    -0.125425889622E+04    0.64519E-04   -0.23987E-04   795   0.358E-02
   1 F= -.12542589E+04 E0= -.12542589E+04  d E =-.207181E-16  mag=    -1.0000

  free  energy   TOTEN  =     -1254.25889622 eV
  energy  without entropy=    -1254.25889622  energy(sigma->0) =    -1254.25889622
```

It has 1 electron more than the nominal charges would give. It started from the perfect crystal's positions, with the bonds round one or two ions bent to hold the extra charge, slightly shaken. In 15 steps F fell by 1.10 eV, E0 ended at −1254.2589 eV, and the largest force ended at 0.019 eV/Å. The cell's moment is −1.00 μB, against 0.00 without the defect. The relaxation and the second sampling of k took 19 min of wall time on 60 CPU cores.

Its atoms are Cl 1 to 48, Co 49 to 56, Rb 57 to 64, Cs 65 to 71 and Tl 72 to 80. These are the relaxed atoms nearest to the defect, and any others that moved far, with the moments that VASP found in their spheres.

| Atom | From the defect (Å) | Offset x, y, z (Å) | Moved (Å) | Moment (μB) |
|---|---|---|---|---|
| Tl72 (the defect's) | 0.00 | 0.00 0.00 0.00 | 0.33 | 0.00 |
| Cl16 | 3.17 | 0.56 −0.95 −2.97 | 0.07 | −0.05 |
| Cl1 | 3.19 | 2.97 0.89 0.74 | 0.14 | 0.05 |
| Cl20 | 3.24 | 0.89 2.70 −1.54 | 0.07 | −0.05 |
| Cl14 | 3.28 | −2.45 1.22 −1.81 | 0.24 | −0.05 |
| Cl17 | 3.41 | −0.95 2.93 1.45 | 0.10 | 0.00 |
| Cl12 | 3.41 | −1.04 −3.22 −0.43 | 0.12 | 0.00 |
| Cl22 | 3.76 | −1.77 0.06 3.31 | 0.10 | 0.00 |
| Cl2 | 3.86 | 1.52 −1.78 3.07 | 0.08 | 0.05 |
| Co52 | 3.98 | −1.22 3.06 −2.23 | 0.05 | −2.68 |
| Co50 | 3.99 | 2.81 0.05 2.84 | 0.08 | 2.68 |
| Cl23 | 4.02 | 2.78 −2.82 −0.72 | 0.04 | 0.05 |
| Rb59 | 4.50 | −4.08 1.56 1.08 | 0.10 | 0.00 |
| Cl42 | 4.53 | −4.29 −1.39 −0.32 | 0.10 | 0.05 |
| Tl80 | 8.89 | −5.85 −2.52 −6.20 | 0.05 | −0.30 |

VASP's levels round the last filled one were these, in eV.

```
 spin component 1
 k-point     1 :       0.2300   -0.2300    0.2500
  band No.  band energies     occupation
    317      -0.3895      1.00000
    318      -0.3640      1.00000
    319      -0.3300      1.00000
    320      -0.3016      1.00000
    321      -0.2656      1.00000
    322      -0.1798      1.00000
    323       1.5054      0.00000
    324       1.8289      0.00000
    325       1.9995      0.00000
    326       2.0465      0.00000
    327       3.1458      0.00000
    328       3.2105      0.00000
 spin component 2
 k-point     1 :       0.2300   -0.2300    0.2500
  band No.  band energies     occupation
    318      -0.3202      1.00000
    319      -0.3002      1.00000
    320      -0.2685      1.00000
    321      -0.2509      1.00000
    322      -0.1782      1.00000
    323       1.0238      1.00000
    324       1.8333      0.00000
    325       1.9962      0.00000
    326       2.0460      0.00000
    327       3.2134      0.00000
    328       3.2346      0.00000
    329       3.2634      0.00000
```

The mean potential at the atoms differs from the perfect cell's so that −0.037 eV is added to each, and the perfect cell's highest filled level, −0.230 eV, is taken away. The shares are from VASP's projections on the atoms.

| Spin | Band | Level (eV) | Filling | Atoms spanned | Largest shares |
|---|---|---|---|---|---|
| up | 322 | 0.01 | 1.00 | 3 | Co55 55%, Co56 9%, Cl30 7% |
| up | 323 | 1.70 | 0.00 | 4.8 | Tl80 39%, Cl33 14%, Cl41 14% |
| down | 323 | 1.22 | 1.00 | 5 | Tl80 37%, Cl33 13%, Cl41 13% |
| down | 324 | 2.03 | 0.00 | 5.3 | Tl76 38%, Cl9 10%, Cl17 10% |

The extra carrier sits on Tl80, 8.9 Å away, so this state is a polaron at a distance from the defect, and a nearer ion might bind it more strongly.

VASP's potentials at the atoms were these, in eV.

```
       1 -97.2527       2 -97.1150       3 -97.6798       4 -97.2944       5 -97.5261
       6 -97.1836       7 -97.5362       8 -96.8955       9 -97.6155      10 -97.2707
      11 -96.9093      12 -97.3049      13 -97.3014      14 -97.1348      15 -97.5393
      16 -97.2479      17 -97.6336      18 -97.0510      19 -97.6480      20 -97.0362
      21 -97.5300      22 -97.4011      23 -96.8578      24 -97.4124      25 -96.9845
      26 -97.0863      27 -97.2037      28 -97.2450      29 -97.5008      30 -97.0699
      31 -97.4786      32 -97.0445      33 -96.8068      34 -97.3402      35 -96.9649
      36 -97.3358      37 -97.2748      38 -96.9682      39 -97.4633      40 -96.9973
      41 -96.8132      42 -96.8876      43 -97.1714      44 -96.8051      45 -97.4879
      46 -96.5557      47 -96.7621      48 -96.5516      49 -92.6740      50 -92.6762
      51 -92.7362      52 -92.7287      53 -92.6035      54 -92.5539      55 -92.5462
      56 -92.6710      57 -15.4005      58 -15.5899      59 -15.5073      60 -15.4108
      61 -15.5544      62 -15.3952      63 -15.4811      64 -15.5798      65 -54.4158
      66 -54.7595      67 -54.3517      68 -54.4772      69 -54.4933      70 -54.4539
      71 -54.4863      72 -93.7059      73 -93.6930      74 -93.6564      75 -94.5708
      76 -94.7023      77 -93.5429      78 -93.5734      79 -94.5889      80 -93.4109
```

The point-charge model gives +0.202 eV for the images. Beyond 6.31 Å the 47 far atoms' potentials differ from the model's by −0.175 V, with a scatter of 0.279 V. So E_corr = 0.202 − (−1)(−0.175) = +0.027 eV.

E_defect − E_perfect = −1254.2589 − (−1229.9549) = −24.304 eV.

With the second sampling of k the same atoms gave this.

```
   1 F= -.12542395E+04 E0= -.12542395E+04  d E =-.791255E-19  mag=     1.0017
```

There the difference is −1254.2395 − (−1229.9487) = −24.291 eV. The error bar is √(0.013² + 0.279² + 0.002²), which is rounded to 0.28 eV.

Against the pure elements, with E_F = 0, E_f = −24.304 + (0.027) + (−24.561) − (−52.817) + (−1)(−0.224) = 4.20 ± 0.28 eV. It becomes 4.20 + (−4.03) − (−1.56) = 1.73 eV when fixed by the rival phases.

##### Its transition levels

Its lowest states cross where E_F = (4.20 − (2.43))/1 = 1.77 eV, from 0 to −1.

#### The Tl-on-Rb antisite, on site Rb1

##### Charge +2, started with one Tl oxidised by two

VASP printed this energy after each step of the relaxation, in eV, and then these last iterations.

```
   1 F= -.12640292E+04 E0= -.12640220E+04  d E =-.145272E-01  mag=    -0.6397
   1 F= -.12655909E+04 E0= -.12655831E+04  d E =-.156558E-01  mag=    -0.6578
   1 F= -.12664763E+04 E0= -.12664689E+04  d E =-.148856E-01  mag=    -0.5576
   1 F= -.12664785E+04 E0= -.12664710E+04  d E =-.151038E-01  mag=    -0.4031
   1 F= -.12666258E+04 E0= -.12666183E+04  d E =-.151022E-01  mag=    -0.4593
   1 F= -.12666409E+04 E0= -.12666336E+04  d E =-.144818E-01  mag=    -0.3931
   1 F= -.12666479E+04 E0= -.12666405E+04  d E =-.147639E-01  mag=    -0.3573
   1 F= -.12666505E+04 E0= -.12666437E+04  d E =-.136458E-01  mag=    -0.3211

       N       E                     dE             d eps       ncg     rms          rms(c)
...
DAV:  11    -0.126665509573E+04   -0.69078E-03   -0.34940E-02  1904   0.491E-01    0.190E+00
DAV:  12    -0.126664896417E+04    0.61316E-02   -0.18770E-02  1776   0.681E-01    0.100E+00
DAV:  13    -0.126665003643E+04   -0.10723E-02   -0.61922E-03  1688   0.310E-01    0.848E-01
DAV:  14    -0.126664986150E+04    0.17493E-03   -0.25159E-03  1560   0.194E-01    0.442E-01
DAV:  15    -0.126665040188E+04   -0.54038E-03   -0.13949E-03  1176   0.169E-01    0.183E-01
DAV:  16    -0.126665047350E+04   -0.71621E-04   -0.90261E-04  1184   0.141E-01
   1 F= -.12666505E+04 E0= -.12666437E+04  d E =-.136458E-01  mag=    -0.3211

  free  energy   TOTEN  =     -1266.65047350 eV
  energy  without entropy=    -1266.63682773  energy(sigma->0) =    -1266.64365062
```

It started from the atoms of charge 0, with that cation's neighbours drawn in. In 8 steps F fell by 2.62 eV, E0 ended at −1266.6436 eV, and the largest force ended at 0.047 eV/Å. The cell's moment is −0.29 μB, against 0.00 without the defect. The relaxation and the second sampling of k took 337 min of wall time on 16 CPU cores.

Its atoms are Cl 1 to 48, Co 49 to 56, Rb 57 to 63, Cs 64 to 71 and Tl 72 to 80. These are the relaxed atoms nearest to the defect, and any others that moved far, with the moments that VASP found in their spheres.

| Atom | From the defect (Å) | Offset x, y, z (Å) | Moved (Å) | Moment (μB) |
|---|---|---|---|---|
| Tl72 (the defect's) | 0.00 | 0.00 0.00 0.00 | 0.10 | −0.05 |
| Cl40 | 3.18 | −0.91 2.96 0.69 | 0.19 | −0.10 |
| Cl29 | 3.22 | −3.11 −0.84 0.16 | 0.07 | 0.00 |
| Cl15 | 3.25 | −0.42 −2.12 2.43 | 0.16 | −0.11 |
| Cl43 | 3.26 | 0.40 2.19 −2.38 | 0.13 | −0.07 |
| Cl8 | 3.28 | −1.27 −1.19 −2.78 | 0.08 | 0.06 |
| Cl33 | 3.29 | 3.10 1.10 0.03 | 0.09 | 0.00 |
| Cl13 | 3.31 | 0.71 −3.17 −0.63 | 0.08 | −0.12 |
| Cl47 | 3.63 | 1.36 1.35 3.09 | 0.03 | 0.10 |
| Cl46 | 3.94 | 2.38 −0.74 −3.05 | 0.04 | 0.00 |
| Co55 | 4.18 | −0.71 3.89 −1.35 | 0.11 | −2.76 |
| Cl36 | 4.21 | −2.47 0.82 3.31 | 0.05 | 0.00 |
| Co52 | 4.21 | 0.57 −3.91 1.47 | 0.10 | −2.82 |
| Tl80 | 4.33 | 3.18 1.62 −2.45 | 0.03 | 0.00 |

VASP's levels round the last filled one were these, in eV.

```
 spin component 1
 k-point     1 :       0.2300   -0.2300    0.2500
  band No.  band energies     occupation
    317      -0.5498      1.00000
    318      -0.3933      1.00000
    319      -0.3233      1.00000
    320      -0.2493      1.00000
    321      -0.1650      0.99427
    322      -0.1446      0.86192
    323      -0.0392      0.00000
    324       2.0014      0.00000
    325       2.0434      0.00000
    326       2.1274      0.00000
    327       2.2121      0.00000
    328       2.2730      0.00000
 spin component 2
 k-point     1 :       0.2300   -0.2300    0.2500
  band No.  band energies     occupation
    317      -0.4577      1.00000
    318      -0.4376      1.00000
    319      -0.3418      1.00000
    320      -0.2307      1.00000
    321      -0.2151      1.00000
    322      -0.1375      0.72024
    323      -0.1265      0.42357
    324       2.0074      0.00000
    325       2.0645      0.00000
    326       2.1667      0.00000
    327       2.2085      0.00000
    328       2.7927      0.00000
```

The mean potential at the atoms differs from the perfect cell's so that 0.000 eV is added to each, and the perfect cell's highest filled level, −0.230 eV, is taken away. The shares are from VASP's projections on the atoms.

| Spin | Band | Level (eV) | Filling | Atoms spanned | Largest shares |
|---|---|---|---|---|---|
| up | 322 | 0.08 | 0.86 | 4.8 | Co56 40%, Co51 19%, Cl44 7% |
| up | 323 | 0.19 | 0.00 | 6.3 | Co52 34%, Co55 17%, Co51 6% |
| down | 322 | 0.09 | 0.72 | 5.4 | Co49 32%, Co50 26%, Cl18 7% |
| down | 323 | 0.10 | 0.42 | 5.3 | Co53 30%, Co54 28%, Cl47 6% |

The orbital that holds the hole, or part of it, spans 5.4 atoms and lies near the valence band's edge, so the hole has gone to the band. From this start the defect doesn't localise that carrier, so this isn't counted as a charge state of its own. The carrier is taken as free, which leaves out any weaker binding.

##### Charge +1

VASP printed this energy after each step of the relaxation, in eV, and then these last iterations.

```
   1 F= -.12665758E+04 E0= -.12665715E+04  d E =-.860287E-02  mag=    -0.6111
   1 F= -.12667308E+04 E0= -.12667276E+04  d E =-.126673E+04  mag=    -0.7514
   2 F= -.12667571E+04 E0= -.12667537E+04  d E =-.126676E+04  mag=    -0.7342
   3 F= -.12667643E+04 E0= -.12667614E+04  d E =-.126676E+04  mag=    -0.7527
   4 F= -.12667678E+04 E0= -.12667649E+04  d E =-.126677E+04  mag=    -0.7815
   1 F= -.12667695E+04 E0= -.12667673E+04  d E =-.430585E-02  mag=    -0.8183
   1 F= -.12665414E+04 E0= -.12665413E+04  d E =-.200730E-03  mag=     7.0037
   1 F= -.12667657E+04 E0= -.12667643E+04  d E =-.284064E-02  mag=    -0.8792
   1 F= -.12667693E+04 E0= -.12667674E+04  d E =-.385851E-02  mag=    -0.8638
   1 F= -.12667702E+04 E0= -.12667676E+04  d E =-.512122E-02  mag=    -0.8300

       N       E                     dE             d eps       ncg     rms          rms(c)
...
DAV:  15    -0.126677075083E+04    0.17165E-02   -0.83360E-03  1728   0.452E-01    0.509E-01
DAV:  16    -0.126677070324E+04    0.47593E-04   -0.35538E-03  1568   0.301E-01    0.349E-01
DAV:  17    -0.126677079339E+04   -0.90155E-04   -0.33091E-03  1600   0.228E-01    0.411E-01
DAV:  18    -0.126677033295E+04    0.46044E-03   -0.18560E-03  1480   0.170E-01    0.210E-01
DAV:  19    -0.126677015887E+04    0.17408E-03   -0.22394E-03  1504   0.179E-01    0.179E-01
DAV:  20    -0.126677015839E+04    0.48115E-06   -0.92004E-04  1144   0.126E-01
   1 F= -.12667702E+04 E0= -.12667676E+04  d E =-.512122E-02  mag=    -0.8300

  free  energy   TOTEN  =     -1266.77015839 eV
  energy  without entropy=    -1266.76503717  energy(sigma->0) =    -1266.76759778
```

It started from the perfect crystal's positions, with the bonds round one or two ions bent to hold the extra charge, slightly shaken. In 10 steps F fell by 0.19 eV, E0 ended at −1266.7676 eV, and the largest force ended at 0.027 eV/Å. The cell's moment is −0.81 μB, against 0.00 without the defect. The relaxation and the second sampling of k took 130 min of wall time on 16 CPU cores.

Its atoms are Cl 1 to 48, Co 49 to 56, Rb 57 to 63, Cs 64 to 71 and Tl 72 to 80. These are the relaxed atoms nearest to the defect, and any others that moved far, with the moments that VASP found in their spheres.

| Atom | From the defect (Å) | Offset x, y, z (Å) | Moved (Å) | Moment (μB) |
|---|---|---|---|---|
| Tl72 (the defect's) | 0.00 | 0.00 0.00 0.00 | 0.05 | −0.04 |
| Cl40 | 3.21 | −0.92 3.01 0.65 | 0.12 | −0.10 |
| Cl29 | 3.25 | −3.13 −0.88 0.11 | 0.06 | 0.00 |
| Cl15 | 3.27 | −0.48 −2.17 2.40 | 0.10 | −0.08 |
| Cl43 | 3.28 | 0.41 2.20 −2.40 | 0.09 | −0.08 |
| Cl33 | 3.30 | 3.12 1.08 −0.02 | 0.07 | 0.00 |
| Cl8 | 3.32 | −1.27 −1.20 −2.82 | 0.09 | 0.04 |
| Cl13 | 3.34 | 0.69 −3.19 −0.70 | 0.06 | −0.10 |
| Cl47 | 3.51 | 1.33 1.30 2.99 | 0.04 | 0.05 |
| Cl46 | 3.95 | 2.35 −0.74 −3.08 | 0.02 | 0.00 |
| Cl36 | 4.14 | −2.47 0.79 3.23 | 0.02 | 0.00 |
| Co55 | 4.20 | −0.72 3.90 −1.40 | 0.07 | −2.77 |
| Co52 | 4.25 | 0.53 −3.96 1.42 | 0.06 | −2.77 |
| Tl80 | 4.36 | 3.21 1.60 −2.48 | 0.03 | 0.00 |

VASP's levels round the last filled one were these, in eV.

```
 spin component 1
 k-point     1 :       0.2300   -0.2300    0.2500
  band No.  band energies     occupation
    317      -0.4970      1.00000
    318      -0.3623      1.00000
    319      -0.3154      1.00000
    320      -0.2801      1.00000
    321      -0.1913      1.00000
    322      -0.1616      0.99993
    323      -0.0891      0.09565
    324       1.9942      0.00000
    325       2.0474      0.00000
    326       2.1533      0.00000
    327       2.1875      0.00000
    328       2.6790      0.00000
 spin component 2
 k-point     1 :       0.2300   -0.2300    0.2500
  band No.  band energies     occupation
    318      -0.2513      1.00000
    319      -0.2402      1.00000
    320      -0.2065      1.00000
    321      -0.1912      1.00000
    322      -0.1361      0.97800
    323      -0.1281      0.92642
    324       2.0015      0.00000
    325       2.0595      0.00000
    326       2.1704      0.00000
    327       2.1971      0.00000
    328       3.3086      0.00000
    329       3.3158      0.00000
```

The mean potential at the atoms differs from the perfect cell's so that −0.046 eV is added to each, and the perfect cell's highest filled level, −0.230 eV, is taken away. The shares are from VASP's projections on the atoms.

| Spin | Band | Level (eV) | Filling | Atoms spanned | Largest shares |
|---|---|---|---|---|---|
| up | 322 | 0.02 | 1.00 | 5.6 | Co51 29%, Co56 29%, Cl38 5% |
| up | 323 | 0.10 | 0.10 | 8.7 | Co55 22%, Co52 21%, Co51 8% |
| down | 323 | 0.06 | 0.93 | 8.4 | Co54 21%, Co53 19%, Co49 17% |
| down | 324 | 2.19 | 0.00 | 13.3 | Tl80 18%, Tl76 14%, Tl79 6% |

The orbital that holds the hole, or part of it, spans 8.7 atoms and lies near the valence band's edge, so the hole has gone to the band. From this start the defect doesn't localise that carrier, so this isn't counted as a charge state of its own. The carrier is taken as free, which leaves out any weaker binding.

##### Charge 0

VASP printed this energy after each step of the relaxation, in eV, and then these last iterations.

```
   1 F= -.12668224E+04 E0= -.12668224E+04  d E =-.297933E-11  mag=     0.0145
   1 F= -.12668569E+04 E0= -.12668569E+04  d E =-.126686E+04  mag=    -0.0000
   2 F= -.12668636E+04 E0= -.12668636E+04  d E =-.126686E+04  mag=    -0.0000
   1 F= -.12668663E+04 E0= -.12668663E+04  d E =-.419734E-15  mag=    -0.0000
   1 F= -.12653354E+04 E0= -.12653354E+04  d E =-.680662E-27  mag=     2.0020
   1 F= -.12668604E+04 E0= -.12668604E+04  d E =-.125576E-16  mag=     6.0023
   1 F= -.12668639E+04 E0= -.12668639E+04  d E =-.138041E-19  mag=     6.0000
   1 F= -.12668452E+04 E0= -.12668452E+04  d E =-.214124E-26  mag=     6.0003
   1 F= -.12668645E+04 E0= -.12668645E+04  d E =-.230233E-23  mag=     6.0000

       N       E                     dE             d eps       ncg     rms          rms(c)
...
DAV:  12    -0.126686484504E+04    0.72056E-02   -0.33488E-02  1920   0.770E-01    0.590E-01
DAV:  13    -0.126686606886E+04   -0.12238E-02   -0.26745E-02  1755   0.351E-01    0.571E-01
DAV:  14    -0.126686572551E+04    0.34335E-03   -0.23034E-03  1395   0.121E-01    0.599E-01
DAV:  15    -0.126686481633E+04    0.90918E-03   -0.13774E-03  1710   0.252E-01    0.469E-01
DAV:  16    -0.126686452391E+04    0.29241E-03   -0.22057E-03  1725   0.143E-01    0.310E-01
DAV:  17    -0.126686448794E+04    0.35974E-04   -0.33911E-04   975   0.773E-02
   1 F= -.12668645E+04 E0= -.12668645E+04  d E =-.230233E-23  mag=     6.0000

  free  energy   TOTEN  =     -1266.86448794 eV
  energy  without entropy=    -1266.86448794  energy(sigma->0) =    -1266.86448794
```

At this charge every ion could keep its nominal one. It started from PET-MAD's structure, slightly shaken. In 9 steps F fell by 0.04 eV, E0 ended at −1266.8645 eV, and the largest force ended at 0.021 eV/Å. The cell's moment is 6.00 μB, against 0.00 without the defect. The relaxation and the second sampling of k took 22 min of wall time on 60 CPU cores.

Its atoms are Cl 1 to 48, Co 49 to 56, Rb 57 to 63, Cs 64 to 71 and Tl 72 to 80. These are the relaxed atoms nearest to the defect, and any others that moved far, with the moments that VASP found in their spheres.

| Atom | From the defect (Å) | Offset x, y, z (Å) | Moved (Å) | Moment (μB) |
|---|---|---|---|---|
| Tl72 (the defect's) | 0.00 | 0.00 0.00 0.00 | 0.03 | 0.00 |
| Cl40 | 3.22 | −0.92 3.02 0.66 | 0.08 | −0.05 |
| Cl29 | 3.29 | −3.16 −0.89 0.09 | 0.05 | 0.00 |
| Cl33 | 3.30 | 3.13 1.06 −0.04 | 0.04 | 0.00 |
| Cl15 | 3.31 | −0.54 −2.21 2.41 | 0.05 | −0.04 |
| Cl43 | 3.33 | 0.44 2.21 −2.46 | 0.04 | −0.04 |
| Cl8 | 3.36 | −1.30 −1.20 −2.86 | 0.08 | 0.05 |
| Cl13 | 3.39 | 0.64 −3.24 −0.75 | 0.01 | −0.04 |
| Cl47 | 3.51 | 1.31 1.29 2.99 | 0.03 | 0.05 |
| Cl46 | 3.98 | 2.35 −0.76 −3.12 | 0.03 | 0.00 |
| Cl36 | 4.17 | −2.51 0.78 3.23 | 0.05 | 0.00 |
| Co55 | 4.22 | −0.71 3.92 −1.41 | 0.04 | −2.68 |
| Co52 | 4.29 | 0.51 −4.02 1.40 | 0.02 | −2.69 |
| Tl80 | 4.34 | 3.16 1.60 −2.51 | 0.02 | 0.00 |

On the way, 3 of the magnetic ions' moments turned over, so this energy also has that change of spin order in it.

VASP's levels round the last filled one were these, in eV.

```
 spin component 1
 k-point     1 :       0.2300   -0.2300    0.2500
  band No.  band energies     occupation
    321      -0.3235      1.00000
    322      -0.3071      1.00000
    323      -0.2559      1.00000
    324      -0.2046      1.00000
    325      -0.1846      1.00000
    326      -0.1090      1.00000
    327       1.9846      0.00000
    328       2.0538      0.00000
    329       2.1844      0.00000
    330       2.1966      0.00000
    331       3.3051      0.00000
    332       3.3583      0.00000
 spin component 2
 k-point     1 :       0.2300   -0.2300    0.2500
  band No.  band energies     occupation
    315      -0.2371      1.00000
    316      -0.2197      1.00000
    317      -0.1980      1.00000
    318      -0.1729      1.00000
    319      -0.1574      1.00000
    320      -0.1427      1.00000
    321       1.9794      0.00000
    322       2.0458      0.00000
    323       2.1625      0.00000
    324       2.1724      0.00000
    325       3.3112      0.00000
    326       3.3214      0.00000
```

The mean potential at the atoms differs from the perfect cell's so that −0.087 eV is added to each, and the perfect cell's highest filled level, −0.230 eV, is taken away. The shares are from VASP's projections on the atoms.

| Spin | Band | Level (eV) | Filling | Atoms spanned | Largest shares |
|---|---|---|---|---|---|
| up | 326 | 0.03 | 1.00 | 5.8 | Co52 31%, Co55 24%, Cl40 6% |
| up | 327 | 2.13 | 0.00 | 9.2 | Tl80 28%, Cl33 8%, Cl41 8% |
| down | 320 | 0.00 | 1.00 | 4.7 | Co49 40%, Co50 18%, Cl18 8% |
| down | 321 | 2.12 | 0.00 | 10.6 | Tl76 25%, Tl80 8%, Cl17 7% |

E_defect − E_perfect = −1266.8645 − (−1229.9549) = −36.910 eV.

With the second sampling of k the same atoms gave this.

```
   1 F= -.12668560E+04 E0= -.12668560E+04  d E =-.194349E-12  mag=     6.0000
```

There the difference is −1266.8560 − (−1229.9487) = −36.907 eV. The error bar is √(0.002² + 0.004²), which is rounded to 0.01 eV.

Against the pure elements, with E_F = 0, E_f = −36.910 + (−13.635) − (−52.817) = 2.27 ± 0.01 eV. It becomes 2.27 + (−3.79) − (−1.56) = 0.04 eV when fixed by the rival phases.

Another start, from Rb2, ended at nearly the same energy, in 28 min of wall time on 60 CPU cores.

```
1 F= -.12668630E+04 E0= -.12668630E+04  d E =-.692975E-33  mag=     0.0017
```

##### Charge −1

VASP printed this energy after each step of the relaxation, in eV, and then these last iterations.

```
   1 F= -.12645519E+04 E0= -.12645514E+04  d E =-.108030E-02  mag=     0.9996
   1 F= -.12649378E+04 E0= -.12649371E+04  d E =-.126494E+04  mag=     0.9969
   2 F= -.12650757E+04 E0= -.12650744E+04  d E =-.126508E+04  mag=     1.0033
   3 F= -.12651440E+04 E0= -.12651440E+04  d E =-.126514E+04  mag=     1.0015
   4 F= -.12649938E+04 E0= -.12649938E+04  d E =-.126499E+04  mag=     0.9992
   5 F= -.12652505E+04 E0= -.12652505E+04  d E =-.126525E+04  mag=     1.0022
   6 F= -.12652512E+04 E0= -.12652512E+04  d E =-.126525E+04  mag=     1.0004
   7 F= -.12652904E+04 E0= -.12652904E+04  d E =-.126529E+04  mag=     0.9994
   1 F= -.12652922E+04 E0= -.12652922E+04  d E =-.115319E-28  mag=     1.0000

       N       E                     dE             d eps       ncg     rms          rms(c)
...
DAV:   4    -0.126529297034E+04    0.40804E-01   -0.35110E-01  1485   0.954E-01    0.600E-01
DAV:   5    -0.126529687887E+04   -0.39085E-02   -0.66169E-02  1485   0.470E-01    0.842E-01
DAV:   6    -0.126529513507E+04    0.17438E-02   -0.85706E-03  1755   0.237E-01    0.384E-01
DAV:   7    -0.126529294142E+04    0.21937E-02   -0.48344E-03  1545   0.151E-01    0.298E-01
DAV:   8    -0.126529233752E+04    0.60390E-03   -0.19108E-03  1425   0.926E-02    0.925E-02
DAV:   9    -0.126529219650E+04    0.14102E-03   -0.37509E-04   945   0.424E-02
   1 F= -.12652922E+04 E0= -.12652922E+04  d E =-.115319E-28  mag=     1.0000

  free  energy   TOTEN  =     -1265.29219650 eV
  energy  without entropy=    -1265.29219650  energy(sigma->0) =    -1265.29219650
```

It has 1 electron more than the nominal charges would give. It started from the perfect crystal's positions, with the bonds round one or two ions bent to hold the extra charge, slightly shaken. In 9 steps F fell by 0.74 eV, E0 ended at −1265.2922 eV, and the largest force ended at 0.035 eV/Å. The cell's moment is 1.00 μB, against 0.00 without the defect. The relaxation and the second sampling of k took 14 min of wall time on 60 CPU cores.

Its atoms are Cl 1 to 48, Co 49 to 56, Rb 57 to 63, Cs 64 to 71 and Tl 72 to 80. These are the relaxed atoms nearest to the defect, and any others that moved far, with the moments that VASP found in their spheres.

| Atom | From the defect (Å) | Offset x, y, z (Å) | Moved (Å) | Moment (μB) |
|---|---|---|---|---|
| Tl72 (the defect's) | 0.00 | 0.00 0.00 0.00 | 0.10 | 0.00 |
| Cl43 | 3.22 | 0.18 2.13 −2.40 | 0.21 | −0.02 |
| Cl33 | 3.22 | 3.05 1.00 0.19 | 0.20 | 0.13 |
| Cl40 | 3.25 | −1.04 2.99 0.72 | 0.08 | −0.05 |
| Cl29 | 3.37 | −3.24 −0.91 0.15 | 0.06 | 0.00 |
| Cl15 | 3.38 | −0.59 −2.23 2.47 | 0.07 | −0.04 |
| Cl8 | 3.38 | −1.39 −1.28 −2.80 | 0.07 | 0.06 |
| Cl13 | 3.42 | 0.56 −3.30 −0.68 | 0.02 | −0.04 |
| Cl47 | 3.56 | 1.17 1.27 3.11 | 0.11 | 0.05 |
| Cl46 | 4.01 | 2.19 −1.03 −3.19 | 0.28 | 0.08 |
| Co55 | 4.19 | −0.87 3.87 −1.37 | 0.10 | −2.67 |
| Tl80 | 4.25 | 3.08 1.55 −2.48 | 0.03 | 0.30 |
| Cl36 | 4.29 | −2.62 0.74 3.31 | 0.11 | 0.00 |
| Co52 | 4.33 | 0.44 −4.05 1.47 | 0.05 | −2.68 |

VASP's levels round the last filled one were these, in eV.

```
 spin component 1
 k-point     1 :       0.2300   -0.2300    0.2500
  band No.  band energies     occupation
    319      -0.2672      1.00000
    320      -0.2495      1.00000
    321      -0.1956      1.00000
    322      -0.1738      1.00000
    323      -0.0600      1.00000
    324       1.1261      1.00000
    325       1.8853      0.00000
    326       2.1134      0.00000
    327       2.1286      0.00000
    328       3.2700      0.00000
    329       3.2956      0.00000
    330       3.3238      0.00000
 spin component 2
 k-point     1 :       0.2300   -0.2300    0.2500
  band No.  band energies     occupation
    318      -0.2686      1.00000
    319      -0.2474      1.00000
    320      -0.2331      1.00000
    321      -0.1844      1.00000
    322      -0.1738      1.00000
    323      -0.1204      1.00000
    324       1.6040      0.00000
    325       1.8873      0.00000
    326       2.1203      0.00000
    327       2.1297      0.00000
    328       3.2752      0.00000
    329       3.3050      0.00000
```

The mean potential at the atoms differs from the perfect cell's so that −0.113 eV is added to each, and the perfect cell's highest filled level, −0.230 eV, is taken away. The shares are from VASP's projections on the atoms.

| Spin | Band | Level (eV) | Filling | Atoms spanned | Largest shares |
|---|---|---|---|---|---|
| up | 324 | 1.24 | 1.00 | 5 | Tl80 38%, Cl41 13%, Cl33 13% |
| up | 325 | 2.00 | 0.00 | 5.1 | Tl76 39%, Cl9 10%, Cl17 10% |
| down | 323 | 0.00 | 1.00 | 4.1 | Co54 45%, Co53 18%, Cl26 7% |
| down | 324 | 1.72 | 0.00 | 4.8 | Tl80 39%, Cl41 14%, Cl33 13% |
| down | 325 | 2.00 | 0.00 | 5.1 | Tl76 39%, Cl9 10%, Cl17 10% |

VASP's potentials at the atoms were these, in eV.

```
       1 -97.0391       2 -97.0928       3 -97.5716       4 -97.1955       5 -97.4123
       6 -97.0775       7 -97.4387       8 -96.8340       9 -97.5726      10 -97.2592
      11 -96.8222      12 -97.2671      13 -97.1931      14 -96.9438      15 -97.4760
      16 -97.0436      17 -97.5697      18 -96.9394      19 -97.5799      20 -96.7974
      21 -97.4153      22 -97.3444      23 -96.8091      24 -97.3313      25 -96.9489
      26 -97.0272      27 -97.1208      28 -97.2196      29 -97.4357      30 -97.0371
      31 -97.3982      32 -96.9322      33 -96.7634      34 -97.2837      35 -96.9447
      36 -97.2607      37 -97.2129      38 -96.8762      39 -97.4045      40 -97.0157
      41 -96.7271      42 -96.8842      43 -97.2000      44 -96.7353      45 -97.4112
      46 -96.4713      47 -96.7095      48 -96.4722      49 -92.5930      50 -92.6083
      51 -92.6157      52 -92.5843      53 -92.5674      54 -92.4979      55 -92.4921
      56 -92.5868      57 -15.4871      58 -15.5117      59 -15.3580      60 -15.4634
      61 -15.3413      62 -15.3016      63 -15.4557      64 -54.2692      65 -54.6297
      66 -54.6217      67 -54.3147      68 -54.4454      69 -54.4090      70 -54.4193
      71 -54.4054      72 -93.2588      73 -93.5938      74 -93.6052      75 -94.4913
      76 -94.6467      77 -93.4804      78 -93.4610      79 -94.5152      80 -93.3189
```

The point-charge model gives +0.202 eV for the images. Beyond 6.31 Å the 47 far atoms' potentials differ from the model's by −0.132 V, with a scatter of 0.128 V. So E_corr = 0.202 − (−1)(−0.132) = +0.071 eV.

E_defect − E_perfect = −1265.2922 − (−1229.9549) = −35.337 eV.

With the second sampling of k the same atoms gave this.

```
   1 F= -.12652845E+04 E0= -.12652845E+04  d E =-.301019E-15  mag=     1.0000
```

There the difference is −1265.2845 − (−1229.9487) = −35.336 eV. The error bar is √(0.001² + 0.128² + 0.003²), which is rounded to 0.13 eV.

Against the pure elements, with E_F = 0, E_f = −35.337 + (0.071) + (−13.635) − (−52.817) + (−1)(−0.224) = 4.14 ± 0.13 eV. It becomes 4.14 + (−3.79) − (−1.56) = 1.90 eV when fixed by the rival phases.

##### Its transition levels

Its lowest states cross where E_F = (4.14 − (2.27))/1 = 1.87 eV, from 0 to −1.

#### The Tl-on-Co antisite, on site Co1

##### Charge +1

VASP printed this energy after each step of the relaxation, in eV, and then these last iterations.

```
   1 F= -.12689241E+04 E0= -.12689241E+04  d E =-.223415E-11  mag=    -2.9996
   1 F= -.12696531E+04 E0= -.12696531E+04  d E =-.126965E+04  mag=    -2.9997
   2 F= -.12702517E+04 E0= -.12702517E+04  d E =-.127025E+04  mag=    -2.9996
   3 F= -.12703355E+04 E0= -.12703355E+04  d E =-.127034E+04  mag=    -2.9999
   4 F= -.12703999E+04 E0= -.12703999E+04  d E =-.127040E+04  mag=    -3.0003
   5 F= -.12704260E+04 E0= -.12704260E+04  d E =-.127043E+04  mag=    -3.0001
   6 F= -.12704342E+04 E0= -.12704342E+04  d E =-.127043E+04  mag=    -3.0001
   7 F= -.12704369E+04 E0= -.12704369E+04  d E =-.127044E+04  mag=    -3.0001
   8 F= -.12704446E+04 E0= -.12704446E+04  d E =-.127044E+04  mag=    -3.0000
   9 F= -.12704349E+04 E0= -.12704349E+04  d E =-.127043E+04  mag=    -3.0000
  10 F= -.12704533E+04 E0= -.12704533E+04  d E =-.127045E+04  mag=    -3.0000
  11 F= -.12704897E+04 E0= -.12704897E+04  d E =-.127049E+04  mag=    -3.0000
  12 F= -.12705240E+04 E0= -.12705240E+04  d E =-.127052E+04  mag=    -3.0000
  13 F= -.12705757E+04 E0= -.12705757E+04  d E =-.127058E+04  mag=    -3.0000
  14 F= -.12706797E+04 E0= -.12706797E+04  d E =-.127068E+04  mag=    -3.0000
  15 F= -.12707048E+04 E0= -.12707048E+04  d E =-.127070E+04  mag=    -3.0000
  16 F= -.12707270E+04 E0= -.12707270E+04  d E =-.127073E+04  mag=    -3.0000
  17 F= -.12707361E+04 E0= -.12707361E+04  d E =-.127074E+04  mag=    -3.0000
  18 F= -.12707411E+04 E0= -.12707411E+04  d E =-.127074E+04  mag=    -3.0000
   1 F= -.12707424E+04 E0= -.12707424E+04  d E =-.100142E-17  mag=    -3.0000

       N       E                     dE             d eps       ncg     rms          rms(c)
...
DAV:   4    -0.127074015202E+04    0.30004E-01   -0.32271E-01  1368   0.873E-01    0.536E-01
DAV:   5    -0.127074436913E+04   -0.42171E-02   -0.48040E-02  1400   0.415E-01    0.862E-01
DAV:   6    -0.127074452292E+04   -0.15379E-03   -0.44424E-03  1712   0.172E-01    0.464E-01
DAV:   7    -0.127074246570E+04    0.20572E-02   -0.51516E-03  1576   0.173E-01    0.183E-01
DAV:   8    -0.127074240471E+04    0.60989E-04   -0.19185E-03  1432   0.932E-02    0.103E-01
DAV:   9    -0.127074240095E+04    0.37628E-05   -0.24592E-04   752   0.322E-02
   1 F= -.12707424E+04 E0= -.12707424E+04  d E =-.100142E-17  mag=    -3.0000

  free  energy   TOTEN  =     -1270.74240095 eV
  energy  without entropy=    -1270.74240095  energy(sigma->0) =    -1270.74240095
```

It has 3 holes more than the nominal charges would give. It started from the perfect crystal's positions, with the bonds round one or two ions bent to hold the extra charge, slightly shaken. In 20 steps F fell by 1.82 eV, E0 ended at −1270.7424 eV, and the largest force ended at 0.027 eV/Å. The cell's moment is −3.00 μB, against 0.00 without the defect. The relaxation and the second sampling of k took 123 min of wall time on 16 CPU cores.

Its atoms are Cl 1 to 48, Co 49 to 55, Rb 56 to 63, Cs 64 to 71 and Tl 72 to 80. These are the relaxed atoms nearest to the defect, and any others that moved far, with the moments that VASP found in their spheres.

| Atom | From the defect (Å) | Offset x, y, z (Å) | Moved (Å) | Moment (μB) |
|---|---|---|---|---|
| Tl72 (the defect's) | 0.00 | 0.00 0.00 0.00 | 0.17 | 0.00 |
| Cl23 | 2.42 | −2.30 0.28 −0.70 | 0.33 | 0.00 |
| Cl18 | 2.42 | 1.50 1.85 −0.41 | 0.24 | 0.00 |
| Cl4 | 2.47 | −0.11 −0.98 2.27 | 0.16 | 0.00 |
| Cl7 | 2.50 | 1.14 −1.99 −1.00 | 0.09 | 0.00 |
| Cl9 | 3.65 | −0.14 0.02 −3.65 | 0.12 | 0.00 |
| Tl78 | 4.21 | 3.03 −0.36 2.91 | 0.13 | 0.00 |
| Cl1 | 4.25 | −1.66 3.85 0.73 | 0.11 | −0.05 |
| Cs66 | 4.34 | −1.13 3.28 −2.61 | 0.22 | 0.00 |
| Cl8 | 4.36 | 0.17 2.57 3.52 | 0.07 | −0.05 |
| Cs67 | 4.46 | −3.53 −1.96 1.90 | 0.21 | 0.00 |
| Rb59 | 4.51 | 0.66 −4.24 1.41 | 0.11 | 0.00 |
| Cl36 | 4.57 | 4.54 −0.28 −0.47 | 0.12 | 0.00 |
| Co49 | 4.59 | −1.92 3.05 2.84 | 0.06 | −2.68 |

On the way, 2 of the magnetic ions' moments turned over, so this energy also has that change of spin order in it.

VASP's levels round the last filled one were these, in eV.

```
 spin component 1
 k-point     1 :       0.2300   -0.2300    0.2500
  band No.  band energies     occupation
    315      -0.2852      1.00000
    316      -0.2626      1.00000
    317      -0.2357      1.00000
    318      -0.1868      1.00000
    319      -0.1592      1.00000
    320      -0.0928      1.00000
    321       1.7327      0.00000
    322       1.9767      0.00000
    323       2.0725      0.00000
    324       2.1420      0.00000
    325       2.2455      0.00000
    326       3.2712      0.00000
 spin component 2
 k-point     1 :       0.2300   -0.2300    0.2500
  band No.  band energies     occupation
    318      -0.3224      1.00000
    319      -0.3040      1.00000
    320      -0.2514      1.00000
    321      -0.1808      1.00000
    322      -0.1491      1.00000
    323      -0.0767      1.00000
    324       1.7428      0.00000
    325       2.0205      0.00000
    326       2.0744      0.00000
    327       2.1297      0.00000
    328       2.2433      0.00000
    329       3.2470      0.00000
```

The mean potential at the atoms differs from the perfect cell's so that −0.043 eV is added to each, and the perfect cell's highest filled level, −0.230 eV, is taken away. The shares are from VASP's projections on the atoms.

| Spin | Band | Level (eV) | Filling | Atoms spanned | Largest shares |
|---|---|---|---|---|---|
| up | 320 | 0.09 | 1.00 | 4.7 | Co55 33%, Co54 30%, Cl44 7% |
| up | 321 | 1.92 | 0.00 | 8.3 | Tl72 27%, Cl23 12%, Cl18 11% |
| down | 323 | 0.11 | 1.00 | 3.3 | Co52 51%, Co53 12%, Cl47 10% |
| down | 324 | 1.93 | 0.00 | 8.2 | Tl72 27%, Cl23 12%, Cl18 11% |

VASP's potentials at the atoms were these, in eV.

```
       1 -97.0027       2 -97.0468       3 -97.4950       4 -98.0216       5 -97.3335
       6 -97.1973       7 -97.9220       8 -96.9222       9 -97.4141      10 -97.2178
      11 -96.9608      12 -97.2195      13 -97.2845      14 -96.9120      15 -97.6570
      16 -96.9871      17 -97.3437      18 -98.1497      19 -97.5009      20 -96.7907
      21 -97.3432      22 -97.3021      23 -97.9913      24 -97.3160      25 -96.9163
      26 -96.9870      27 -97.4224      28 -97.1295      29 -97.4794      30 -96.9596
      31 -97.3244      32 -96.8739      33 -97.3862      34 -97.3984      35 -96.8327
      36 -97.3584      37 -97.1363      38 -96.8561      39 -97.3314      40 -96.8954
      41 -97.4054      42 -96.7816      43 -97.3983      44 -96.6542      45 -97.4212
      46 -97.1209      47 -96.6291      48 -97.1101      49 -92.5869      50 -92.6295
      51 -92.6149      52 -92.4488      53 -92.5232      54 -92.4882      55 -92.4860
      56 -15.3243      57 -15.4027      58 -15.3541      59 -15.3570      60 -15.3583
      61 -15.3239      62 -15.4389      63 -15.3176      64 -54.2810      65 -54.4938
      66 -54.6017      67 -54.3379      68 -54.3040      69 -54.4202      70 -54.4005
      71 -54.2740      72 -95.0346      73 -93.4508      74 -93.4381      75 -94.3915
      76 -94.5173      77 -93.6154      78 -93.6220      79 -94.5795      80 -94.4270
```

The point-charge model gives +0.202 eV for the images. Beyond 6.31 Å the 42 far atoms' potentials differ from the model's by −0.032 V, with a scatter of 0.065 V. So E_corr = 0.202 − (+1)(−0.032) = +0.235 eV.

E_defect − E_perfect = −1270.7424 − (−1229.9549) = −40.788 eV.

With the second sampling of k the same atoms gave this.

```
   1 F= -.12707284E+04 E0= -.12707284E+04  d E =-.165740E-15  mag=    -3.0028
```

There the difference is −1270.7284 − (−1229.9487) = −40.780 eV. The error bar is √(0.008² + 0.065² + 0.002²), which is rounded to 0.07 eV.

Against the pure elements, with E_F = 0, E_f = −40.788 + (0.235) − (−52.817) + (−11.382) + (+1)(−0.224) = 0.66 ± 0.07 eV. It becomes 0.66 − (−1.56) + (−2.67) = −0.46 eV when fixed by the rival phases.

##### Charge 0

VASP printed this energy after each step of the relaxation, in eV, and then these last iterations.

```
   1 F= -.12669263E+04 E0= -.12669263E+04  d E =-.256772E-09  mag=    -1.9983
   1 F= -.12683001E+04 E0= -.12683001E+04  d E =-.126830E+04  mag=     4.0079
   2 F= -.12688185E+04 E0= -.12688185E+04  d E =-.126882E+04  mag=     4.0039
   3 F= -.12689940E+04 E0= -.12689940E+04  d E =-.126899E+04  mag=     3.9944
   4 F= -.12691123E+04 E0= -.12691123E+04  d E =-.126911E+04  mag=     4.0004
   5 F= -.12692109E+04 E0= -.12692109E+04  d E =-.126921E+04  mag=     3.9995
   6 F= -.12692726E+04 E0= -.12692726E+04  d E =-.126927E+04  mag=     4.0006
   7 F= -.12693309E+04 E0= -.12693309E+04  d E =-.126933E+04  mag=     3.9998
   8 F= -.12693830E+04 E0= -.12693830E+04  d E =-.126938E+04  mag=     4.0021
   9 F= -.12694028E+04 E0= -.12694028E+04  d E =-.126940E+04  mag=     3.9999
  10 F= -.12694177E+04 E0= -.12694177E+04  d E =-.126942E+04  mag=     3.9989
  11 F= -.12694278E+04 E0= -.12694278E+04  d E =-.126943E+04  mag=     4.0000
  12 F= -.12694369E+04 E0= -.12694369E+04  d E =-.126944E+04  mag=     3.9998
  13 F= -.12694442E+04 E0= -.12694442E+04  d E =-.126944E+04  mag=     3.9992
  14 F= -.12694481E+04 E0= -.12694481E+04  d E =-.126945E+04  mag=     4.0003
  15 F= -.12694534E+04 E0= -.12694534E+04  d E =-.126945E+04  mag=     4.0002
  16 F= -.12694469E+04 E0= -.12694469E+04  d E =-.126945E+04  mag=     4.0001
  17 F= -.12694616E+04 E0= -.12694616E+04  d E =-.126946E+04  mag=     4.0003
  18 F= -.12694637E+04 E0= -.12694637E+04  d E =-.126946E+04  mag=     3.9999
   1 F= -.12694659E+04 E0= -.12694659E+04  d E =-.102684E-17  mag=     4.0000
   1 F= -.12694552E+04 E0= -.12694552E+04  d E =-.128648E-16  mag=     3.9998
   1 F= -.12694704E+04 E0= -.12694704E+04  d E =-.514631E-17  mag=     4.0000
   1 F= -.12694685E+04 E0= -.12694685E+04  d E =-.177218E-23  mag=     4.0000

       N       E                     dE             d eps       ncg     rms          rms(c)
...
DAV:  11    -0.126946859150E+04    0.80423E-02   -0.27349E-02  1725   0.484E-01    0.542E-01
DAV:  12    -0.126946907319E+04   -0.48169E-03   -0.22264E-02  1500   0.246E-01    0.321E-01
DAV:  13    -0.126946896840E+04    0.10479E-03   -0.21971E-03  1665   0.991E-02    0.240E-01
DAV:  14    -0.126946843457E+04    0.53383E-03   -0.10389E-03  1455   0.152E-01    0.218E-01
DAV:  15    -0.126946845380E+04   -0.19233E-04   -0.18364E-03  1620   0.118E-01    0.101E-01
DAV:  16    -0.126946846724E+04   -0.13440E-04   -0.43467E-04  1005   0.487E-02
   1 F= -.12694685E+04 E0= -.12694685E+04  d E =-.177218E-23  mag=     4.0000

  free  energy   TOTEN  =     -1269.46846724 eV
  energy  without entropy=    -1269.46846724  energy(sigma->0) =    -1269.46846724
```

It has 2 holes more than the nominal charges would give. It started from PET-MAD's structure, with the bonds round one or two ions bent to hold the extra charge, slightly shaken. In 23 steps F fell by 2.54 eV, E0 ended at −1269.4685 eV, and the largest force ended at 0.040 eV/Å. The cell's moment is 4.00 μB, against 0.00 without the defect. The relaxation and the second sampling of k took 63 min of wall time on 60 CPU cores.

Its atoms are Cl 1 to 48, Co 49 to 55, Rb 56 to 63, Cs 64 to 71 and Tl 72 to 80. These are the relaxed atoms nearest to the defect, and any others that moved far, with the moments that VASP found in their spheres.

| Atom | From the defect (Å) | Offset x, y, z (Å) | Moved (Å) | Moment (μB) |
|---|---|---|---|---|
| Tl72 (the defect's) | 0.00 | 0.00 0.00 0.00 | 0.79 | 0.26 |
| Cl23 | 2.62 | −2.34 −0.27 −1.15 | 0.47 | 0.19 |
| Cl18 | 2.63 | 2.20 1.36 −0.51 | 0.69 | 0.18 |
| Cl4 | 2.65 | −0.05 −1.66 2.07 | 0.39 | 0.12 |
| Cl7 | 2.96 | 1.42 −2.24 −1.30 | 0.28 | 0.02 |
| Cl1 | 3.57 | −1.48 3.23 0.37 | 0.19 | 0.06 |
| Cl8 | 3.72 | 0.32 1.98 3.13 | 0.10 | 0.06 |
| Tl78 | 3.96 | 2.99 −0.98 2.41 | 0.12 | 0.00 |
| Co49 | 3.97 | −1.77 2.51 2.52 | 0.06 | 2.68 |
| Cl9 | 4.11 | −0.04 −0.54 −4.07 | 0.09 | 0.00 |
| Cs66 | 4.14 | −1.02 2.66 −3.00 | 0.17 | 0.00 |
| Cl2 | 4.20 | −3.09 0.70 2.76 | 0.05 | 0.05 |
| Cs67 | 4.42 | −3.39 −2.43 1.46 | 0.12 | 0.00 |
| Rb62 | 4.67 | 1.69 4.31 0.61 | 0.19 | 0.00 |

On the way, 1 of the magnetic ions' moments turned over, so this energy also has that change of spin order in it.

VASP's levels round the last filled one were these, in eV.

```
 spin component 1
 k-point     1 :       0.2300   -0.2300    0.2500
  band No.  band energies     occupation
    319      -0.2912      1.00000
    320      -0.2606      1.00000
    321      -0.2356      1.00000
    322      -0.1971      1.00000
    323      -0.1622      1.00000
    324       0.6911      1.00000
    325       1.9428      0.00000
    326       2.0363      0.00000
    327       2.1765      0.00000
    328       2.2115      0.00000
    329       3.3006      0.00000
    330       3.3713      0.00000
 spin component 2
 k-point     1 :       0.2300   -0.2300    0.2500
  band No.  band energies     occupation
    315      -0.3329      1.00000
    316      -0.2946      1.00000
    317      -0.2236      1.00000
    318      -0.2187      1.00000
    319      -0.1828      1.00000
    320      -0.1364      1.00000
    321       1.3330      0.00000
    322       1.9482      0.00000
    323       2.0205      0.00000
    324       2.1362      0.00000
    325       2.2533      0.00000
    326       3.2023      0.00000
```

The mean potential at the atoms differs from the perfect cell's so that −0.058 eV is added to each, and the perfect cell's highest filled level, −0.230 eV, is taken away. The shares are from VASP's projections on the atoms.

| Spin | Band | Level (eV) | Filling | Atoms spanned | Largest shares |
|---|---|---|---|---|---|
| up | 324 | 0.86 | 1.00 | 4.4 | Tl72 36%, Cl23 20%, Cl18 19% |
| up | 325 | 2.11 | 0.00 | 5.9 | Tl76 36%, Cl17 9%, Cl9 9% |
| down | 320 | 0.04 | 1.00 | 5 | Co52 39%, Co53 17%, Cl42 8% |
| down | 321 | 1.50 | 0.00 | 4.4 | Tl72 36%, Cl23 21%, Cl18 20% |

E_defect − E_perfect = −1269.4685 − (−1229.9549) = −39.514 eV.

With the second sampling of k the same atoms gave this.

```
   1 F= -.12694530E+04 E0= -.12694530E+04  d E =-.275617E-22  mag=     4.0000
```

There the difference is −1269.4530 − (−1229.9487) = −39.504 eV. The error bar is √(0.009² + 0.005²), which is rounded to 0.01 eV.

Against the pure elements, with E_F = 0, E_f = −39.514 − (−52.817) + (−11.382) = 1.92 ± 0.01 eV. It becomes 1.92 − (−1.56) + (−2.67) = 0.81 eV when fixed by the rival phases.

##### Charge 0, another start, from the atoms of charge −1

VASP printed this energy after each step of the relaxation, in eV, and then these last iterations.

```
   1 F= -.12688880E+04 E0= -.12688880E+04  d E =-.706293E-13  mag=    -1.9959
   1 F= -.12692923E+04 E0= -.12692923E+04  d E =-.126929E+04  mag=    -3.9969
   2 F= -.12693117E+04 E0= -.12693117E+04  d E =-.126931E+04  mag=    -3.9982
   3 F= -.12693972E+04 E0= -.12693972E+04  d E =-.126940E+04  mag=    -3.9992
   4 F= -.12694085E+04 E0= -.12694085E+04  d E =-.126941E+04  mag=    -3.9998
   5 F= -.12694179E+04 E0= -.12694179E+04  d E =-.126942E+04  mag=    -4.0005
   6 F= -.12694201E+04 E0= -.12694201E+04  d E =-.126942E+04  mag=    -3.9996
   1 F= -.12694219E+04 E0= -.12694219E+04  d E =-.217567E-28  mag=    -4.0000

       N       E                     dE             d eps       ncg     rms          rms(c)
...
DAV:   7    -0.126942488113E+04    0.54092E-02   -0.11885E-02  1392   0.221E-01    0.440E-01
DAV:   8    -0.126942327392E+04    0.16072E-02   -0.45370E-03  1536   0.148E-01    0.141E-01
DAV:   9    -0.126942295811E+04    0.31582E-03   -0.11292E-03  1264   0.673E-02    0.118E-01
DAV:  10    -0.126942257859E+04    0.37951E-03   -0.16317E-04   776   0.549E-02    0.735E-02
DAV:  11    -0.126942198331E+04    0.59529E-03   -0.12347E-03  1328   0.113E-01    0.634E-02
DAV:  12    -0.126942193513E+04    0.48178E-04   -0.72222E-04  1152   0.516E-02
   1 F= -.12694219E+04 E0= -.12694219E+04  d E =-.217567E-28  mag=    -4.0000

  free  energy   TOTEN  =     -1269.42193513 eV
  energy  without entropy=    -1269.42193513  energy(sigma->0) =    -1269.42193513
```

It has 2 holes more than the nominal charges would give. It started from an earlier relaxed structure of charge −1, whose atoms had ended in other places. In 8 steps F fell by 0.53 eV, E0 ended at −1269.4219 eV, and the largest force ended at 0.029 eV/Å. The cell's moment is −4.00 μB, against 0.00 without the defect. The relaxation and the second sampling of k took 26 min of wall time on 16 CPU cores.

Its atoms are Cl 1 to 48, Co 49 to 55, Rb 56 to 63, Cs 64 to 71 and Tl 72 to 80. These are the relaxed atoms nearest to the defect, and any others that moved far, with the moments that VASP found in their spheres.

| Atom | From the defect (Å) | Offset x, y, z (Å) | Moved (Å) | Moment (μB) |
|---|---|---|---|---|
| Tl72 (the defect's) | 0.00 | 0.00 0.00 0.00 | 0.53 | −0.02 |
| Cl23 | 2.46 | −2.42 0.40 −0.14 | 0.50 | −0.02 |
| Cl18 | 2.46 | 1.56 1.90 0.13 | 0.16 | −0.01 |
| Cl7 | 2.53 | 1.30 −2.12 −0.48 | 0.34 | −0.01 |
| Cl4 | 2.59 | −0.08 −0.79 2.46 | 0.21 | 0.00 |
| Cl9 | 2.74 | −0.06 0.13 −2.74 | 0.53 | −0.02 |
| Cs66 | 4.19 | −1.17 3.42 −2.12 | 0.28 | 0.00 |
| Tl78 | 4.41 | 2.94 −0.20 3.28 | 0.05 | 0.00 |
| Cl1 | 4.46 | −1.55 4.00 1.23 | 0.10 | 0.05 |
| Rb57 | 4.50 | 3.05 1.53 −2.93 | 0.17 | 0.00 |
| Cl36 | 4.58 | 4.58 −0.19 0.06 | 0.14 | 0.00 |
| Cs67 | 4.60 | −3.49 −1.80 2.40 | 0.21 | 0.00 |
| Rb59 | 4.61 | 0.68 −4.10 2.01 | 0.15 | 0.00 |
| Rb60 | 4.72 | −3.23 −1.00 −3.29 | 0.09 | 0.00 |
| Tl76 | 5.72 | −0.10 0.64 −5.68 | 0.06 | −0.28 |

VASP's levels round the last filled one were these, in eV.

```
 spin component 1
 k-point     1 :       0.2300   -0.2300    0.2500
  band No.  band energies     occupation
    315      -0.2990      1.00000
    316      -0.2664      1.00000
    317      -0.2438      1.00000
    318      -0.2258      1.00000
    319      -0.1707      1.00000
    320      -0.1476      1.00000
    321       1.1985      0.00000
    322       1.8930      0.00000
    323       1.9470      0.00000
    324       2.1434      0.00000
    325       2.2102      0.00000
    326       3.2674      0.00000
 spin component 2
 k-point     1 :       0.2300   -0.2300    0.2500
  band No.  band energies     occupation
    319      -0.2996      1.00000
    320      -0.2503      1.00000
    321      -0.2323      1.00000
    322      -0.1851      1.00000
    323      -0.1503      1.00000
    324       0.7454      1.00000
    325       1.8542      0.00000
    326       1.9396      0.00000
    327       2.1442      0.00000
    328       2.2208      0.00000
    329       3.3059      0.00000
    330       3.3527      0.00000
```

The mean potential at the atoms differs from the perfect cell's so that −0.067 eV is added to each, and the perfect cell's highest filled level, −0.230 eV, is taken away. The shares are from VASP's projections on the atoms.

| Spin | Band | Level (eV) | Filling | Atoms spanned | Largest shares |
|---|---|---|---|---|---|
| up | 320 | 0.02 | 1.00 | 4.4 | Co55 42%, Co54 19%, Cl44 8% |
| up | 321 | 1.36 | 0.00 | 5.9 | Tl76 35%, Cl22 13%, Cl24 13% |
| down | 324 | 0.91 | 1.00 | 5.8 | Tl76 35%, Cl24 13%, Cl22 13% |
| down | 325 | 2.02 | 0.00 | 10.6 | Tl72 24%, Cl23 9%, Tl79 8% |

E_defect − E_perfect = −1269.4219 − (−1229.9549) = −39.467 eV.

With the second sampling of k the same atoms gave this.

```
   1 F= -.12694066E+04 E0= -.12694066E+04  d E =-.729553E-32  mag=    -4.0052
```

There the difference is −1269.4066 − (−1229.9487) = −39.458 eV. The error bar is √(0.009² + 0.002²), which is rounded to 0.01 eV.

Against the pure elements, with E_F = 0, E_f = −39.467 − (−52.817) + (−11.382) = 1.97 ± 0.01 eV. It becomes 1.97 − (−1.56) + (−2.67) = 0.85 eV when fixed by the rival phases. The first start shown for this charge has a formation energy lower by 0.047 eV, and that one counts.

##### Charge 0, another start, started with one Tl oxidised by two

VASP printed this energy after each step of the relaxation, in eV, and then these last iterations.

```
   1 F= -.12679635E+04 E0= -.12679635E+04  d E =-.801653E-09  mag=    -4.0008
   1 F= -.12692250E+04 E0= -.12692250E+04  d E =-.549200E-13  mag=     7.9965
   1 F= -.12693385E+04 E0= -.12693385E+04  d E =-.137433E-15  mag=     9.9994
   1 F= -.12693840E+04 E0= -.12693840E+04  d E =-.928344E-14  mag=    10.0000
   1 F= -.12693967E+04 E0= -.12693967E+04  d E =-.688199E-32  mag=    10.0000
   1 F= -.12693995E+04 E0= -.12693995E+04  d E =-.295254E-13  mag=    10.0000

       N       E                     dE             d eps       ncg     rms          rms(c)
...
DAV:   8    -0.126940146558E+04    0.32726E-02   -0.71486E-03  1640   0.223E-01    0.160E-01
DAV:   9    -0.126940101634E+04    0.44924E-03   -0.34771E-03  1608   0.120E-01    0.164E-01
DAV:  10    -0.126940079491E+04    0.22143E-03   -0.18236E-04   776   0.578E-02    0.126E-01
DAV:  11    -0.126939973117E+04    0.10637E-02   -0.18315E-03  1544   0.173E-01    0.672E-02
DAV:  12    -0.126939942822E+04    0.30295E-03   -0.14215E-03  1432   0.116E-01    0.971E-02
DAV:  13    -0.126939946867E+04   -0.40448E-04   -0.83121E-04  1160   0.641E-02
   1 F= -.12693995E+04 E0= -.12693995E+04  d E =-.295254E-13  mag=    10.0000

  free  energy   TOTEN  =     -1269.39946867 eV
  energy  without entropy=    -1269.39946867  energy(sigma->0) =    -1269.39946867
```

It has 2 holes more than the nominal charges would give. It started from the atoms of charge −1, with that cation's neighbours drawn in. In 6 steps F fell by 1.44 eV, E0 ended at −1269.3995 eV, and the largest force ended at 0.041 eV/Å. The cell's moment is 10.00 μB, against 0.00 without the defect. The relaxation and the second sampling of k took 26 min of wall time on 16 CPU cores.

Its atoms are Cl 1 to 48, Co 49 to 55, Rb 56 to 63, Cs 64 to 71 and Tl 72 to 80. These are the relaxed atoms nearest to the defect, and any others that moved far, with the moments that VASP found in their spheres.

| Atom | From the defect (Å) | Offset x, y, z (Å) | Moved (Å) | Moment (μB) |
|---|---|---|---|---|
| Tl72 (the defect's) | 0.00 | 0.00 0.00 0.00 | 0.52 | 0.02 |
| Cl23 | 2.45 | −2.41 0.41 −0.14 | 0.50 | 0.02 |
| Cl18 | 2.46 | 1.57 1.90 0.13 | 0.16 | 0.01 |
| Cl7 | 2.53 | 1.29 −2.12 −0.49 | 0.34 | 0.01 |
| Cl4 | 2.58 | −0.09 −0.80 2.46 | 0.22 | 0.00 |
| Cl9 | 2.74 | −0.06 0.14 −2.74 | 0.53 | 0.02 |
| Cs66 | 4.19 | −1.18 3.42 −2.12 | 0.29 | 0.00 |
| Tl78 | 4.39 | 2.92 −0.17 3.27 | 0.07 | 0.00 |
| Cl1 | 4.46 | −1.53 4.00 1.23 | 0.11 | 0.05 |
| Rb57 | 4.50 | 3.05 1.53 −2.93 | 0.16 | 0.00 |
| Cl36 | 4.58 | 4.57 −0.19 0.07 | 0.15 | 0.00 |
| Cs67 | 4.61 | −3.50 −1.79 2.40 | 0.21 | 0.00 |
| Rb59 | 4.61 | 0.68 −4.10 2.01 | 0.15 | 0.00 |
| Rb60 | 4.73 | −3.23 −1.00 −3.30 | 0.10 | 0.00 |
| Tl76 | 5.72 | −0.10 0.63 −5.68 | 0.06 | 0.28 |

On the way, 2 of the magnetic ions' moments turned over, so this energy also has that change of spin order in it.

VASP's levels round the last filled one were these, in eV.

```
 spin component 1
 k-point     1 :       0.2300   -0.2300    0.2500
  band No.  band energies     occupation
    322      -0.4899      1.00000
    323      -0.3299      1.00000
    324      -0.3058      1.00000
    325      -0.2391      1.00000
    326      -0.2038      1.00000
    327       0.7307      1.00000
    328       1.8510      0.00000
    329       1.9580      0.00000
    330       2.1739      0.00000
    331       2.1982      0.00000
    332       3.2690      0.00000
    333       3.3250      0.00000
 spin component 2
 k-point     1 :       0.2300   -0.2300    0.2500
  band No.  band energies     occupation
    312      -0.2380      1.00000
    313      -0.2185      1.00000
    314      -0.2003      1.00000
    315      -0.1936      1.00000
    316      -0.1776      1.00000
    317      -0.1288      1.00000
    318       1.1511      0.00000
    319       1.8933      0.00000
    320       1.9588      0.00000
    321       2.1378      0.00000
    322       2.2242      0.00000
    323       3.3075      0.00000
```

The mean potential at the atoms differs from the perfect cell's so that −0.067 eV is added to each, and the perfect cell's highest filled level, −0.230 eV, is taken away. The shares are from VASP's projections on the atoms.

| Spin | Band | Level (eV) | Filling | Atoms spanned | Largest shares |
|---|---|---|---|---|---|
| up | 327 | 0.89 | 1.00 | 5.8 | Tl76 35%, Cl22 13%, Cl24 13% |
| up | 328 | 2.01 | 0.00 | 9.2 | Tl72 26%, Tl79 10%, Cl23 9% |
| down | 317 | 0.03 | 1.00 | 6.5 | Co52 31%, Co53 18%, Co55 11% |
| down | 318 | 1.31 | 0.00 | 5.8 | Tl76 35%, Cl24 13%, Cl22 13% |

E_defect − E_perfect = −1269.3995 − (−1229.9549) = −39.445 eV.

With the second sampling of k the same atoms gave this.

```
   1 F= -.12693907E+04 E0= -.12693907E+04  d E =-.112497E-20  mag=    10.0000
```

There the difference is −1269.3907 − (−1229.9487) = −39.442 eV. The error bar is √(0.003² + 0.002²), which is rounded to 0.01 eV.

Against the pure elements, with E_F = 0, E_f = −39.445 − (−52.817) + (−11.382) = 1.99 ± 0.01 eV. It becomes 1.99 − (−1.56) + (−2.67) = 0.88 eV when fixed by the rival phases. The first start shown for this charge has a formation energy lower by 0.069 eV, and that one counts.

##### Charge −1

VASP printed this energy after each step of the relaxation, in eV, and then these last iterations.

```
   1 F= -.12652287E+04 E0= -.12652276E+04  d E =-.218224E-02  mag=    -2.9277
   1 F= -.12671126E+04 E0= -.12671126E+04  d E =-.126711E+04  mag=    -2.9985
   2 F= -.12674693E+04 E0= -.12674693E+04  d E =-.126747E+04  mag=    -2.9997
   3 F= -.12676929E+04 E0= -.12676928E+04  d E =-.126769E+04  mag=    -3.0003
   4 F= -.12679598E+04 E0= -.12679598E+04  d E =-.126796E+04  mag=    -3.0004
   5 F= -.12682261E+04 E0= -.12682261E+04  d E =-.126823E+04  mag=    -2.9996
   6 F= -.12683046E+04 E0= -.12683046E+04  d E =-.126830E+04  mag=    -2.9997
   7 F= -.12684785E+04 E0= -.12684785E+04  d E =-.126848E+04  mag=    -2.9999
   8 F= -.12685342E+04 E0= -.12685342E+04  d E =-.126853E+04  mag=    -3.0004
   9 F= -.12685638E+04 E0= -.12685638E+04  d E =-.126856E+04  mag=    -2.9996
  10 F= -.12685755E+04 E0= -.12685755E+04  d E =-.126858E+04  mag=    -3.0004
  11 F= -.12685814E+04 E0= -.12685814E+04  d E =-.126858E+04  mag=    -2.9996
  12 F= -.12685833E+04 E0= -.12685833E+04  d E =-.126858E+04  mag=    -2.9998
   1 F= -.12685853E+04 E0= -.12685853E+04  d E =-.557491E-21  mag=    -3.0000
   1 F= -.12684787E+04 E0= -.12684787E+04  d E =-.827137E-22  mag=     2.9953
   1 F= -.12685849E+04 E0= -.12685849E+04  d E =-.315619E-26  mag=     2.9992

       N       E                     dE             d eps       ncg     rms          rms(c)
...
DAV:  13    -0.126859179977E+04    0.14159E-02   -0.10954E-02  1770   0.219E-01    0.327E-01
DAV:  14    -0.126858911903E+04    0.26807E-02   -0.17871E-03  1725   0.177E-01    0.263E-01
DAV:  15    -0.126858501211E+04    0.41069E-02   -0.12537E-02  1800   0.539E-01    0.252E-01
DAV:  16    -0.126858524284E+04   -0.23073E-03   -0.69360E-03  1560   0.145E-01    0.130E-01
DAV:  17    -0.126858499610E+04    0.24675E-03   -0.37276E-04   990   0.109E-01    0.101E-01
DAV:  18    -0.126858486420E+04    0.13189E-03   -0.12476E-03  1545   0.118E-01
   1 F= -.12685849E+04 E0= -.12685849E+04  d E =-.315619E-26  mag=     2.9992

  free  energy   TOTEN  =     -1268.58486420 eV
  energy  without entropy=    -1268.58486420  energy(sigma->0) =    -1268.58486420
```

It has 1 hole more than the nominal charges would give. It started from the perfect crystal's positions, with the bonds round one or two ions bent to hold the extra charge, slightly shaken. In 16 steps F fell by 3.36 eV, E0 ended at −1268.5849 eV, and the largest force ended at 0.049 eV/Å. The cell's moment is 3.00 μB, against 0.00 without the defect. The relaxation and the second sampling of k took 39 min of wall time on 60 CPU cores.

Its atoms are Cl 1 to 48, Co 49 to 55, Rb 56 to 63, Cs 64 to 71 and Tl 72 to 80. These are the relaxed atoms nearest to the defect, and any others that moved far, with the moments that VASP found in their spheres.

| Atom | From the defect (Å) | Offset x, y, z (Å) | Moved (Å) | Moment (μB) |
|---|---|---|---|---|
| Tl72 (the defect's) | 0.00 | 0.00 0.00 0.00 | 0.47 | 0.00 |
| Cl18 | 2.47 | 1.64 1.84 0.22 | 0.16 | 0.00 |
| Cl23 | 2.47 | −2.44 0.42 −0.10 | 0.54 | 0.00 |
| Cl7 | 2.56 | 1.30 −2.15 −0.50 | 0.36 | 0.00 |
| Cl4 | 2.58 | −0.12 −0.86 2.43 | 0.21 | 0.00 |
| Cl9 | 2.62 | −0.06 0.15 −2.62 | 0.71 | 0.00 |
| Cs66 | 4.23 | −1.21 3.41 −2.19 | 0.32 | 0.00 |
| Tl78 | 4.34 | 2.88 −0.16 3.24 | 0.11 | 0.00 |
| Cl1 | 4.40 | −1.50 3.97 1.17 | 0.15 | 0.05 |
| Rb57 | 4.52 | 2.99 1.59 −3.00 | 0.24 | 0.00 |
| Cs67 | 4.61 | −3.53 −1.78 2.37 | 0.24 | 0.00 |
| Cl36 | 4.62 | 4.61 −0.22 0.04 | 0.13 | 0.00 |
| Rb59 | 4.63 | 0.71 −4.13 1.97 | 0.18 | 0.00 |
| Cl8 | 4.73 | 0.42 2.59 3.93 | 0.23 | 0.05 |
| Cl24 | 6.01 | 0.81 3.37 −4.91 | 0.52 | 0.00 |
| Cl3 | 6.54 | 2.97 −0.03 −5.82 | 0.34 | 0.05 |
| Cl19 | 6.67 | −3.17 1.21 −5.75 | 0.36 | −0.05 |
| Cl22 | 7.04 | −1.03 −2.18 −6.61 | 0.50 | 0.00 |

On the way, 1 of the magnetic ions' moments turned over, so this energy also has that change of spin order in it.

VASP's levels round the last filled one were these, in eV.

```
 spin component 1
 k-point     1 :       0.2300   -0.2300    0.2500
  band No.  band energies     occupation
    319      -0.2968      1.00000
    320      -0.2488      1.00000
    321      -0.2250      1.00000
    322      -0.1704      1.00000
    323      -0.1486      1.00000
    324       0.5402      1.00000
    325       1.8160      0.00000
    326       1.8895      0.00000
    327       2.0970      0.00000
    328       2.2348      0.00000
    329       3.2405      0.00000
    330       3.3316      0.00000
 spin component 2
 k-point     1 :       0.2300   -0.2300    0.2500
  band No.  band energies     occupation
    316      -0.2372      1.00000
    317      -0.2192      1.00000
    318      -0.2004      1.00000
    319      -0.1512      1.00000
    320      -0.1210      1.00000
    321       0.5372      1.00000
    322       1.8163      0.00000
    323       1.8897      0.00000
    324       2.0964      0.00000
    325       2.2067      0.00000
    326       3.2420      0.00000
    327       3.2709      0.00000
```

The mean potential at the atoms differs from the perfect cell's so that −0.091 eV is added to each, and the perfect cell's highest filled level, −0.230 eV, is taken away. The shares are from VASP's projections on the atoms.

| Spin | Band | Level (eV) | Filling | Atoms spanned | Largest shares |
|---|---|---|---|---|---|
| up | 324 | 0.68 | 1.00 | 7 | Tl76 27%, Cl22 16%, Cl24 15% |
| up | 325 | 1.95 | 0.00 | 9.6 | Tl80 26%, Tl72 9%, Cl33 7% |
| down | 321 | 0.68 | 1.00 | 7 | Tl76 27%, Cl22 16%, Cl24 16% |
| down | 322 | 1.95 | 0.00 | 10.1 | Tl80 26%, Tl72 10%, Cl33 7% |

VASP's potentials at the atoms were these, in eV.

```
       1 -96.9847       2 -97.0261       3 -96.9636       4 -97.5557       5 -97.4756
       6 -97.0967       7 -97.7450       8 -96.9868       9 -97.4344      10 -97.3125
      11 -97.0574      12 -97.3154      13 -97.2038      14 -96.8758      15 -97.5776
      16 -96.9712      17 -96.2311      18 -97.6908      19 -96.9537      20 -96.7980
      21 -97.4824      22 -96.1179      23 -97.5767      24 -96.1054      25 -97.0575
      26 -97.0526      27 -97.6428      28 -97.0960      29 -97.4507      30 -97.0709
      31 -97.4564      32 -96.7771      33 -97.6202      34 -97.2681      35 -96.8012
      36 -97.2132      37 -97.1019      38 -96.9665      39 -97.4538      40 -97.0767
      41 -97.6339      42 -96.9223      43 -97.6320      44 -96.7860      45 -97.4161
      46 -97.3919      47 -96.7614      48 -97.4024      49 -92.4757      50 -92.5086
      51 -92.6254      52 -92.5479      53 -92.6012      54 -92.6311      55 -92.5796
      56 -15.4549      57 -15.3847      58 -15.1900      59 -15.4345      60 -15.5060
      61 -15.5005      62 -15.5790      63 -15.3205      64 -54.4567      65 -54.3265
      66 -54.5489      67 -54.4906      68 -54.4386      69 -54.6205      70 -54.5818
      71 -54.2138      72 -94.7043      73 -93.2793      74 -93.2527      75 -94.5651
      76 -92.8256      77 -93.6849      78 -93.7039      79 -94.5211      80 -94.6980
```

Tl76, 5.8 Å away, lies 1.6 V from the far atoms' median. So the alignment leaves out Cl3, Cl17, Cl19 and Cl22.

The point-charge model gives +0.202 eV for the images. Beyond 6.31 Å the 40 remaining far atoms' potentials differ from the model's by −0.133 V, with a scatter of 0.123 V. So E_corr = 0.202 − (−1)(−0.133) = +0.070 eV.

E_defect − E_perfect = −1268.5849 − (−1229.9549) = −38.630 eV.

With the second sampling of k the same atoms gave this.

```
   1 F= -.12685812E+04 E0= -.12685812E+04  d E =-.749080E-16  mag=     3.0000
```

There the difference is −1268.5812 − (−1229.9487) = −38.633 eV. The error bar is √(0.003² + 0.123² + 0.002²), which is rounded to 0.13 eV.

Against the pure elements, with E_F = 0, E_f = −38.630 + (0.070) − (−52.817) + (−11.382) + (−1)(−0.224) = 3.10 ± 0.13 eV. It becomes 3.10 − (−1.56) + (−2.67) = 1.98 eV when fixed by the rival phases.

##### Charge −1, another start, from the atoms of charge 0

VASP printed this energy after each step of the relaxation, in eV, and then these last iterations.

```
   1 F= -.12678136E+04 E0= -.12678136E+04  d E =-.144518E-10  mag=    -2.9960
   1 F= -.12683196E+04 E0= -.12683196E+04  d E =-.126832E+04  mag=    -3.0000
   2 F= -.12684153E+04 E0= -.12684153E+04  d E =-.126842E+04  mag=    -3.0000
   3 F= -.12684591E+04 E0= -.12684591E+04  d E =-.126846E+04  mag=    -3.0000
   4 F= -.12684913E+04 E0= -.12684913E+04  d E =-.126849E+04  mag=    -3.0000
   5 F= -.12685117E+04 E0= -.12685117E+04  d E =-.126851E+04  mag=    -3.0000
   6 F= -.12685259E+04 E0= -.12685259E+04  d E =-.126853E+04  mag=    -3.0000
   7 F= -.12685341E+04 E0= -.12685341E+04  d E =-.126853E+04  mag=    -3.0000
   8 F= -.12685396E+04 E0= -.12685396E+04  d E =-.126854E+04  mag=    -3.0000
   9 F= -.12685434E+04 E0= -.12685434E+04  d E =-.126854E+04  mag=    -3.0000
  10 F= -.12685438E+04 E0= -.12685438E+04  d E =-.126854E+04  mag=    -3.0000
  11 F= -.12685443E+04 E0= -.12685443E+04  d E =-.126854E+04  mag=    -3.0000
   1 F= -.12685456E+04 E0= -.12685456E+04  d E =-.394073E-31  mag=    -3.0000
   1 F= -.12681178E+04 E0= -.12681178E+04  d E =-.562277E-25  mag=     9.0304
   1 F= -.12674329E+04 E0= -.12674329E+04  d E =-.339069E-16  mag=    10.9989
   1 F= -.12674376E+04 E0= -.12674376E+04  d E =-.637177E-14  mag=    11.0000
   1 F= -.12674416E+04 E0= -.12674416E+04  d E =-.469712E-13  mag=    11.0000
   1 F= -.12685448E+04 E0= -.12685448E+04  d E =-.354585E-15  mag=    -2.9995

       N       E                     dE             d eps       ncg     rms          rms(c)
...
DAV:  31    -0.126854284787E+04   -0.81164E-03   -0.11554E-03  1160   0.108E-01    0.715E-02
DAV:  32    -0.126854320385E+04   -0.35597E-03   -0.32287E-04   936   0.620E-02    0.586E-02
DAV:  33    -0.126854366085E+04   -0.45700E-03   -0.61331E-04   912   0.103E-01    0.440E-02
DAV:  34    -0.126854428658E+04   -0.62573E-03   -0.34416E-03  1424   0.241E-01    0.626E-02
DAV:  35    -0.126854469855E+04   -0.41198E-03   -0.84265E-04  1080   0.839E-02    0.451E-02
DAV:  36    -0.126854481159E+04   -0.11303E-03   -0.17386E-04   824   0.374E-02
   1 F= -.12685448E+04 E0= -.12685448E+04  d E =-.354585E-15  mag=    -2.9995

  free  energy   TOTEN  =     -1268.54481159 eV
  energy  without entropy=    -1268.54481159  energy(sigma->0) =    -1268.54481159
```

It has 1 hole more than the nominal charges would give. It started from an earlier relaxed structure of charge 0, whose atoms had ended in other places. In 18 steps F fell by 0.73 eV, E0 ended at −1268.5448 eV, and the largest force ended at 0.021 eV/Å. The cell's moment is −3.00 μB, against 0.00 without the defect. The last 1 of those steps, a run of their own, and the second sampling of k took 28 min of wall time on 16 CPU cores.

Its atoms are Cl 1 to 48, Co 49 to 55, Rb 56 to 63, Cs 64 to 71 and Tl 72 to 80. These are the relaxed atoms nearest to the defect, and any others that moved far, with the moments that VASP found in their spheres.

| Atom | From the defect (Å) | Offset x, y, z (Å) | Moved (Å) | Moment (μB) |
|---|---|---|---|---|
| Tl72 (the defect's) | 0.00 | 0.00 0.00 0.00 | 1.32 | 0.00 |
| Cl23 | 2.85 | −2.36 −0.83 −1.37 | 0.64 | 0.00 |
| Cl4 | 2.85 | 0.10 −2.14 1.88 | 0.34 | 0.00 |
| Cl18 | 2.97 | 2.84 0.79 −0.35 | 1.22 | 0.00 |
| Cl1 | 3.32 | −1.44 2.98 0.31 | 0.11 | 0.05 |
| Cl8 | 3.44 | 0.46 1.61 3.01 | 0.06 | 0.05 |
| Cl7 | 3.47 | 1.70 −2.65 −1.46 | 0.42 | 0.00 |
| Co49 | 3.62 | −1.64 2.13 2.43 | 0.14 | 2.68 |
| Tl78 | 3.87 | 3.04 −1.35 1.97 | 0.36 | 0.00 |
| Cs66 | 3.90 | −1.01 2.11 −3.12 | 0.25 | 0.00 |
| Cl2 | 3.91 | −2.92 0.27 2.59 | 0.06 | 0.05 |
| Rb62 | 4.19 | 1.87 3.72 0.43 | 0.15 | 0.00 |
| Cl9 | 4.34 | 0.08 −1.05 −4.21 | 0.10 | 0.00 |
| Cs67 | 4.46 | −3.19 −2.86 1.22 | 0.06 | 0.00 |
| Cl38 | 5.40 | 3.15 3.35 −2.83 | 0.37 | −0.05 |
| Cl36 | 5.66 | 5.33 −1.47 −1.25 | 0.50 | 0.00 |

VASP's levels round the last filled one were these, in eV.

```
 spin component 1
 k-point     1 :       0.2300   -0.2300    0.2500
  band No.  band energies     occupation
    316      -0.2637      1.00000
    317      -0.2282      1.00000
    318      -0.1830      1.00000
    319      -0.1499      1.00000
    320      -0.0744      1.00000
    321       0.6605      1.00000
    322       1.9131      0.00000
    323       1.9849      0.00000
    324       2.0996      0.00000
    325       2.3147      0.00000
    326       3.1748      0.00000
    327       3.2781      0.00000
 spin component 2
 k-point     1 :       0.2300   -0.2300    0.2500
  band No.  band energies     occupation
    319      -0.3329      1.00000
    320      -0.3058      1.00000
    321      -0.2674      1.00000
    322      -0.2213      1.00000
    323      -0.1970      1.00000
    324       0.6744      1.00000
    325       1.9165      0.00000
    326       1.9850      0.00000
    327       2.0979      0.00000
    328       2.3390      0.00000
    329       3.1462      0.00000
    330       3.2444      0.00000
```

The mean potential at the atoms differs from the perfect cell's so that −0.071 eV is added to each, and the perfect cell's highest filled level, −0.230 eV, is taken away. The shares are from VASP's projections on the atoms.

| Spin | Band | Level (eV) | Filling | Atoms spanned | Largest shares |
|---|---|---|---|---|---|
| up | 321 | 0.82 | 1.00 | 4.4 | Cl23 29%, Tl72 29%, Cl18 21% |
| up | 322 | 2.07 | 0.00 | 6.5 | Tl76 34%, Cl9 9%, Cl17 9% |
| down | 324 | 0.83 | 1.00 | 4.6 | Cl23 29%, Tl72 28%, Cl18 21% |
| down | 325 | 2.07 | 0.00 | 6.5 | Tl76 34%, Cl9 9%, Cl17 9% |

VASP's potentials at the atoms were these, in eV.

```
       1 -97.2550       2 -97.1448       3 -97.6048       4 -96.6359       5 -97.4995
       6 -96.9938       7 -96.9617       8 -96.9950       9 -97.5269      10 -97.4594
      11 -96.6759      12 -97.3669      13 -97.1402      14 -96.9230      15 -97.2158
      16 -96.9031      17 -97.5189      18 -95.9666      19 -97.5275      20 -96.8167
      21 -97.4656      22 -97.2802      23 -95.7815      24 -97.2910      25 -97.0230
      26 -97.1150      27 -97.4720      28 -97.3353      29 -97.2282      30 -97.1523
      31 -97.5280      32 -96.9264      33 -97.4089      34 -97.2187      35 -96.9749
      36 -97.1278      37 -97.3511      38 -96.9237      39 -97.5322      40 -97.0293
      41 -97.4203      42 -96.9643      43 -97.5156      44 -96.9192      45 -97.2629
      46 -97.2507      47 -96.8407      48 -97.2938      49 -92.7535      50 -92.4872
      51 -92.5139      52 -92.6415      53 -92.6405      54 -92.6491      55 -92.6795
      56 -15.4448      57 -15.4638      58 -15.5012      59 -15.3561      60 -15.3189
      61 -15.4299      62 -15.4721      63 -15.5225      64 -54.4294      65 -54.5647
      66 -54.8066      67 -54.3420      68 -54.4723      69 -54.3530      70 -54.5850
      71 -54.3869      72 -92.8205      73 -93.6529      74 -93.6369      75 -94.6092
      76 -94.5979      77 -93.4274      78 -93.3636      79 -94.3029      80 -94.5309
```

The point-charge model gives +0.202 eV for the images. Beyond 6.31 Å the 46 far atoms' potentials differ from the model's by −0.090 V, with a scatter of 0.072 V. So E_corr = 0.202 − (−1)(−0.090) = +0.112 eV.

E_defect − E_perfect = −1268.5448 − (−1229.9549) = −38.590 eV.

With the second sampling of k the same atoms gave this.

```
   1 F= -.12685309E+04 E0= -.12685309E+04  d E =-.279824E-16  mag=    -2.9992
```

There the difference is −1268.5309 − (−1229.9487) = −38.582 eV. The error bar is √(0.008² + 0.072² + 0.001²), which is rounded to 0.07 eV.

Against the pure elements, with E_F = 0, E_f = −38.590 + (0.112) − (−52.817) + (−11.382) + (−1)(−0.224) = 3.18 ± 0.07 eV. It becomes 3.18 − (−1.56) + (−2.67) = 2.07 eV when fixed by the rival phases. The first start shown for this charge has a formation energy lower by 0.083 eV, and that one counts.

##### Charge −2

VASP printed this energy after each step of the relaxation, in eV, and then these last iterations.

```
   1 F= -.12630359E+04 E0= -.12630282E+04  d E =-.153295E-01  mag=    -1.2746
   1 F= -.12644636E+04 E0= -.12644610E+04  d E =-.505435E-02  mag=    -2.0035
   1 F= -.12660286E+04 E0= -.12660286E+04  d E =-.119979E-04  mag=    -3.9996
   1 F= -.12663136E+04 E0= -.12663106E+04  d E =-.597506E-02  mag=    -2.0008
   1 F= -.12665055E+04 E0= -.12665055E+04  d E =-.392209E-05  mag=    -3.9987
   1 F= -.12667308E+04 E0= -.12667308E+04  d E =-.552537E-27  mag=    -1.9988
   1 F= -.12667920E+04 E0= -.12667920E+04  d E =-.628528E-17  mag=    -2.0012
   1 F= -.12670985E+04 E0= -.12670985E+04  d E =-.900543E-15  mag=    -1.9998
   1 F= -.12671560E+04 E0= -.12671560E+04  d E =-.272504E-16  mag=    -2.0000
   1 F= -.12671875E+04 E0= -.12671875E+04  d E =-.735590E-14  mag=    -2.0000
   1 F= -.12672029E+04 E0= -.12672029E+04  d E =-.330762E-16  mag=    -1.9965
   1 F= -.12672094E+04 E0= -.12672094E+04  d E =-.270410E-14  mag=    -2.0000
   1 F= -.12672207E+04 E0= -.12672207E+04  d E =-.165280E-22  mag=    -2.0000
   1 F= -.12669862E+04 E0= -.12669862E+04  d E =-.431975E-29  mag=    -2.0000
   1 F= -.12661320E+04 E0= -.12661320E+04  d E =-.144268E-12  mag=    -1.9981
   1 F= -.12661460E+04 E0= -.12661460E+04  d E =-.176077E-11  mag=    -2.0000
   1 F= -.12661571E+04 E0= -.12661571E+04  d E =-.373710E-18  mag=    -2.0000
   1 F= -.12661607E+04 E0= -.12661607E+04  d E =-.848440E-16  mag=    -2.0008
   1 F= -.12661354E+04 E0= -.12661354E+04  d E =-.342609E-24  mag=    -2.0000
   1 F= -.12672191E+04 E0= -.12672191E+04  d E =-.339322E-24  mag=    -2.0029
   1 F= -.12672240E+04 E0= -.12672240E+04  d E =-.126722E+04  mag=    -2.0000
   1 F= -.12672258E+04 E0= -.12672258E+04  d E =-.415816E-32  mag=    -2.0000

       N       E                     dE             d eps       ncg     rms          rms(c)
...
DAV:   8    -0.126722987435E+04    0.14612E-01   -0.28793E-02  1830   0.508E-01    0.294E-01
DAV:   9    -0.126723046654E+04   -0.59219E-03   -0.19262E-02  1500   0.244E-01    0.379E-01
DAV:  10    -0.126722900966E+04    0.14569E-02   -0.10211E-03  1410   0.111E-01    0.282E-01
DAV:  11    -0.126722567621E+04    0.33334E-02   -0.72703E-03  1815   0.322E-01    0.968E-02
DAV:  12    -0.126722569907E+04   -0.22854E-04   -0.60311E-03  1650   0.158E-01    0.835E-02
DAV:  13    -0.126722580739E+04   -0.10832E-03   -0.13803E-03  1335   0.832E-02
   1 F= -.12672258E+04 E0= -.12672258E+04  d E =-.415816E-32  mag=    -2.0000

  free  energy   TOTEN  =     -1267.22580739 eV
  energy  without entropy=    -1267.22580739  energy(sigma->0) =    -1267.22580739
```

At this charge every ion could keep its nominal one. It started from the perfect crystal's positions, slightly shaken. In 22 steps F fell by 4.19 eV, E0 ended at −1267.2258 eV, and the largest force ended at 0.024 eV/Å. The cell's moment is −2.00 μB, against 0.00 without the defect. The last 3 of those steps, a run of their own, and the second sampling of k took 11 min of wall time on 60 CPU cores.

Its atoms are Cl 1 to 48, Co 49 to 55, Rb 56 to 63, Cs 64 to 71 and Tl 72 to 80. These are the relaxed atoms nearest to the defect, and any others that moved far, with the moments that VASP found in their spheres.

| Atom | From the defect (Å) | Offset x, y, z (Å) | Moved (Å) | Moment (μB) |
|---|---|---|---|---|
| Tl72 (the defect's) | 0.00 | 0.00 0.00 0.00 | 0.50 | 0.00 |
| Cl23 | 2.48 | −2.44 0.43 −0.11 | 0.56 | 0.00 |
| Cl18 | 2.48 | 1.60 1.89 0.16 | 0.11 | 0.00 |
| Cl4 | 2.55 | −0.10 −0.83 2.41 | 0.25 | 0.00 |
| Cl7 | 2.57 | 1.32 −2.14 −0.51 | 0.39 | 0.00 |
| Cl9 | 2.63 | −0.06 0.17 −2.62 | 0.68 | 0.00 |
| Cs66 | 4.25 | −1.21 3.46 −2.15 | 0.34 | 0.00 |
| Tl78 | 4.37 | 2.90 0.11 3.26 | 0.32 | 0.01 |
| Cl1 | 4.42 | −1.44 4.01 1.20 | 0.17 | 0.05 |
| Rb57 | 4.52 | 2.98 1.66 −2.98 | 0.26 | 0.00 |
| Cl36 | 4.57 | 4.57 −0.17 0.20 | 0.29 | 0.00 |
| Rb59 | 4.61 | 0.69 −4.10 1.99 | 0.18 | 0.00 |
| Cs67 | 4.63 | −3.50 −1.83 2.42 | 0.29 | 0.00 |
| Rb60 | 4.75 | −3.22 −0.94 −3.37 | 0.13 | 0.00 |
| Tl77 | 5.62 | −0.61 −0.09 5.59 | 0.32 | 0.01 |
| Cl12 | 5.87 | −5.87 −0.14 0.18 | 0.30 | 0.00 |
| Cl24 | 5.99 | 0.78 3.41 −4.86 | 0.53 | 0.00 |
| Cl34 | 6.11 | 3.39 −4.81 −1.65 | 0.39 | 0.00 |
| Cl3 | 6.53 | 3.00 −0.04 −5.79 | 0.34 | 0.05 |
| Cl19 | 6.66 | −3.10 1.29 −5.75 | 0.33 | −0.05 |
| Cl22 | 7.01 | −0.92 −2.15 −6.61 | 0.50 | 0.00 |
| Tl80 | 7.52 | −2.44 −5.62 4.37 | 0.04 | 0.30 |

VASP's levels round the last filled one were these, in eV.

```
 spin component 1
 k-point     1 :       0.2300   -0.2300    0.2500
  band No.  band energies     occupation
    317      -0.2799      1.00000
    318      -0.2422      1.00000
    319      -0.1833      1.00000
    320      -0.1503      1.00000
    321       0.4360      1.00000
    322       0.8987      1.00000
    323       1.8072      0.00000
    324       2.0438      0.00000
    325       2.1404      0.00000
    326       3.1863      0.00000
    327       3.2709      0.00000
    328       3.3005      0.00000
 spin component 2
 k-point     1 :       0.2300   -0.2300    0.2500
  band No.  band energies     occupation
    319      -0.2982      1.00000
    320      -0.2579      1.00000
    321      -0.2251      1.00000
    322      -0.1766      1.00000
    323      -0.1260      1.00000
    324       0.4386      1.00000
    325       1.3772      0.00000
    326       1.8176      0.00000
    327       2.0520      0.00000
    328       2.1722      0.00000
    329       3.2963      0.00000
    330       3.3536      0.00000
```

The mean potential at the atoms differs from the perfect cell's so that −0.118 eV is added to each, and the perfect cell's highest filled level, −0.230 eV, is taken away. The shares are from VASP's projections on the atoms.

| Spin | Band | Level (eV) | Filling | Atoms spanned | Largest shares |
|---|---|---|---|---|---|
| up | 321 | 0.55 | 1.00 | 7.2 | Tl76 27%, Cl22 16%, Cl24 15% |
| up | 322 | 1.01 | 1.00 | 5.2 | Tl80 37%, Cl33 13%, Cl41 13% |
| up | 323 | 1.92 | 0.00 | 7.3 | Tl72 30%, Cl23 10%, Tl79 10% |
| down | 324 | 0.55 | 1.00 | 7.3 | Tl76 27%, Cl22 15%, Cl24 15% |
| down | 325 | 1.49 | 0.00 | 4.8 | Tl80 39%, Cl33 14%, Cl41 14% |
| down | 326 | 1.93 | 0.00 | 7 | Tl72 31%, Cl23 10%, Tl79 9% |

But the nominal charges don't describe this state. The highest filled orbital is led by Tl80, where an electron's potential energy has changed by +0.9 eV, so that ion has been reduced.

VASP's potentials at the atoms were these, in eV.

```
       1 -97.0641       2 -97.0400       3 -97.0715       4 -97.6275       5 -97.5295
       6 -97.1147       7 -97.8094       8 -96.9689       9 -97.5319      10 -97.2964
      11 -97.0052      12 -97.3034      13 -97.2006      14 -96.9791      15 -97.6331
      16 -97.0536      17 -96.3464      18 -97.7527      19 -97.0731      20 -96.8718
      21 -97.5212      22 -96.2438      23 -97.6154      24 -96.2302      25 -97.0512
      26 -97.0276      27 -97.3003      28 -97.0805      29 -97.5404      30 -97.0436
      31 -97.4523      32 -96.8433      33 -96.9312      34 -97.2714      35 -96.8618
      36 -97.2074      37 -97.0705      38 -96.9554      39 -97.4522      40 -97.0607
      41 -96.9510      42 -96.9326      43 -97.3366      44 -96.7754      45 -97.5029
      46 -96.7554      47 -96.7646      48 -96.7580      49 -92.5325      50 -92.5649
      51 -92.7072      52 -92.5958      53 -92.5566      54 -92.5590      55 -92.6254
      56 -15.4337      57 -15.4734      58 -15.2914      59 -15.4232      60 -15.5816
      61 -15.4468      62 -15.5182      63 -15.3883      64 -54.4389      65 -54.4460
      66 -54.6545      67 -54.4495      68 -54.4883      69 -54.5599      70 -54.5323
      71 -54.2951      72 -94.7828      73 -93.3512      74 -93.3153      75 -94.5961
      76 -92.9651      77 -93.6104      78 -93.6263      79 -94.5903      80 -93.5820
```

The point-charge model gives +0.809 eV for the images. Beyond 6.31 Å the 42 far atoms' potentials differ from the model's by −0.317 V, with a scatter of 0.285 V. So E_corr = 0.809 − (−2)(−0.317) = +0.175 eV.

E_defect − E_perfect = −1267.2258 − (−1229.9549) = −37.271 eV.

With the second sampling of k the same atoms gave this.

```
   1 F= -.12672278E+04 E0= -.12672278E+04  d E =-.757385E-15  mag=    -1.9983
```

There the difference is −1267.2278 − (−1229.9487) = −37.279 eV. The error bar is √(0.008² + 0.570² + 0.000²), which is rounded to 0.57 eV.

Against the pure elements, with E_F = 0, E_f = −37.271 + (0.175) − (−52.817) + (−11.382) + (−2)(−0.224) = 4.79 ± 0.57 eV. It becomes 4.79 − (−1.56) + (−2.67) = 3.67 eV when fixed by the rival phases.

##### Its transition levels

Its lowest states cross where E_F = (3.10 − (0.66))/2 = 1.22 eV, from +1 to −1 and E_F = (4.79 − (3.10))/1 = 1.69 eV, from −1 to −2.

#### The Co vacancy, on site Co1

##### Charge +1

VASP printed this energy after each step of the relaxation, in eV, and then these last iterations.

```
   1 F= -.12115687E+04 E0= -.12115618E+04  d E =-.137085E-01  mag=    -2.1832
   1 F= -.12123264E+04 E0= -.12123194E+04  d E =-.121233E+04  mag=    -2.5006
   2 F= -.12120691E+04 E0= -.12120622E+04  d E =-.121207E+04  mag=    -2.5051
   3 F= -.12124298E+04 E0= -.12124227E+04  d E =-.121243E+04  mag=    -2.4494
   4 F= -.12122457E+04 E0= -.12122377E+04  d E =-.121225E+04  mag=    -1.9045
   5 F= -.12116882E+04 E0= -.12116820E+04  d E =-.121169E+04  mag=    -1.7115
   6 F= -.12122898E+04 E0= -.12122833E+04  d E =-.121229E+04  mag=    -1.8241
   7 F= -.12120031E+04 E0= -.12119961E+04  d E =-.121200E+04  mag=    -1.5674
   8 F= -.12125276E+04 E0= -.12125207E+04  d E =-.121253E+04  mag=    -1.6630
   9 F= -.12126991E+04 E0= -.12126923E+04  d E =-.121270E+04  mag=    -1.6000
  10 F= -.12127397E+04 E0= -.12127329E+04  d E =-.121274E+04  mag=    -1.5516
  11 F= -.12127183E+04 E0= -.12127114E+04  d E =-.121272E+04  mag=    -1.5864
  12 F= -.12127974E+04 E0= -.12127907E+04  d E =-.121280E+04  mag=    -1.6482
  13 F= -.12127686E+04 E0= -.12127619E+04  d E =-.121277E+04  mag=    -1.6894
  14 F= -.12128326E+04 E0= -.12128261E+04  d E =-.121283E+04  mag=    -1.6934
  15 F= -.12128485E+04 E0= -.12128420E+04  d E =-.121285E+04  mag=    -1.7163
  16 F= -.12128606E+04 E0= -.12128541E+04  d E =-.121286E+04  mag=    -1.7050
  17 F= -.12128595E+04 E0= -.12128530E+04  d E =-.121286E+04  mag=    -1.6457
  18 F= -.12128164E+04 E0= -.12128096E+04  d E =-.121282E+04  mag=    -1.5633
  19 F= -.12116553E+04 E0= -.12116485E+04  d E =-.121166E+04  mag=    -1.5338
  20 F= -.12126411E+04 E0= -.12126345E+04  d E =-.121264E+04  mag=    -1.7007
  21 F= -.12118588E+04 E0= -.12118525E+04  d E =-.121186E+04  mag=    -1.6259
  22 F= -.12126645E+04 E0= -.12126581E+04  d E =-.121266E+04  mag=    -1.6052
  23 F= -.12126807E+04 E0= -.12126744E+04  d E =-.121268E+04  mag=    -1.6804
   1 F= -.12126899E+04 E0= -.12126834E+04  d E =-.130693E-01  mag=    -1.6405
   1 F= -.12128662E+04 E0= -.12128597E+04  d E =-.129667E-01  mag=    -1.6887

       N       E                     dE             d eps       ncg     rms          rms(c)
DAV:   1    -0.121286640438E+04   -0.12129E+04   -0.53335E-03   824   0.385E-01    0.554E-01
DAV:   2    -0.121286636202E+04    0.42368E-04   -0.17027E-03   720   0.947E-02    0.520E-01
DAV:   3    -0.121286620815E+04    0.15387E-03   -0.55530E-04   704   0.584E-02
   1 F= -.12128662E+04 E0= -.12128597E+04  d E =-.129667E-01  mag=    -1.6887

  free  energy   TOTEN  =     -1212.86620815 eV
  energy  without entropy=    -1212.85324141  energy(sigma->0) =    -1212.85972478
```

It has 4 holes more than the nominal charges would give. It started from the perfect crystal's positions, with the bonds round one or two ions bent to hold the extra charge, slightly shaken. In 26 steps F fell by 1.30 eV, E0 ended at −1212.8597 eV, and the largest force ended at 0.309 eV/Å. The cell's moment is −1.67 μB, against 0.00 without the defect. The relaxation and the second sampling of k took 395 min of wall time on 16 CPU cores.

Its atoms are Cl 1 to 48, Co 49 to 55, Rb 56 to 63, Cs 64 to 71 and Tl 72 to 79. These are the relaxed atoms nearest to the defect, and any others that moved far, with the moments that VASP found in their spheres.

| Atom | From the defect (Å) | Offset x, y, z (Å) | Moved (Å) | Moment (μB) |
|---|---|---|---|---|
| Cl18 | 1.89 | 0.81 1.69 −0.19 | 0.55 | 0.36 |
| Cl23 | 1.96 | −1.75 0.76 −0.44 | 0.64 | 0.41 |
| Cl7 | 2.36 | 1.22 −1.79 −0.93 | 0.20 | 0.01 |
| Cl4 | 2.65 | −0.25 −0.82 2.51 | 0.39 | 0.15 |
| Tl77 | 3.42 | 2.58 −0.16 2.24 | 0.62 | 0.00 |
| Cl9 | 3.76 | −0.32 0.06 −3.75 | 0.07 | 0.00 |
| Cs67 | 4.15 | −3.42 −1.64 1.68 | 0.15 | 0.00 |
| Rb59 | 4.25 | 0.44 −3.99 1.42 | 0.07 | 0.00 |
| Rb57 | 4.35 | 2.75 1.28 −3.12 | 0.26 | 0.00 |
| Cs66 | 4.36 | −1.13 3.33 −2.58 | 0.12 | 0.00 |
| Cl8 | 4.54 | 0.04 2.75 3.62 | 0.08 | 0.11 |
| Tl78 | 4.56 | 3.62 −2.51 −1.18 | 0.14 | 0.00 |
| Cl36 | 4.60 | 4.56 −0.19 −0.55 | 0.05 | 0.00 |
| Cl1 | 4.63 | −1.82 4.17 0.85 | 0.16 | 0.07 |
| Cl34 | 6.20 | 3.22 −4.89 −2.03 | 0.34 | 0.03 |

VASP's levels round the last filled one were these, in eV.

```
 spin component 1
 k-point     1 :       0.2300   -0.2300    0.2500
  band No.  band energies     occupation
    309      -0.5791      1.00000
    310      -0.5525      1.00000
    311      -0.4908      1.00000
    312      -0.4168      1.00000
    313      -0.3994      1.00000
    314      -0.3127      0.79016
    315      -0.2968      0.37595
    316       1.8377      0.00000
    317       1.8793      0.00000
    318       2.0316      0.00000
    319       2.1793      0.00000
    320       2.3573      0.00000
 spin component 2
 k-point     1 :       0.2300   -0.2300    0.2500
  band No.  band energies     occupation
    311      -0.6325      1.00000
    312      -0.5917      1.00000
    313      -0.5633      1.00000
    314      -0.4739      1.00000
    315      -0.4126      1.00000
    316      -0.3150      0.83388
    317      -0.0525      0.00000
    318       1.0331      0.00000
    319       1.8507      0.00000
    320       1.8919      0.00000
    321       2.0372      0.00000
    322       2.2387      0.00000
```

The mean potential at the atoms differs from the perfect cell's so that +0.149 eV is added to each, and the perfect cell's highest filled level, −0.230 eV, is taken away. The shares are from VASP's projections on the atoms.

| Spin | Band | Level (eV) | Filling | Atoms spanned | Largest shares |
|---|---|---|---|---|---|
| up | 314 | 0.07 | 0.79 | 4.4 | Co54 43%, Co55 15%, Cl35 7% |
| up | 315 | 0.08 | 0.38 | 4.7 | Co50 41%, Co51 16%, Cl11 7% |
| down | 316 | 0.06 | 0.83 | 3.5 | Co52 49%, Co53 15%, Cl47 9% |
| down | 317 | 0.33 | 0.00 | 5.8 | Tl76 32%, Cl4 18%, Co49 12% |
| down | 318 | 1.41 | 0.00 | 2.1 | Cl23 51%, Cl18 46% |

Some of these orbitals are only partly filled, so a further distortion or another spin state could lower the energy.

VASP's potentials at the atoms were these, in eV.

```
       1 -97.2536       2 -97.7533       3 -97.7065       4 -97.3704       5 -97.5460
       6 -97.4675       7 -97.0200       8 -97.6154       9 -97.5763      10 -97.4068
      11 -97.2928      12 -97.4613      13 -97.8167      14 -97.2378      15 -97.4589
      16 -97.4139      17 -97.5912      18 -96.9671      19 -97.7433      20 -97.1162
      21 -97.5270      22 -97.3419      23 -96.9438      24 -97.3071      25 -97.1255
      26 -97.1940      27 -97.5767      28 -97.3701      29 -97.4439      30 -97.3387
      31 -97.5933      32 -97.0222      33 -97.5937      34 -97.3196      35 -97.1251
      36 -97.2545      37 -97.4245      38 -97.1789      39 -97.5857      40 -97.2112
      41 -97.5915      42 -97.1456      43 -97.6324      44 -96.9712      45 -97.4517
      46 -97.3001      47 -97.0025      48 -97.2827      49 -93.3066      50 -93.6516
      51 -93.1488      52 -92.9301      53 -92.8963      54 -93.1988      55 -92.8936
      56 -15.5256      57 -15.5440      58 -15.5458      59 -15.4817      60 -15.6138
      61 -15.5711      62 -15.5650      63 -15.4861      64 -54.5480      65 -54.7186
      66 -54.5210      67 -54.5319      68 -54.4315      69 -54.6761      70 -54.5965
      71 -54.4367      72 -93.6977      73 -93.7329      74 -94.6037      75 -94.6344
      76 -94.2123      77 -93.7326      78 -94.3767      79 -94.6173
```

The point-charge model gives +0.202 eV for the images. Beyond 6.31 Å the 43 far atoms' potentials differ from the model's by +0.237 V, with a scatter of 0.175 V. So E_corr = 0.202 − (+1)(0.237) = −0.035 eV.

E_defect − E_perfect = −1212.8597 − (−1229.9549) = 17.095 eV.

With the second sampling of k the same atoms gave this.

```
   1 F= -.12128596E+04 E0= -.12128550E+04  d E =-.917329E-02  mag=    -1.6956
```

There the difference is −1212.8550 − (−1229.9487) = 17.094 eV. The error bar is √(0.002² + 0.175² + 0.006²), which is rounded to 0.18 eV.

Against the pure elements, with E_F = 0, E_f = 17.095 + (−0.035) + (−11.382) + (+1)(−0.224) = 5.45 ± 0.18 eV. It becomes 5.45 + (−2.67) = 2.79 eV when fixed by the rival phases.

##### Charge 0

VASP printed this energy after each step of the relaxation, in eV, and then these last iterations.

```
   1 F= -.12025117E+04 E0= -.12025051E+04  d E =-.132315E-01  mag=    -3.7671
   1 F= -.12101691E+04 E0= -.12101635E+04  d E =-.112749E-01  mag=    -1.9984
   1 F= -.12120718E+04 E0= -.12120694E+04  d E =-.470417E-02  mag=    -3.0000
   1 F= -.12123911E+04 E0= -.12123842E+04  d E =-.137597E-01  mag=    -3.2427
   1 F= -.12128550E+04 E0= -.12128500E+04  d E =-.986874E-02  mag=    -3.6002
   1 F= -.12129487E+04 E0= -.12129437E+04  d E =-.100921E-01  mag=    -3.5802
   1 F= -.12130018E+04 E0= -.12130004E+04  d E =-.277358E-02  mag=    -2.9588
   1 F= -.12130433E+04 E0= -.12130429E+04  d E =-.756122E-03  mag=    -2.9981
   1 F= -.12130688E+04 E0= -.12130687E+04  d E =-.266114E-03  mag=    -3.0000
   1 F= -.12130842E+04 E0= -.12130842E+04  d E =-.135203E-04  mag=    -3.0001
   1 F= -.12130963E+04 E0= -.12130963E+04  d E =-.492524E-05  mag=    -3.0000
   1 F= -.12131043E+04 E0= -.12131043E+04  d E =-.609833E-05  mag=    -3.0000
   1 F= -.12131064E+04 E0= -.12131064E+04  d E =-.167660E-11  mag=    -3.0001
   1 F= -.12131116E+04 E0= -.12131116E+04  d E =-.934940E-12  mag=    -3.0000
   1 F= -.12129914E+04 E0= -.12129914E+04  d E =-.108753E-05  mag=     3.0015
   1 F= -.12131118E+04 E0= -.12131118E+04  d E =-.390313E-17  mag=     3.0000

       N       E                     dE             d eps       ncg     rms          rms(c)
...
DAV:  15    -0.121311142239E+04    0.67652E-04   -0.25827E-02  1725   0.403E-01    0.452E-01
DAV:  16    -0.121311139939E+04    0.23000E-04   -0.55641E-03  1605   0.250E-01    0.316E-01
DAV:  17    -0.121311128443E+04    0.11497E-03   -0.16088E-03  1455   0.131E-01    0.254E-01
DAV:  18    -0.121311158315E+04   -0.29873E-03   -0.24963E-03  1590   0.163E-01    0.140E-01
DAV:  19    -0.121311175562E+04   -0.17247E-03   -0.95517E-04  1365   0.815E-02    0.100E-01
DAV:  20    -0.121311182902E+04   -0.73393E-04   -0.20553E-04   900   0.490E-02
   1 F= -.12131118E+04 E0= -.12131118E+04  d E =-.390313E-17  mag=     3.0000

  free  energy   TOTEN  =     -1213.11182902 eV
  energy  without entropy=    -1213.11182902  energy(sigma->0) =    -1213.11182902
```

It has 3 holes more than the nominal charges would give. It started from PET-MAD's structure, slightly shaken. In 16 steps F fell by 10.60 eV, E0 ended at −1213.1118 eV, and the largest force ended at 0.093 eV/Å. The cell's moment is 3.00 μB, against 0.00 without the defect. The relaxation and the second sampling of k took 193 min of wall time on 60 CPU cores.

Its atoms are Cl 1 to 48, Co 49 to 55, Rb 56 to 63, Cs 64 to 71 and Tl 72 to 79. These are the relaxed atoms nearest to the defect, and any others that moved far, with the moments that VASP found in their spheres.

| Atom | From the defect (Å) | Offset x, y, z (Å) | Moved (Å) | Moment (μB) |
|---|---|---|---|---|
| Cl7 | 2.37 | 1.45 −1.62 −0.92 | 0.45 | −0.01 |
| Cl4 | 2.39 | −0.26 −0.73 2.26 | 0.17 | −0.17 |
| Cl18 | 2.68 | 1.76 2.02 −0.13 | 0.50 | 0.00 |
| Cl23 | 2.71 | −2.52 0.58 −0.81 | 0.50 | 0.23 |
| Tl77 | 3.13 | 2.61 0.09 1.72 | 1.14 | 0.00 |
| Cl9 | 3.72 | −0.26 −0.01 −3.71 | 0.09 | 0.00 |
| Cs66 | 3.96 | −0.86 3.11 −2.30 | 0.38 | 0.00 |
| Rb59 | 4.21 | 0.58 −3.96 1.31 | 0.13 | 0.00 |
| Cs67 | 4.24 | −3.54 −1.63 1.67 | 0.13 | 0.00 |
| Rb57 | 4.41 | 2.88 1.24 −3.10 | 0.28 | 0.00 |
| Cl8 | 4.51 | 0.19 2.84 3.50 | 0.17 | 0.01 |
| Cl1 | 4.60 | −1.74 4.17 0.83 | 0.14 | 0.05 |
| Tl76 | 4.64 | −0.64 0.41 4.58 | 0.61 | −0.27 |
| Cl2 | 4.73 | −3.11 1.44 3.26 | 0.29 | −0.02 |
| Cl36 | 4.90 | 4.83 −0.30 −0.74 | 0.40 | −0.01 |
| Cl38 | 5.81 | 2.85 4.49 −2.33 | 0.34 | −0.05 |
| Cl29 | 5.89 | 4.00 −2.17 −3.73 | 0.38 | −0.05 |
| Co50 | 7.09 | −4.04 2.90 −5.06 | 0.13 | 2.87 |

On the way, 1 of the magnetic ions' moments turned over, so this energy also has that change of spin order in it.

VASP's levels round the last filled one were these, in eV.

```
 spin component 1
 k-point     1 :       0.2300   -0.2300    0.2500
  band No.  band energies     occupation
    312      -0.4768      1.00000
    313      -0.4478      1.00000
    314      -0.4302      1.00000
    315      -0.3718      1.00000
    316      -0.3056      1.00000
    317      -0.2563      1.00000
    318       0.2115      0.00000
    319       1.8241      0.00000
    320       1.9089      0.00000
    321       2.0342      0.00000
    322       2.1467      0.00000
    323       3.0844      0.00000
 spin component 2
 k-point     1 :       0.2300   -0.2300    0.2500
  band No.  band energies     occupation
    309      -0.4510      1.00000
    310      -0.3829      1.00000
    311      -0.3528      1.00000
    312      -0.3417      1.00000
    313      -0.3052      1.00000
    314      -0.2806      1.00000
    315      -0.0045      0.00000
    316       1.4594      0.00000
    317       1.7590      0.00000
    318       1.8972      0.00000
    319       1.9743      0.00000
    320       2.0343      0.00000
```

The mean potential at the atoms differs from the perfect cell's so that +0.128 eV is added to each, and the perfect cell's highest filled level, −0.230 eV, is taken away. The shares are from VASP's projections on the atoms.

| Spin | Band | Level (eV) | Filling | Atoms spanned | Largest shares |
|---|---|---|---|---|---|
| up | 317 | 0.10 | 1.00 | 6.1 | Co55 32%, Co54 16%, Cl38 12% |
| up | 318 | 0.57 | 0.00 | 4.7 | Tl76 38%, Cl4 20%, Cl13 12% |
| down | 314 | 0.08 | 1.00 | 5.7 | Co53 31%, Co52 26%, Cl42 6% |
| down | 315 | 0.35 | 0.00 | 3 | Co50 50%, Cl23 24%, Cl16 11% |
| down | 316 | 1.82 | 0.00 | 1.6 | Co50 78%, Cl11 6%, Cl6 5% |

An extra carrier sits on Co50, 7.1 Å away, so this state is a polaron at a distance from the defect, and a nearer ion might bind it more strongly.

E_defect − E_perfect = −1213.1118 − (−1229.9549) = 16.843 eV.

With the second sampling of k the same atoms gave this.

```
   1 F= -.12131046E+04 E0= -.12131046E+04  d E =-.964410E-18  mag=     3.0000
```

There the difference is −1213.1046 − (−1229.9487) = 16.844 eV. The error bar is √(0.001² + 0.005²), which is rounded to 0.01 eV.

Against the pure elements, with E_F = 0, E_f = 16.843 + (−11.382) = 5.46 ± 0.01 eV. It becomes 5.46 + (−2.67) = 2.79 eV when fixed by the rival phases.

##### Charge −1

VASP printed this energy after each step of the relaxation, in eV, and then these last iterations.

```
   1 F= -.12121043E+04 E0= -.12121032E+04  d E =-.222627E-02  mag=    -1.9977
   1 F= -.12129748E+04 E0= -.12129743E+04  d E =-.110605E-02  mag=    -2.0000
   1 F= -.12130824E+04 E0= -.12130823E+04  d E =-.521434E-04  mag=    -1.9979
   1 F= -.12131348E+04 E0= -.12131348E+04  d E =-.202927E-11  mag=    -2.0002
   1 F= -.12132356E+04 E0= -.12132356E+04  d E =-.433618E-14  mag=    -1.9990
   1 F= -.12132164E+04 E0= -.12132164E+04  d E =-.581684E-19  mag=    -2.0000
   1 F= -.12132947E+04 E0= -.12132947E+04  d E =-.611651E-13  mag=    -1.9999
   1 F= -.12133250E+04 E0= -.12133250E+04  d E =-.727998E-14  mag=    -2.0000
   1 F= -.12133610E+04 E0= -.12133610E+04  d E =-.320367E-11  mag=    -3.9964
   1 F= -.12133828E+04 E0= -.12133828E+04  d E =-.198475E-13  mag=    -4.0000
   1 F= -.12133826E+04 E0= -.12133826E+04  d E =-.579636E-32  mag=    -4.0000
   1 F= -.12133900E+04 E0= -.12133900E+04  d E =-.156662E-11  mag=    -4.0000
   1 F= -.12133908E+04 E0= -.12133908E+04  d E =-.101989E-29  mag=    -4.0000

       N       E                     dE             d eps       ncg     rms          rms(c)
...
DAV:   9    -0.121339954638E+04    0.35128E-02   -0.30738E-02  1545   0.358E-01    0.360E-01
DAV:  10    -0.121339611551E+04    0.34309E-02   -0.40828E-03  1875   0.257E-01    0.254E-01
DAV:  11    -0.121339130786E+04    0.48077E-02   -0.69581E-03  1785   0.427E-01    0.196E-01
DAV:  12    -0.121339055372E+04    0.75414E-03   -0.92219E-03  1665   0.259E-01    0.208E-01
DAV:  13    -0.121339087349E+04   -0.31977E-03   -0.39866E-03  1320   0.126E-01    0.116E-01
DAV:  14    -0.121339082647E+04    0.47015E-04   -0.29861E-04   885   0.589E-02
   1 F= -.12133908E+04 E0= -.12133908E+04  d E =-.101989E-29  mag=    -4.0000

  free  energy   TOTEN  =     -1213.39082647 eV
  energy  without entropy=    -1213.39082647  energy(sigma->0) =    -1213.39082647
```

It has 2 holes more than the nominal charges would give. It started from the perfect crystal's positions, with the bonds round one or two ions bent to hold the extra charge, slightly shaken. In 13 steps F fell by 1.29 eV, E0 ended at −1213.3908 eV, and the largest force ended at 0.063 eV/Å. The cell's moment is −4.00 μB, against 0.00 without the defect. The relaxation and the second sampling of k took 109 min of wall time on 60 CPU cores.

Its atoms are Cl 1 to 48, Co 49 to 55, Rb 56 to 63, Cs 64 to 71 and Tl 72 to 79. These are the relaxed atoms nearest to the defect, and any others that moved far, with the moments that VASP found in their spheres.

| Atom | From the defect (Å) | Offset x, y, z (Å) | Moved (Å) | Moment (μB) |
|---|---|---|---|---|
| Cl18 | 1.84 | 0.72 1.68 −0.26 | 0.64 | −0.35 |
| Cl23 | 1.98 | −1.76 0.73 −0.53 | 0.57 | −0.42 |
| Cl7 | 2.34 | 1.24 −1.72 −0.98 | 0.20 | 0.00 |
| Cl4 | 2.54 | −0.32 −0.91 2.35 | 0.30 | 0.00 |
| Tl77 | 3.15 | 2.28 0.01 2.17 | 0.86 | 0.00 |
| Cl9 | 3.75 | −0.31 0.07 −3.74 | 0.07 | 0.00 |
| Cs67 | 4.17 | −3.44 −1.64 1.69 | 0.13 | 0.00 |
| Rb59 | 4.21 | 0.49 −3.95 1.36 | 0.08 | 0.00 |
| Rb57 | 4.33 | 2.76 1.25 −3.09 | 0.30 | 0.00 |
| Cs66 | 4.39 | −1.20 3.35 −2.57 | 0.14 | 0.00 |
| Cl8 | 4.49 | 0.08 2.75 3.54 | 0.03 | 0.05 |
| Tl78 | 4.58 | 3.65 −2.52 −1.15 | 0.11 | 0.00 |
| Cl36 | 4.64 | 4.60 −0.17 −0.56 | 0.09 | 0.00 |
| Cl1 | 4.65 | −1.81 4.20 0.82 | 0.17 | 0.05 |

VASP's levels round the last filled one were these, in eV.

```
 spin component 1
 k-point     1 :       0.2300   -0.2300    0.2500
  band No.  band energies     occupation
    309      -0.4407      1.00000
    310      -0.4157      1.00000
    311      -0.3687      1.00000
    312      -0.2643      1.00000
    313      -0.2268      1.00000
    314      -0.1630      1.00000
    315       1.1198      0.00000
    316       1.7653      0.00000
    317       1.8669      0.00000
    318       1.8991      0.00000
    319       2.2349      0.00000
    320       2.9949      0.00000
 spin component 2
 k-point     1 :       0.2300   -0.2300    0.2500
  band No.  band energies     occupation
    313      -0.4972      1.00000
    314      -0.4538      1.00000
    315      -0.4345      1.00000
    316      -0.4038      1.00000
    317      -0.3604      1.00000
    318      -0.2488      1.00000
    319       1.7641      0.00000
    320       1.8675      0.00000
    321       1.8970      0.00000
    322       2.2667      0.00000
    323       3.0345      0.00000
    324       3.0751      0.00000
```

The mean potential at the atoms differs from the perfect cell's so that +0.075 eV is added to each, and the perfect cell's highest filled level, −0.230 eV, is taken away. The shares are from VASP's projections on the atoms.

| Spin | Band | Level (eV) | Filling | Atoms spanned | Largest shares |
|---|---|---|---|---|---|
| up | 314 | 0.14 | 1.00 | 3.9 | Co50 46%, Co51 14%, Cl11 11% |
| up | 315 | 1.42 | 0.00 | 2.1 | Cl23 53%, Cl18 44% |
| down | 318 | 0.06 | 1.00 | 5.9 | Co49 30%, Cl4 24%, Tl76 9% |
| down | 319 | 2.07 | 0.00 | 9.5 | Tl79 21%, Tl74 19%, Cl48 6% |

VASP's potentials at the atoms were these, in eV.

```
       1 -97.0671       2 -97.1020       3 -97.5847       4 -96.3618       5 -97.6794
       6 -96.9545       7 -96.9070       8 -96.9834       9 -97.6279      10 -97.5578
      11 -96.7285      12 -97.6117      13 -97.1305      14 -96.9858      15 -97.3739
      16 -97.0809      17 -97.6486      18 -97.0452      19 -97.5806      20 -96.8824
      21 -97.6778      22 -97.3370      23 -96.9776      24 -97.3273      25 -97.2309
      26 -97.3389      27 -97.6732      28 -97.5015      29 -97.3209      30 -97.3109
      31 -97.7333      32 -97.1847      33 -97.6342      34 -97.1557      35 -97.1442
      36 -97.1973      37 -97.5134      38 -97.2285      39 -97.7166      40 -97.2078
      41 -97.6201      42 -97.1646      43 -97.7094      44 -97.0563      45 -97.3236
      46 -97.4886      47 -97.0415      48 -97.4433      49 -92.7037      50 -92.5744
      51 -92.6060      52 -92.8476      53 -92.8430      54 -92.8322      55 -92.9078
      56 -15.5573      57 -15.6880      58 -15.5968      59 -15.4331      60 -15.7151
      61 -15.6236      62 -15.6793      63 -15.5965      64 -54.5421      65 -54.6828
      66 -54.5381      67 -54.5066      68 -54.5581      69 -54.8162      70 -54.7676
      71 -54.5020      72 -93.8425      73 -93.8303      74 -94.7891      75 -94.6696
      76 -93.3639      77 -93.4218      78 -94.3383      79 -94.7344
```

The point-charge model gives +0.202 eV for the images. Beyond 6.31 Å the 43 far atoms' potentials differ from the model's by +0.064 V, with a scatter of 0.084 V. So E_corr = 0.202 − (−1)(0.064) = +0.266 eV.

E_defect − E_perfect = −1213.3908 − (−1229.9549) = 16.564 eV.

With the second sampling of k the same atoms gave this.

```
   1 F= -.12133813E+04 E0= -.12133813E+04  d E =-.708599E-32  mag=    -1.9999
```

There the difference is −1213.3813 − (−1229.9487) = 16.567 eV. The error bar is √(0.003² + 0.084² + 0.002²), which is rounded to 0.09 eV.

Against the pure elements, with E_F = 0, E_f = 16.564 + (0.266) + (−11.382) + (−1)(−0.224) = 5.67 ± 0.09 eV. It becomes 5.67 + (−2.67) = 3.00 eV when fixed by the rival phases.

##### Charge −2

VASP printed this energy after each step of the relaxation, in eV, and then these last iterations.

```
   1 F= -.12115216E+04 E0= -.12115216E+04  d E =-.404350E-14  mag=    -3.0003
   1 F= -.12127878E+04 E0= -.12127878E+04  d E =-.121279E+04  mag=    -3.0000
   2 F= -.12130078E+04 E0= -.12130078E+04  d E =-.121301E+04  mag=    -3.0000
   3 F= -.12131491E+04 E0= -.12131491E+04  d E =-.121315E+04  mag=    -3.0000
   4 F= -.12131775E+04 E0= -.12131775E+04  d E =-.121318E+04  mag=    -3.0000
   5 F= -.12132461E+04 E0= -.12132461E+04  d E =-.121325E+04  mag=    -3.0000
   6 F= -.12132746E+04 E0= -.12132746E+04  d E =-.121327E+04  mag=    -3.0000
   7 F= -.12132942E+04 E0= -.12132942E+04  d E =-.121329E+04  mag=    -3.0000
   8 F= -.12133042E+04 E0= -.12133042E+04  d E =-.121330E+04  mag=    -3.0000
   9 F= -.12133137E+04 E0= -.12133137E+04  d E =-.121331E+04  mag=    -3.0000
  10 F= -.12133152E+04 E0= -.12133152E+04  d E =-.121332E+04  mag=    -3.0000
   1 F= -.12133169E+04 E0= -.12133169E+04  d E =-.363851E-25  mag=    -3.0000

       N       E                     dE             d eps       ncg     rms          rms(c)
...
DAV:   4    -0.121331331670E+04    0.45511E-01   -0.62650E-01  1395   0.122E+00    0.953E-01
DAV:   5    -0.121332008504E+04   -0.67683E-02   -0.87438E-02  1350   0.560E-01    0.116E+00
DAV:   6    -0.121332045403E+04   -0.36899E-03   -0.99446E-03  1620   0.268E-01    0.438E-01
DAV:   7    -0.121331703036E+04    0.34237E-02   -0.10288E-02  1380   0.184E-01    0.331E-01
DAV:   8    -0.121331697456E+04    0.55803E-04   -0.34512E-03  1515   0.101E-01    0.893E-02
DAV:   9    -0.121331692390E+04    0.50653E-04   -0.17494E-04   750   0.337E-02
   1 F= -.12133169E+04 E0= -.12133169E+04  d E =-.363851E-25  mag=    -3.0000

  free  energy   TOTEN  =     -1213.31692390 eV
  energy  without entropy=    -1213.31692390  energy(sigma->0) =    -1213.31692390
```

It has 1 hole more than the nominal charges would give. It started from the perfect crystal's positions, with the bonds round one or two ions bent to hold the extra charge, slightly shaken. In 12 steps F fell by 1.80 eV, E0 ended at −1213.3169 eV, and the largest force ended at 0.046 eV/Å. The cell's moment is −3.00 μB, against 0.00 without the defect. The relaxation and the second sampling of k took 20 min of wall time on 60 CPU cores.

Its atoms are Cl 1 to 48, Co 49 to 55, Rb 56 to 63, Cs 64 to 71 and Tl 72 to 79. These are the relaxed atoms nearest to the defect, and any others that moved far, with the moments that VASP found in their spheres.

| Atom | From the defect (Å) | Offset x, y, z (Å) | Moved (Å) | Moment (μB) |
|---|---|---|---|---|
| Cl7 | 2.32 | 1.34 −1.62 −0.98 | 0.35 | 0.00 |
| Cl4 | 2.38 | −0.28 −0.79 2.23 | 0.15 | 0.00 |
| Cl23 | 2.63 | −2.48 0.44 −0.74 | 0.40 | 0.00 |
| Cl18 | 2.70 | 1.81 1.99 −0.11 | 0.54 | 0.00 |
| Tl77 | 3.12 | 2.36 0.17 2.03 | 0.98 | 0.00 |
| Cl9 | 3.76 | −0.30 −0.04 −3.75 | 0.10 | 0.00 |
| Cs66 | 3.90 | −1.04 3.00 −2.26 | 0.35 | 0.00 |
| Rb59 | 4.11 | 0.49 −3.86 1.32 | 0.18 | 0.00 |
| Cs67 | 4.16 | −3.47 −1.59 1.65 | 0.20 | 0.00 |
| Rb57 | 4.36 | 2.82 1.21 −3.10 | 0.29 | 0.00 |
| Cl8 | 4.53 | 0.16 2.77 3.58 | 0.11 | 0.05 |
| Cl1 | 4.58 | −1.73 4.15 0.87 | 0.16 | 0.05 |
| Tl78 | 4.64 | 3.71 −2.53 −1.16 | 0.05 | 0.00 |
| Co49 | 4.76 | −1.94 3.21 2.93 | 0.11 | 2.68 |
| Cl36 | 4.87 | 4.82 −0.27 −0.65 | 0.34 | 0.00 |
| Cl38 | 5.80 | 2.87 4.49 −2.29 | 0.31 | −0.05 |

VASP's levels round the last filled one were these, in eV.

```
 spin component 1
 k-point     1 :       0.2300   -0.2300    0.2500
  band No.  band energies     occupation
    310      -0.2231      1.00000
    311      -0.1703      1.00000
    312      -0.0824      1.00000
    313      -0.0176      1.00000
    314       0.0348      1.00000
    315       0.2688      1.00000
    316       1.7051      0.00000
    317       1.8139      0.00000
    318       1.8344      0.00000
    319       2.2345      0.00000
    320       2.9852      0.00000
    321       3.0108      0.00000
 spin component 2
 k-point     1 :       0.2300   -0.2300    0.2500
  band No.  band energies     occupation
    313      -0.4065      1.00000
    314      -0.2680      1.00000
    315      -0.0762      1.00000
    316      -0.0133      1.00000
    317       0.0377      1.00000
    318       0.2894      1.00000
    319       1.7063      0.00000
    320       1.8152      0.00000
    321       1.8353      0.00000
    322       2.2632      0.00000
    323       2.9695      0.00000
    324       3.0517      0.00000
```

The mean potential at the atoms differs from the perfect cell's so that +0.068 eV is added to each, and the perfect cell's highest filled level, −0.230 eV, is taken away. The shares are from VASP's projections on the atoms.

| Spin | Band | Level (eV) | Filling | Atoms spanned | Largest shares |
|---|---|---|---|---|---|
| up | 311 | 0.13 | 1.00 | 3.6 | Co50 49%, Co51 11%, Cl11 11% |
| up | 312 | 0.22 | 1.00 | 4.7 | Cl18 32%, Tl77 26%, Cl4 19% |
| up | 313 | 0.28 | 1.00 | 1.2 | Cl23 90% |
| up | 314 | 0.33 | 1.00 | 1.3 | Cl23 86% |
| up | 315 | 0.57 | 1.00 | 1.5 | Cl23 81%, Cl4 6%, Cl16 4% |
| up | 316 | 2.00 | 0.00 | 9.6 | Tl79 21%, Tl74 19%, Cl46 6% |
| down | 315 | 0.22 | 1.00 | 4.3 | Cl18 35%, Tl77 27%, Cl4 19% |
| down | 316 | 0.29 | 1.00 | 1.3 | Cl23 88% |
| down | 317 | 0.34 | 1.00 | 1.3 | Cl23 86% |
| down | 318 | 0.59 | 1.00 | 1.6 | Cl23 79%, Cl4 6%, Cl16 6% |
| down | 319 | 2.00 | 0.00 | 9.4 | Tl79 22%, Tl74 18%, Cl48 6% |

VASP's potentials at the atoms were these, in eV.

```
       1 -97.1654       2 -97.1362       3 -97.6174       4 -96.2899       5 -97.7376
       6 -96.9369       7 -96.9909       8 -96.9726       9 -97.6936      10 -97.6543
      11 -96.7054      12 -97.6388      13 -97.1303      14 -97.0335      15 -97.4077
      16 -96.9624      17 -97.7036      18 -95.9956      19 -97.6352      20 -96.8868
      21 -97.7035      22 -97.3850      23 -95.1485      24 -97.3678      25 -97.2668
      26 -97.3548      27 -97.7684      28 -97.6051      29 -97.3200      30 -97.3988
      31 -97.8218      32 -97.1832      33 -97.6898      34 -97.2192      35 -97.2305
      36 -97.2082      37 -97.5856      38 -97.1233      39 -97.7532      40 -97.3010
      41 -97.6869      42 -97.2512      43 -97.7778      44 -97.1266      45 -97.3333
      46 -97.5416      47 -97.1029      48 -97.5719      49 -92.7462      50 -92.5416
      51 -92.6208      52 -92.9215      53 -92.8695      54 -92.9124      55 -92.8685
      56 -15.6477      57 -15.6300      58 -15.7025      59 -15.5352      60 -15.5036
      61 -15.7227      62 -15.5963      63 -15.7303      64 -54.6031      65 -54.5860
      66 -54.5492      67 -54.3583      68 -54.5877      69 -54.8028      70 -54.8439
      71 -54.5925      72 -93.9593      73 -93.9269      74 -94.8685      75 -94.7401
      76 -93.3411      77 -93.1169      78 -94.3791      79 -94.8135
```

The point-charge model gives +0.809 eV for the images. Beyond 6.31 Å the 42 far atoms' potentials differ from the model's by +0.046 V, with a scatter of 0.094 V. So E_corr = 0.809 − (−2)(0.046) = +0.900 eV.

E_defect − E_perfect = −1213.3169 − (−1229.9549) = 16.638 eV.

With the second sampling of k the same atoms gave this.

```
   1 F= -.12133041E+04 E0= -.12133041E+04  d E =-.265288E-21  mag=    -3.0017
```

There the difference is −1213.3041 − (−1229.9487) = 16.645 eV. The error bar is √(0.007² + 0.188² + 0.003²), which is rounded to 0.19 eV.

Against the pure elements, with E_F = 0, E_f = 16.638 + (0.900) + (−11.382) + (−2)(−0.224) = 6.60 ± 0.19 eV. It becomes 6.60 + (−2.67) = 3.93 eV when fixed by the rival phases.

##### Charge −3

VASP printed this energy after each step of the relaxation, in eV, and then these last iterations.

```
   1 F= -.12100249E+04 E0= -.12100246E+04  d E =-.460319E-03  mag=    -4.0008
   1 F= -.12113016E+04 E0= -.12113013E+04  d E =-.121130E+04  mag=    -2.0004
   2 F= -.12115004E+04 E0= -.12115003E+04  d E =-.121150E+04  mag=    -2.0009
   3 F= -.12117024E+04 E0= -.12117024E+04  d E =-.121170E+04  mag=    -1.9999
   4 F= -.12117848E+04 E0= -.12117848E+04  d E =-.121178E+04  mag=    -1.9999
   5 F= -.12119146E+04 E0= -.12119146E+04  d E =-.121191E+04  mag=    -2.0003
   6 F= -.12119516E+04 E0= -.12119516E+04  d E =-.121195E+04  mag=    -2.0002
   7 F= -.12119691E+04 E0= -.12119691E+04  d E =-.121197E+04  mag=    -2.0002
   8 F= -.12119790E+04 E0= -.12119790E+04  d E =-.121198E+04  mag=    -2.0007
   9 F= -.12119784E+04 E0= -.12119784E+04  d E =-.121198E+04  mag=    -1.9996
  10 F= -.12119883E+04 E0= -.12119883E+04  d E =-.121199E+04  mag=    -1.9995
   1 F= -.12119898E+04 E0= -.12119898E+04  d E =-.140462E-18  mag=    -2.0000
   1 F= -.12119867E+04 E0= -.12119867E+04  d E =-.702607E-23  mag=    -2.0000
   1 F= -.12119926E+04 E0= -.12119926E+04  d E =-.413163E-30  mag=    -2.0000

       N       E                     dE             d eps       ncg     rms          rms(c)
...
DAV:   8    -0.121199699726E+04    0.10890E-01   -0.15910E-02  1710   0.451E-01    0.236E-01
DAV:   9    -0.121199585187E+04    0.11454E-02   -0.11491E-02  1530   0.208E-01    0.255E-01
DAV:  10    -0.121199477924E+04    0.10726E-02   -0.63106E-04  1035   0.101E-01    0.188E-01
DAV:  11    -0.121199257539E+04    0.22038E-02   -0.49157E-03  1770   0.309E-01    0.147E-01
DAV:  12    -0.121199253264E+04    0.42743E-04   -0.35323E-03  1665   0.132E-01    0.137E-01
DAV:  13    -0.121199260204E+04   -0.69398E-04   -0.99543E-04  1155   0.722E-02
   1 F= -.12119926E+04 E0= -.12119926E+04  d E =-.413163E-30  mag=    -2.0000

  free  energy   TOTEN  =     -1211.99260204 eV
  energy  without entropy=    -1211.99260204  energy(sigma->0) =    -1211.99260204
```

At this charge every ion could keep its nominal one. It started from the perfect crystal's positions, slightly shaken. In 14 steps F fell by 1.97 eV, E0 ended at −1211.9926 eV, and the largest force ended at 0.031 eV/Å. The cell's moment is −2.00 μB, against 0.00 without the defect. The relaxation and the second sampling of k took 28 min of wall time on 60 CPU cores.

Its atoms are Cl 1 to 48, Co 49 to 55, Rb 56 to 63, Cs 64 to 71 and Tl 72 to 79. These are the relaxed atoms nearest to the defect, and any others that moved far, with the moments that VASP found in their spheres.

| Atom | From the defect (Å) | Offset x, y, z (Å) | Moved (Å) | Moment (μB) |
|---|---|---|---|---|
| Cl4 | 2.31 | −0.28 −0.76 2.17 | 0.13 | 0.00 |
| Cl7 | 2.38 | 1.31 −1.70 −1.01 | 0.28 | 0.00 |
| Cl18 | 2.60 | 1.70 1.96 −0.19 | 0.41 | 0.00 |
| Cl23 | 2.65 | −2.51 0.41 −0.75 | 0.41 | 0.00 |
| Tl77 | 3.14 | 2.37 0.25 2.03 | 1.01 | 0.01 |
| Cl9 | 3.76 | −0.30 −0.06 −3.75 | 0.12 | 0.00 |
| Cs66 | 3.89 | −1.05 2.99 −2.25 | 0.36 | 0.00 |
| Rb59 | 4.14 | 0.45 −3.88 1.37 | 0.15 | 0.00 |
| Cs67 | 4.19 | −3.46 −1.67 1.67 | 0.14 | 0.00 |
| Rb57 | 4.37 | 2.82 1.22 −3.11 | 0.27 | 0.00 |
| Cl8 | 4.51 | 0.15 2.75 3.57 | 0.09 | 0.06 |
| Cl1 | 4.58 | −1.72 4.15 0.88 | 0.17 | 0.05 |
| Tl78 | 4.64 | 3.70 −2.55 −1.17 | 0.08 | 0.00 |
| Co49 | 4.73 | −1.94 3.18 2.92 | 0.11 | 2.68 |
| Tl76 | 4.98 | −0.79 −0.15 4.91 | 0.38 | 0.01 |
| Tl79 | 7.36 | −2.71 −5.61 3.91 | 0.04 | 0.30 |

VASP's levels round the last filled one were these, in eV.

```
 spin component 1
 k-point     1 :       0.2300   -0.2300    0.2500
  band No.  band energies     occupation
    311      -0.2337      1.00000
    312      -0.1138      1.00000
    313      -0.0886      1.00000
    314      -0.0353      1.00000
    315       0.2133      1.00000
    316       0.9241      1.00000
    317       1.6599      0.00000
    318       1.7727      0.00000
    319       2.1672      0.00000
    320       2.9491      0.00000
    321       3.0602      0.00000
    322       3.1205      0.00000
 spin component 2
 k-point     1 :       0.2300   -0.2300    0.2500
  band No.  band energies     occupation
    313      -0.4237      1.00000
    314      -0.2392      1.00000
    315      -0.0928      1.00000
    316      -0.0752      1.00000
    317      -0.0301      1.00000
    318       0.2346      1.00000
    319       1.3859      0.00000
    320       1.6630      0.00000
    321       1.7824      0.00000
    322       2.1930      0.00000
    323       2.9427      0.00000
    324       3.0405      0.00000
```

The mean potential at the atoms differs from the perfect cell's so that +0.041 eV is added to each, and the perfect cell's highest filled level, −0.230 eV, is taken away. The shares are from VASP's projections on the atoms.

| Spin | Band | Level (eV) | Filling | Atoms spanned | Largest shares |
|---|---|---|---|---|---|
| up | 312 | 0.16 | 1.00 | 5.6 | Cl18 26%, Tl77 25%, Cl4 21% |
| up | 313 | 0.18 | 1.00 | 1.3 | Cl23 87% |
| up | 314 | 0.24 | 1.00 | 1.4 | Cl23 85% |
| up | 315 | 0.48 | 1.00 | 1.6 | Cl23 78%, Cl4 8%, Cl16 4% |
| up | 316 | 1.20 | 1.00 | 5.3 | Tl79 36%, Cl46 12%, Cl41 12% |
| up | 317 | 1.93 | 0.00 | 4.8 | Tl75 40%, Cl9 11%, Cl17 11% |
| down | 315 | 0.18 | 1.00 | 3.1 | Cl23 54%, Cl18 11%, Tl77 11% |
| down | 316 | 0.20 | 1.00 | 4.7 | Cl23 38%, Cl18 17%, Tl77 16% |
| down | 317 | 0.24 | 1.00 | 1.5 | Cl23 81%, Cl18 3% |
| down | 318 | 0.51 | 1.00 | 1.7 | Cl23 76%, Cl4 9%, Cl16 6% |
| down | 319 | 1.66 | 0.00 | 5 | Tl79 39%, Cl41 12%, Cl46 11% |
| down | 320 | 1.93 | 0.00 | 4.8 | Tl75 40%, Cl9 12%, Cl17 11% |

But the nominal charges don't describe this state. The highest filled orbital is led by Tl79, where an electron's potential energy has changed by +1.0 eV, so that ion has been reduced.

VASP's potentials at the atoms were these, in eV.

```
       1 -97.2663       2 -97.2239       3 -97.7711       4 -96.2283       5 -97.7504
       6 -97.0481       7 -97.0504       8 -96.9733       9 -97.8450      10 -97.6570
      11 -96.7705      12 -97.6222      13 -97.1252      14 -97.1028      15 -97.4590
      16 -97.0803      17 -97.8395      18 -96.0015      19 -97.7718      20 -96.9435
      21 -97.7511      22 -97.5369      23 -95.2241      24 -97.5256      25 -97.2303
      26 -97.3380      27 -97.3928      28 -97.5894      29 -97.3941      30 -97.3978
      31 -97.8044      32 -97.2262      33 -96.9277      34 -97.2693      35 -97.3053
      36 -97.2539      37 -97.5766      38 -97.1301      39 -97.7547      40 -97.2744
      41 -96.9450      42 -97.2408      43 -97.4635      44 -97.1015      45 -97.4097
      46 -96.7769      47 -97.0820      48 -96.8371      49 -92.8274      50 -92.6544
      51 -92.6705      52 -92.9445      53 -92.7891      54 -92.8315      55 -92.9067
      56 -15.6457      57 -15.7347      58 -15.7937      59 -15.5089      60 -15.5738
      61 -15.6432      62 -15.5269      63 -15.8276      64 -54.5652      65 -54.6953
      66 -54.6515      67 -54.3722      68 -54.6830      69 -54.7589      70 -54.7551
      71 -54.7148      72 -94.0147      73 -94.0045      74 -94.8879      75 -94.9043
      76 -93.2638      77 -93.1047      78 -94.4610      79 -93.5941
```

The point-charge model gives +1.819 eV for the images. Beyond 6.31 Å the 41 far atoms' potentials differ from the model's by −0.067 V, with a scatter of 0.264 V. So E_corr = 1.819 − (−3)(−0.067) = +1.618 eV.

E_defect − E_perfect = −1211.9926 − (−1229.9549) = 17.962 eV.

With the second sampling of k the same atoms gave this.

```
   1 F= -.12119862E+04 E0= -.12119862E+04  d E =-.103092E-20  mag=    -4.0104
```

There the difference is −1211.9862 − (−1229.9487) = 17.962 eV. The error bar is √(0.000² + 0.791² + 0.002²), which is rounded to 0.79 eV.

Against the pure elements, with E_F = 0, E_f = 17.962 + (1.618) + (−11.382) + (−3)(−0.224) = 8.87 ± 0.79 eV. It becomes 8.87 + (−2.67) = 6.20 eV when fixed by the rival phases.

##### Its transition levels

Its lowest states cross where E_F = (5.46 − (5.45))/1 = 0.01 eV, from +1 to 0, E_F = (5.67 − (5.46))/1 = 0.21 eV, from 0 to −1 and E_F = (6.60 − (5.67))/1 = 0.93 eV, from −1 to −2.

#### The Co interstitial, from void 2

##### Charge +3

VASP printed this energy after each step of the relaxation, in eV, and then these last iterations.

```
   1 F= -.12414245E+04 E0= -.12414180E+04  d E =-.129893E-01  mag=     2.9653
   1 F= -.12428934E+04 E0= -.12428862E+04  d E =-.124289E+04  mag=     2.8909
   2 F= -.12431559E+04 E0= -.12431488E+04  d E =-.124316E+04  mag=     2.8994
   3 F= -.12432090E+04 E0= -.12432023E+04  d E =-.124321E+04  mag=     2.8619
   4 F= -.12434062E+04 E0= -.12433991E+04  d E =-.124341E+04  mag=     2.8910
   5 F= -.12433261E+04 E0= -.12433185E+04  d E =-.124333E+04  mag=     2.9788
   6 F= -.12434184E+04 E0= -.12434118E+04  d E =-.124342E+04  mag=     2.9888
   7 F= -.12433242E+04 E0= -.12433168E+04  d E =-.124332E+04  mag=     3.0679
   8 F= -.12435103E+04 E0= -.12435031E+04  d E =-.124351E+04  mag=     3.0096
   9 F= -.12435283E+04 E0= -.12435210E+04  d E =-.124353E+04  mag=     3.0685
  10 F= -.12434315E+04 E0= -.12434241E+04  d E =-.124343E+04  mag=     2.8581
  11 F= -.12433702E+04 E0= -.12433625E+04  d E =-.124337E+04  mag=     3.0480
  12 F= -.12430778E+04 E0= -.12430739E+04  d E =-.124308E+04  mag=     3.6188
  13 F= -.12435456E+04 E0= -.12435382E+04  d E =-.124355E+04  mag=     3.1169
  14 F= -.12435541E+04 E0= -.12435471E+04  d E =-.124355E+04  mag=     3.1546
  15 F= -.12435642E+04 E0= -.12435574E+04  d E =-.124356E+04  mag=     3.2221
  16 F= -.12435429E+04 E0= -.12435360E+04  d E =-.124354E+04  mag=     3.2271
  17 F= -.12435650E+04 E0= -.12435584E+04  d E =-.124356E+04  mag=     3.2006
  18 F= -.12434972E+04 E0= -.12434902E+04  d E =-.124350E+04  mag=     3.2631
  19 F= -.12432394E+04 E0= -.12432322E+04  d E =-.124324E+04  mag=     3.3153
  20 F= -.12435093E+04 E0= -.12435021E+04  d E =-.124351E+04  mag=     3.2373
  21 F= -.12434425E+04 E0= -.12434345E+04  d E =-.124344E+04  mag=     3.1405
  22 F= -.12435165E+04 E0= -.12435094E+04  d E =-.124352E+04  mag=     3.1569
   1 F= -.12435581E+04 E0= -.12435512E+04  d E =-.138775E-01  mag=     3.1887

       N       E                     dE             d eps       ncg     rms          rms(c)
DAV:   1    -0.124356215542E+04   -0.12436E+04   -0.38510E-03   840   0.145E-01    0.191E+00
DAV:   2    -0.124355984861E+04    0.23068E-02   -0.16807E-03   915   0.195E-01    0.171E+00
DAV:   3    -0.124355809843E+04    0.17502E-02   -0.81497E-04   840   0.112E-01
   1 F= -.12435581E+04 E0= -.12435512E+04  d E =-.138775E-01  mag=     3.1887

  free  energy   TOTEN  =     -1243.55809843 eV
  energy  without entropy=    -1243.54422091  energy(sigma->0) =    -1243.55115967
```

At this charge every ion could keep its nominal one. It started from PET-MAD's structure, slightly shaken. In 24 steps F fell by 2.13 eV, E0 ended at −1243.5512 eV, and the largest force ended at 0.227 eV/Å. The cell's moment is 3.40 μB, against 0.00 without the defect. The relaxation and the second sampling of k took 191 min of wall time on 60 CPU cores.

Its atoms are Cl 1 to 48, Co 49 to 57, Rb 58 to 65, Cs 66 to 73 and Tl 74 to 81. These are the relaxed atoms nearest to the defect, and any others that moved far, with the moments that VASP found in their spheres.

| Atom | From the defect (Å) | Offset x, y, z (Å) | Moved (Å) | Moment (μB) |
|---|---|---|---|---|
| Co57 (the defect's) | 0.00 | 0.00 0.00 0.00 |  | 2.71 |
| Cl27 | 2.36 | −2.21 −0.10 −0.83 | 0.43 | 0.07 |
| Cl32 | 2.39 | 0.69 −2.00 −1.11 | 0.43 | 0.09 |
| Cl16 | 2.39 | 0.59 1.31 1.91 | 0.88 | 0.00 |
| Cl19 | 2.44 | 2.05 0.97 −0.89 | 0.37 | 0.00 |
| Cl5 | 2.72 | −1.00 −1.87 1.70 | 0.31 | 0.02 |
| Co51 | 3.01 | 1.08 2.81 0.14 | 0.16 | −2.67 |
| Co54 | 3.16 | −1.40 −1.96 −2.04 | 0.08 | 2.69 |
| Cl11 | 3.29 | −1.00 3.08 −0.56 | 0.29 | −0.05 |
| Rb62 | 3.46 | 2.45 −1.45 1.96 | 0.69 | 0.00 |
| Rb63 | 3.68 | −2.62 1.15 2.32 | 0.54 | 0.00 |
| Cl25 | 4.39 | −1.21 −1.09 −4.08 | 0.06 | 0.06 |
| Rb60 | 4.46 | 2.00 −0.14 −3.98 | 0.22 | 0.00 |
| Rb61 | 4.66 | −2.14 2.04 −3.60 | 0.15 | 0.00 |
| Tl74 | 5.26 | −0.35 −5.24 0.31 | 0.33 | 0.00 |
| Cl42 | 6.14 | 1.89 −3.28 −4.83 | 0.32 | 0.07 |

These pairs are much closer than any of their kind in the perfect crystal: Co–Co at 3.01 Å, Co–Co at 3.16 Å and Rb–Co at 3.46 Å.

VASP's levels round the last filled one were these, in eV.

```
 spin component 1
 k-point     1 :       0.2300   -0.2300    0.2500
  band No.  band energies     occupation
    320      -0.3618      1.00000
    321      -0.2918      1.00000
    322      -0.2495      1.00000
    323      -0.2062      1.00000
    324      -0.1309      0.99533
    325      -0.1018      0.70647
    326       1.9577      0.00000
    327       2.0216      0.00000
    328       2.1080      0.00000
    329       2.2315      0.00000
    330       2.8076      0.00000
    331       2.8515      0.00000
 spin component 2
 k-point     1 :       0.2300   -0.2300    0.2500
  band No.  band energies     occupation
    316      -0.4864      1.00000
    317      -0.4111      1.00000
    318      -0.3559      1.00000
    319      -0.2931      1.00000
    320      -0.1973      1.00000
    321      -0.1091      0.85448
    322      -0.0922      0.44372
    323       1.8831      0.00000
    324       2.0100      0.00000
    325       2.0792      0.00000
    326       2.1111      0.00000
    327       2.2325      0.00000
```

The mean potential at the atoms differs from the perfect cell's so that −0.015 eV is added to each, and the perfect cell's highest filled level, −0.230 eV, is taken away. The shares are from VASP's projections on the atoms.

| Spin | Band | Level (eV) | Filling | Atoms spanned | Largest shares |
|---|---|---|---|---|---|
| up | 325 | 0.11 | 0.71 | 3.4 | Co55 51%, Co56 12%, Cl35 8% |
| up | 326 | 2.17 | 0.00 | 11.5 | Tl76 21%, Tl81 13%, Tl77 7% |
| down | 321 | 0.11 | 0.85 | 2.5 | Co53 60%, Cl47 12%, Cl42 10% |
| down | 322 | 0.12 | 0.44 | 4.4 | Co49 39%, Co50 24%, Cl18 8% |

Some of these orbitals are only partly filled, so a further distortion or another spin state could lower the energy.

VASP's potentials at the atoms were these, in eV.

```
       1 -96.9981       2 -97.0789       3 -97.6050       4 -97.2450       5 -97.4361
       6 -97.1048       7 -97.4058       8 -96.8575       9 -97.4719      10 -97.4581
      11 -96.8508      12 -97.3832      13 -97.0172      14 -96.8141      15 -97.3185
      16 -97.9640      17 -97.4339      18 -97.0987      19 -97.9094      20 -96.7029
      21 -97.3239      22 -97.2044      23 -97.0223      24 -97.1532      25 -97.0546
      26 -97.1757      27 -97.9703      28 -97.2325      29 -97.2875      30 -97.2548
      31 -97.3949      32 -97.7847      33 -97.4364      34 -97.1765      35 -97.0641
      36 -97.1980      37 -97.2239      38 -96.9521      39 -97.4623      40 -97.1467
      41 -97.4085      42 -96.9442      43 -97.7257      44 -96.7647      45 -97.2957
      46 -97.1752      47 -96.7967      48 -97.2559      49 -93.1331      50 -92.9689
      51 -92.8190      52 -92.6151      53 -92.7719      54 -92.8311      55 -93.1783
      56 -92.6804      57 -93.7755      58 -15.1788      59 -15.1842      60 -15.2484
      61 -15.1510      62 -15.5217      63 -15.3881      64 -15.3043      65 -15.2482
      66 -54.2317      67 -54.5264      68 -54.5873      69 -54.2362      70 -54.2715
      71 -54.3497      72 -54.4114      73 -54.1659      74 -93.5483      75 -93.3731
      76 -94.5020      77 -94.5053      78 -93.4533      79 -93.5112      80 -94.3392
      81 -94.5167
```

The point-charge model gives +1.819 eV for the images. Beyond 6.31 Å the 43 far atoms' potentials differ from the model's by +0.167 V, with a scatter of 0.213 V. So E_corr = 1.819 − (+3)(0.167) = +1.319 eV.

E_defect − E_perfect = −1243.5512 − (−1229.9549) = −13.596 eV.

With the second sampling of k the same atoms gave this.

```
   1 F= -.12435561E+04 E0= -.12435494E+04  d E =-.132983E-01  mag=     3.0000
```

There the difference is −1243.5494 − (−1229.9487) = −13.601 eV. The error bar is √(0.004² + 0.639² + 0.013²), which is rounded to 0.64 eV.

Against the pure elements, with E_F = 0, E_f = −13.596 + (1.319) − (−11.382) + (+3)(−0.224) = −1.57 ± 0.64 eV. It becomes −1.57 − (−2.67) = 1.10 eV when fixed by the rival phases.

##### Charge +2

VASP printed this energy after each step of the relaxation, in eV, and then these last iterations.

```
   1 F= -.12412595E+04 E0= -.12412595E+04  d E =-.297377E-13  mag=     3.0000
   1 F= -.12429718E+04 E0= -.12429718E+04  d E =-.124297E+04  mag=     3.0000
   2 F= -.12434471E+04 E0= -.12434471E+04  d E =-.124345E+04  mag=     3.0000
   3 F= -.12435657E+04 E0= -.12435657E+04  d E =-.124357E+04  mag=     3.0000
   4 F= -.12436285E+04 E0= -.12436285E+04  d E =-.124363E+04  mag=     3.0000
   5 F= -.12436584E+04 E0= -.12436584E+04  d E =-.124366E+04  mag=     3.0000
   6 F= -.12435485E+04 E0= -.12435485E+04  d E =-.124355E+04  mag=     3.0000
   7 F= -.12436911E+04 E0= -.12436911E+04  d E =-.124369E+04  mag=     3.0000
   8 F= -.12437145E+04 E0= -.12437145E+04  d E =-.124371E+04  mag=     3.0000
   9 F= -.12437222E+04 E0= -.12437222E+04  d E =-.124372E+04  mag=     3.0000
  10 F= -.12437584E+04 E0= -.12437584E+04  d E =-.124376E+04  mag=     3.0000
  11 F= -.12434893E+04 E0= -.12434893E+04  d E =-.124349E+04  mag=     3.0000
  12 F= -.12437892E+04 E0= -.12437892E+04  d E =-.124379E+04  mag=     3.0000
  13 F= -.12438053E+04 E0= -.12438053E+04  d E =-.124381E+04  mag=     3.0000
  14 F= -.12435567E+04 E0= -.12435567E+04  d E =-.124356E+04  mag=     3.0000
  15 F= -.12438142E+04 E0= -.12438142E+04  d E =-.124381E+04  mag=     3.0000
  16 F= -.12438375E+04 E0= -.12438375E+04  d E =-.124384E+04  mag=     3.0000
  17 F= -.12437394E+04 E0= -.12437394E+04  d E =-.124374E+04  mag=     3.0000
  18 F= -.12438641E+04 E0= -.12438641E+04  d E =-.124386E+04  mag=     3.0000
  19 F= -.12438673E+04 E0= -.12438673E+04  d E =-.124387E+04  mag=     3.0000
  20 F= -.12438933E+04 E0= -.12438933E+04  d E =-.124389E+04  mag=     3.0000
  21 F= -.12438685E+04 E0= -.12438685E+04  d E =-.124387E+04  mag=     3.0000
  22 F= -.12438990E+04 E0= -.12438990E+04  d E =-.124390E+04  mag=     3.0000
  23 F= -.12439096E+04 E0= -.12439096E+04  d E =-.124391E+04  mag=     3.0000
  24 F= -.12438515E+04 E0= -.12438515E+04  d E =-.124385E+04  mag=     3.0000
  25 F= -.12439250E+04 E0= -.12439250E+04  d E =-.124392E+04  mag=     3.0000
  26 F= -.12439243E+04 E0= -.12439243E+04  d E =-.124392E+04  mag=     3.0000
  27 F= -.12438122E+04 E0= -.12438122E+04  d E =-.124381E+04  mag=     3.0000
  28 F= -.12439217E+04 E0= -.12439217E+04  d E =-.124392E+04  mag=     3.0000
  29 F= -.12438919E+04 E0= -.12438919E+04  d E =-.124389E+04  mag=     3.0000
  30 F= -.12439216E+04 E0= -.12439216E+04  d E =-.124392E+04  mag=     3.0000
  31 F= -.12439280E+04 E0= -.12439280E+04  d E =-.124393E+04  mag=     3.0000
  32 F= -.12439323E+04 E0= -.12439323E+04  d E =-.124393E+04  mag=     3.0000
  33 F= -.12438331E+04 E0= -.12438331E+04  d E =-.124383E+04  mag=     3.0000
  34 F= -.12439275E+04 E0= -.12439275E+04  d E =-.124393E+04  mag=     3.0000
  35 F= -.12439295E+04 E0= -.12439295E+04  d E =-.124393E+04  mag=     3.0000
  36 F= -.12439333E+04 E0= -.12439333E+04  d E =-.124393E+04  mag=     3.0000
  37 F= -.12437151E+04 E0= -.12437151E+04  d E =-.124372E+04  mag=     3.0000
  38 F= -.12439328E+04 E0= -.12439328E+04  d E =-.124393E+04  mag=     3.0000
   1 F= -.12439351E+04 E0= -.12439351E+04  d E =-.948821E-26  mag=     3.0000

       N       E                     dE             d eps       ncg     rms          rms(c)
DAV:   1    -0.124393509875E+04   -0.12439E+04   -0.15858E-04   780   0.389E-02    0.264E-02
DAV:   2    -0.124393510337E+04   -0.46223E-05   -0.41651E-05   780   0.166E-02    0.207E-02
DAV:   3    -0.124393510489E+04   -0.15184E-05   -0.11202E-05   780   0.774E-03
   1 F= -.12439351E+04 E0= -.12439351E+04  d E =-.948821E-26  mag=     3.0000

  free  energy   TOTEN  =     -1243.93510489 eV
  energy  without entropy=    -1243.93510489  energy(sigma->0) =    -1243.93510489
```

It has 1 electron more than the nominal charges would give. It started from PET-MAD's structure, with the bonds round one or two ions bent to hold the extra charge, slightly shaken. In 40 steps F fell by 2.68 eV, E0 ended at −1243.9351 eV, and the largest force ended at 0.048 eV/Å. The cell's moment is 3.00 μB, against 0.00 without the defect. The relaxation and the second sampling of k took 48 min of wall time on 60 CPU cores.

Its atoms are Cl 1 to 48, Co 49 to 57, Rb 58 to 65, Cs 66 to 73 and Tl 74 to 81. These are the relaxed atoms nearest to the defect, and any others that moved far, with the moments that VASP found in their spheres.

| Atom | From the defect (Å) | Offset x, y, z (Å) | Moved (Å) | Moment (μB) |
|---|---|---|---|---|
| Co57 (the defect's) | 0.00 | 0.00 0.00 0.00 |  | 2.70 |
| Cl32 | 2.33 | 0.81 −2.07 −0.68 | 1.03 | 0.08 |
| Cl11 | 2.36 | −0.68 2.21 −0.44 | 0.50 | 0.00 |
| Cl27 | 2.39 | −2.24 −0.73 −0.37 | 0.38 | 0.08 |
| Cl16 | 2.44 | 0.76 0.87 2.15 | 0.74 | 0.00 |
| Cl19 | 2.70 | 2.53 0.71 −0.62 | 0.29 | −0.03 |
| Co51 | 2.81 | 1.41 2.38 0.46 | 0.24 | −2.68 |
| Co54 | 3.22 | −1.29 −2.52 −1.53 | 0.16 | 2.69 |
| Cl5 | 3.63 | −0.99 −2.78 2.11 | 0.17 | 0.00 |
| Rb63 | 3.79 | −2.42 0.28 2.91 | 0.73 | 0.00 |
| Rb62 | 3.86 | 2.33 −1.97 2.37 | 0.50 | 0.00 |
| Cl25 | 4.17 | −1.10 −1.74 −3.62 | 0.13 | 0.06 |
| Cl45 | 4.23 | 1.10 2.50 −3.22 | 0.23 | 0.00 |
| Rb61 | 4.26 | −2.06 1.39 −3.46 | 0.36 | 0.00 |
| Rb60 | 4.36 | 2.21 −0.70 −3.69 | 0.38 | 0.00 |
| Tl79 | 6.08 | 0.20 5.77 −1.90 | 0.62 | 0.00 |
| Tl74 | 6.14 | −0.32 −6.08 0.79 | 0.52 | 0.00 |
| Cl42 | 6.15 | 2.00 −3.88 −4.33 | 0.47 | 0.05 |

These pairs are much closer than any of their kind in the perfect crystal: Co–Co at 2.81 Å and Co–Co at 3.22 Å.

VASP's levels round the last filled one were these, in eV.

```
 spin component 1
 k-point     1 :       0.2300   -0.2300    0.2500
  band No.  band energies     occupation
    320      -0.2809      1.00000
    321      -0.2422      1.00000
    322      -0.2093      1.00000
    323      -0.1277      1.00000
    324      -0.1178      1.00000
    325      -0.0603      1.00000
    326       2.0006      0.00000
    327       2.0603      0.00000
    328       2.2109      0.00000
    329       2.2554      0.00000
    330       2.4405      0.00000
    331       2.9464      0.00000
 spin component 2
 k-point     1 :       0.2300   -0.2300    0.2500
  band No.  band energies     occupation
    317      -0.3066      1.00000
    318      -0.2671      1.00000
    319      -0.1810      1.00000
    320      -0.1366      1.00000
    321      -0.1030      1.00000
    322      -0.0787      1.00000
    323       1.9396      0.00000
    324       2.0406      0.00000
    325       2.0776      0.00000
    326       2.2108      0.00000
    327       2.2641      0.00000
    328       2.3147      0.00000
```

The mean potential at the atoms differs from the perfect cell's so that −0.057 eV is added to each, and the perfect cell's highest filled level, −0.230 eV, is taken away. The shares are from VASP's projections on the atoms.

| Spin | Band | Level (eV) | Filling | Atoms spanned | Largest shares |
|---|---|---|---|---|---|
| up | 325 | 0.11 | 1.00 | 2.5 | Co55 61%, Cl35 10%, Cl30 9% |
| up | 326 | 2.17 | 0.00 | 8.7 | Tl81 28%, Cl41 8%, Cl33 8% |
| down | 322 | 0.09 | 1.00 | 2.5 | Co53 61%, Cl47 13%, Cl42 10% |
| down | 323 | 2.11 | 0.00 | 4.3 | Co57 45%, Tl81 13%, Tl77 5% |

VASP's potentials at the atoms were these, in eV.

```
       1 -96.8149       2 -96.9249       3 -97.4767       4 -97.2104       5 -97.3627
       6 -97.2763       7 -97.3558       8 -96.8212       9 -97.4080      10 -97.2225
      11 -97.9199      12 -97.2151      13 -97.0945      14 -96.8301      15 -97.3063
      16 -98.0498      17 -97.3987      18 -96.9704      19 -97.7304      20 -96.7128
      21 -97.3626      22 -97.1785      23 -96.8416      24 -97.1505      25 -97.0783
      26 -97.1321      27 -98.0666      28 -97.0614      29 -97.3346      30 -96.9011
      31 -97.3625      32 -97.9784      33 -97.4741      34 -97.2069      35 -96.7255
      36 -97.1764      37 -97.2027      38 -96.9304      39 -97.4375      40 -96.7864
      41 -97.4479      42 -96.8122      43 -97.6170      44 -96.7692      45 -97.2617
      46 -97.1733      47 -96.6330      48 -97.1967      49 -92.5762      50 -92.4754
      51 -93.1880      52 -92.4723      53 -92.4329      54 -92.8944      55 -92.4294
      56 -92.5593      57 -93.8112      58 -15.2337      59 -15.2199      60 -15.3702
      61 -15.3398      62 -15.4519      63 -15.4816      64 -15.3095      65 -15.2172
      66 -54.2161      67 -54.4823      68 -54.6451      69 -54.2029      70 -54.2365
      71 -54.4493      72 -54.3826      73 -54.2310      74 -93.5299      75 -93.2928
      76 -94.4119      77 -94.4540      78 -93.3447      79 -93.5714      80 -94.3580
      81 -94.5142
```

The point-charge model gives +0.809 eV for the images. Beyond 6.31 Å the 41 far atoms' potentials differ from the model's by −0.007 V, with a scatter of 0.102 V. So E_corr = 0.809 − (+2)(−0.007) = +0.822 eV.

E_defect − E_perfect = −1243.9351 − (−1229.9549) = −13.980 eV.

With the second sampling of k the same atoms gave this.

```
   1 F= -.12439286E+04 E0= -.12439286E+04  d E =-.163194E-12  mag=     3.0000
```

There the difference is −1243.9287 − (−1229.9487) = −13.980 eV. The error bar is √(0.000² + 0.204² + 0.004²), which is rounded to 0.21 eV.

Against the pure elements, with E_F = 0, E_f = −13.980 + (0.822) − (−11.382) + (+2)(−0.224) = −2.22 ± 0.21 eV. It becomes −2.22 − (−2.67) = 0.45 eV when fixed by the rival phases.

##### Charge +1

VASP printed this energy after each step of the relaxation, in eV, and then these last iterations.

```
   1 F= -.12404545E+04 E0= -.12404545E+04  d E =-.346396E-16  mag=     2.0000
   1 F= -.12415093E+04 E0= -.12415093E+04  d E =-.124151E+04  mag=     2.0000
   2 F= -.12417293E+04 E0= -.12417293E+04  d E =-.124173E+04  mag=     2.0000
   3 F= -.12418248E+04 E0= -.12418248E+04  d E =-.124182E+04  mag=     2.0000
   4 F= -.12418211E+04 E0= -.12418211E+04  d E =-.124182E+04  mag=     2.0000
   5 F= -.12419142E+04 E0= -.12419142E+04  d E =-.124191E+04  mag=     2.0000
   6 F= -.12419016E+04 E0= -.12419016E+04  d E =-.124190E+04  mag=     2.0000
   7 F= -.12419333E+04 E0= -.12419333E+04  d E =-.124193E+04  mag=     2.0000
   8 F= -.12418935E+04 E0= -.12418935E+04  d E =-.124189E+04  mag=     2.0000
   9 F= -.12419795E+04 E0= -.12419795E+04  d E =-.124198E+04  mag=     2.0000
  10 F= -.12420061E+04 E0= -.12420061E+04  d E =-.124201E+04  mag=     2.0000
  11 F= -.12418069E+04 E0= -.12418069E+04  d E =-.124181E+04  mag=     2.0000
  12 F= -.12420286E+04 E0= -.12420286E+04  d E =-.124203E+04  mag=     2.0000
  13 F= -.12420452E+04 E0= -.12420452E+04  d E =-.124205E+04  mag=     2.0000
  14 F= -.12419741E+04 E0= -.12419741E+04  d E =-.124197E+04  mag=     2.0000
  15 F= -.12420592E+04 E0= -.12420592E+04  d E =-.124206E+04  mag=     2.0000
  16 F= -.12420661E+04 E0= -.12420661E+04  d E =-.124207E+04  mag=     2.0000
  17 F= -.12419969E+04 E0= -.12419969E+04  d E =-.124200E+04  mag=     2.0000
  18 F= -.12420730E+04 E0= -.12420730E+04  d E =-.124207E+04  mag=     2.0000
  19 F= -.12420742E+04 E0= -.12420742E+04  d E =-.124207E+04  mag=     2.0000
  20 F= -.12420750E+04 E0= -.12420750E+04  d E =-.124207E+04  mag=     2.0000
  21 F= -.12420704E+04 E0= -.12420704E+04  d E =-.124207E+04  mag=     2.0000
  22 F= -.12420721E+04 E0= -.12420721E+04  d E =-.124207E+04  mag=     2.0000
  23 F= -.12420793E+04 E0= -.12420793E+04  d E =-.124208E+04  mag=     2.0000
  24 F= -.12419270E+04 E0= -.12419270E+04  d E =-.124193E+04  mag=     2.0000
  25 F= -.12420826E+04 E0= -.12420826E+04  d E =-.124208E+04  mag=     2.0000
  26 F= -.12420863E+04 E0= -.12420863E+04  d E =-.124209E+04  mag=     2.0000
  27 F= -.12420880E+04 E0= -.12420880E+04  d E =-.124209E+04  mag=     2.0000
  28 F= -.12420799E+04 E0= -.12420799E+04  d E =-.124208E+04  mag=     2.0000
  29 F= -.12419957E+04 E0= -.12419957E+04  d E =-.124200E+04  mag=     2.0000
  30 F= -.12420872E+04 E0= -.12420872E+04  d E =-.124209E+04  mag=     2.0000
  31 F= -.12421020E+04 E0= -.12421020E+04  d E =-.124210E+04  mag=     2.0000
  32 F= -.12420637E+04 E0= -.12420637E+04  d E =-.124206E+04  mag=     2.0000
  33 F= -.12421316E+04 E0= -.12421316E+04  d E =-.124213E+04  mag=     2.0000
  34 F= -.12421517E+04 E0= -.12421517E+04  d E =-.124215E+04  mag=     2.0000
  35 F= -.12420615E+04 E0= -.12420615E+04  d E =-.124206E+04  mag=     2.0000
  36 F= -.12421884E+04 E0= -.12421884E+04  d E =-.124219E+04  mag=     2.0000
  37 F= -.12422108E+04 E0= -.12422108E+04  d E =-.124221E+04  mag=     2.0000
  38 F= -.12422411E+04 E0= -.12422411E+04  d E =-.124224E+04  mag=     2.0000
  39 F= -.12422510E+04 E0= -.12422510E+04  d E =-.124225E+04  mag=     2.0000
  40 F= -.12422493E+04 E0= -.12422493E+04  d E =-.124225E+04  mag=     2.0000
  41 F= -.12422628E+04 E0= -.12422628E+04  d E =-.124226E+04  mag=     2.0000
  42 F= -.12422258E+04 E0= -.12422258E+04  d E =-.124223E+04  mag=     2.0000
  43 F= -.12422777E+04 E0= -.12422777E+04  d E =-.124228E+04  mag=     2.0000
  44 F= -.12422797E+04 E0= -.12422797E+04  d E =-.124228E+04  mag=     2.0000
  45 F= -.12422841E+04 E0= -.12422841E+04  d E =-.124228E+04  mag=     2.0000
  46 F= -.12422800E+04 E0= -.12422800E+04  d E =-.124228E+04  mag=     2.0000
  47 F= -.12422764E+04 E0= -.12422764E+04  d E =-.124228E+04  mag=     2.0000
  48 F= -.12422789E+04 E0= -.12422789E+04  d E =-.124228E+04  mag=     2.0000
  49 F= -.12420235E+04 E0= -.12420235E+04  d E =-.124202E+04  mag=     2.0000
  50 F= -.12422902E+04 E0= -.12422902E+04  d E =-.124229E+04  mag=     2.0000
  51 F= -.12422840E+04 E0= -.12422840E+04  d E =-.124228E+04  mag=     2.0000
  52 F= -.12422523E+04 E0= -.12422523E+04  d E =-.124225E+04  mag=     2.0000
  53 F= -.12422937E+04 E0= -.12422937E+04  d E =-.124229E+04  mag=     2.0000
  54 F= -.12423035E+04 E0= -.12423035E+04  d E =-.124230E+04  mag=     2.0000
  55 F= -.12423042E+04 E0= -.12423042E+04  d E =-.124230E+04  mag=     2.0000
  56 F= -.12422986E+04 E0= -.12422986E+04  d E =-.124230E+04  mag=     2.0000
  57 F= -.12422950E+04 E0= -.12422950E+04  d E =-.124229E+04  mag=     2.0000
  58 F= -.12422215E+04 E0= -.12422215E+04  d E =-.124222E+04  mag=     2.0000
  59 F= -.12423096E+04 E0= -.12423096E+04  d E =-.124231E+04  mag=     2.0000
   1 F= -.12423306E+04 E0= -.12423306E+04  d E =-.416014E-14  mag=     2.0000

       N       E                     dE             d eps       ncg     rms          rms(c)
DAV:   1    -0.124233062506E+04   -0.12423E+04   -0.12338E-03   825   0.642E-02    0.735E-02
DAV:   2    -0.124233063119E+04   -0.61369E-05   -0.11169E-04   780   0.277E-02    0.630E-02
DAV:   3    -0.124233063184E+04   -0.64709E-06   -0.35746E-05   735   0.122E-02
   1 F= -.12423306E+04 E0= -.12423306E+04  d E =-.416014E-14  mag=     2.0000

  free  energy   TOTEN  =     -1242.33063184 eV
  energy  without entropy=    -1242.33063184  energy(sigma->0) =    -1242.33063184
```

It has 2 electrons more than the nominal charges would give. It started from PET-MAD's structure, with the bonds round one or two ions bent to hold the extra charge, slightly shaken. In 61 steps F fell by 1.88 eV, E0 ended at −1242.3306 eV, and the largest force ended at 0.103 eV/Å. The relaxation hadn't ended, with about 0.18 eV still to gain, so the energy is an upper bound. The cell's moment is 2.00 μB, against 0.00 without the defect. The relaxation and the second sampling of k took 207 min of wall time on 60 CPU cores.

Its atoms are Cl 1 to 48, Co 49 to 57, Rb 58 to 65, Cs 66 to 73 and Tl 74 to 81. These are the relaxed atoms nearest to the defect, and any others that moved far, with the moments that VASP found in their spheres.

| Atom | From the defect (Å) | Offset x, y, z (Å) | Moved (Å) | Moment (μB) |
|---|---|---|---|---|
| Co57 (the defect's) | 0.00 | 0.00 0.00 0.00 |  | 2.00 |
| Cl32 | 2.30 | 0.73 −2.17 −0.24 | 0.61 | 0.06 |
| Cl11 | 2.32 | −0.64 2.21 0.29 | 0.73 | −0.04 |
| Cl27 | 2.55 | −2.48 −0.60 −0.03 | 0.03 | 0.05 |
| Cl19 | 2.59 | 2.49 0.70 0.11 | 0.06 | −0.04 |
| Co54 | 2.90 | −1.36 −2.31 −1.12 | 0.08 | 2.65 |
| Co51 | 3.07 | 1.43 2.44 1.19 | 0.08 | −2.67 |
| Cl25 | 3.71 | −1.09 −1.50 −3.21 | 0.08 | 0.04 |
| Cl5 | 3.77 | −1.08 −2.48 2.63 | 0.08 | 0.00 |
| Rb60 | 3.80 | 2.18 −0.58 −3.05 | 0.22 | 0.00 |
| Rb63 | 3.83 | −2.11 0.72 3.11 | 0.23 | 0.00 |
| Rb62 | 3.86 | 2.13 −1.45 2.87 | 0.31 | 0.00 |
| Cl45 | 3.86 | 1.15 2.62 −2.60 | 0.05 | 0.00 |
| Rb61 | 3.87 | −2.08 1.62 −2.83 | 0.34 | 0.00 |
| Tl74 | 5.80 | −0.26 −5.65 1.29 | 0.35 | 0.00 |

These pairs are much closer than any of their kind in the perfect crystal: Co–Co at 2.90 Å and Co–Co at 3.07 Å.

VASP's levels round the last filled one were these, in eV.

```
 spin component 1
 k-point     1 :       0.2300   -0.2300    0.2500
  band No.  band energies     occupation
    320      -0.1948      1.00000
    321      -0.1454      1.00000
    322      -0.1206      1.00000
    323       0.0213      1.00000
    324       0.0912      1.00000
    325       0.5400      1.00000
    326       1.9623      0.00000
    327       2.0048      0.00000
    328       2.1830      0.00000
    329       2.1966      0.00000
    330       3.0664      0.00000
    331       3.2767      0.00000
 spin component 2
 k-point     1 :       0.2300   -0.2300    0.2500
  band No.  band energies     occupation
    318      -0.2054      1.00000
    319      -0.1517      1.00000
    320      -0.1251      1.00000
    321       1.0409      1.00000
    322       1.0715      1.00000
    323       1.3006      1.00000
    324       1.9516      0.00000
    325       1.9982      0.00000
    326       2.1801      0.00000
    327       2.1907      0.00000
    328       3.0847      0.00000
    329       3.2536      0.00000
```

The mean potential at the atoms differs from the perfect cell's so that −0.059 eV is added to each, and the perfect cell's highest filled level, −0.230 eV, is taken away. The shares are from VASP's projections on the atoms.

| Spin | Band | Level (eV) | Filling | Atoms spanned | Largest shares |
|---|---|---|---|---|---|
| up | 323 | 0.19 | 1.00 | 1.2 | Co57 91% |
| up | 324 | 0.26 | 1.00 | 1.3 | Co57 86%, Cl32 5% |
| up | 325 | 0.71 | 1.00 | 1.9 | Co57 72%, Cl32 6%, Cl11 5% |
| up | 326 | 2.13 | 0.00 | 11.3 | Tl77 20%, Tl81 16%, Cl17 6% |
| down | 321 | 1.21 | 1.00 | 1.1 | Co57 95% |
| down | 322 | 1.24 | 1.00 | 1.2 | Co57 93% |
| down | 323 | 1.47 | 1.00 | 1.3 | Co57 87%, Co54 3% |
| down | 324 | 2.12 | 0.00 | 8.6 | Tl77 28%, Tl81 8%, Cl17 8% |

VASP's potentials at the atoms were these, in eV.

```
       1 -96.8947       2 -97.0252       3 -97.5266       4 -97.2890       5 -97.3322
       6 -97.1258       7 -97.4191       8 -96.8228       9 -97.4733      10 -97.2477
      11 -97.7127      12 -97.2613      13 -97.1548      14 -96.8394      15 -97.4205
      16 -97.0385      17 -97.4626      18 -96.9856      19 -97.7105      20 -96.6557
      21 -97.3729      22 -97.1691      23 -96.8047      24 -97.1826      25 -96.9848
      26 -97.0668      27 -97.7282      28 -97.1968      29 -97.3644      30 -96.9953
      31 -97.3802      32 -97.7075      33 -97.4331      34 -97.2678      35 -96.8412
      36 -97.2540      37 -97.2480      38 -96.9505      39 -97.4100      40 -96.8994
      41 -97.4385      42 -96.8586      43 -97.4817      44 -96.7859      45 -97.3477
      46 -97.1330      47 -96.6743      48 -97.1596      49 -92.6214      50 -92.5250
      51 -92.7267      52 -92.4821      53 -92.4943      54 -92.5896      55 -92.5247
      56 -92.5843      57 -90.2703      58 -15.2969      59 -15.3766      60 -15.4269
      61 -15.4408      62 -15.4118      63 -15.4456      64 -15.3588      65 -15.3318
      66 -54.2650      67 -54.4122      68 -54.5249      69 -54.3175      70 -54.2931
      71 -54.4931      72 -54.4215      73 -54.2771      74 -93.6594      75 -93.4714
      76 -94.4248      77 -94.4962      78 -93.4547      79 -93.6789      80 -94.4271
      81 -94.4671
```

The point-charge model gives +0.202 eV for the images. Beyond 6.31 Å the 44 far atoms' potentials differ from the model's by −0.031 V, with a scatter of 0.061 V. So E_corr = 0.202 − (+1)(−0.031) = +0.233 eV.

E_defect − E_perfect = −1242.3306 − (−1229.9549) = −12.376 eV.

With the second sampling of k the same atoms gave this.

```
   1 F= -.12423254E+04 E0= -.12423254E+04  d E =-.173706E-20  mag=     2.0000
```

There the difference is −1242.3254 − (−1229.9487) = −12.377 eV. The error bar is √(0.001² + 0.061² + 0.179²), which is rounded to 0.19 eV.

Against the pure elements, with E_F = 0, E_f = −12.376 + (0.233) − (−11.382) + (+1)(−0.224) = −0.98 ± 0.19 eV. It becomes −0.98 − (−2.67) = 1.69 eV when fixed by the rival phases.

##### Charge 0

VASP printed this energy after each step of the relaxation, in eV, and then these last iterations.

```
   1 F= -.12390877E+04 E0= -.12390876E+04  d E =-.289529E-03  mag=     3.0006
   1 F= -.12398727E+04 E0= -.12398712E+04  d E =-.123987E+04  mag=     1.0015
   2 F= -.12401284E+04 E0= -.12401274E+04  d E =-.124013E+04  mag=     1.0001
   3 F= -.12402310E+04 E0= -.12402310E+04  d E =-.124023E+04  mag=     1.0182
   4 F= -.12403799E+04 E0= -.12403748E+04  d E =-.124038E+04  mag=     1.4723
   1 F= -.12406355E+04 E0= -.12406355E+04  d E =-.184567E-12  mag=     2.9999
   1 F= -.12408659E+04 E0= -.12408659E+04  d E =-.266942E-15  mag=     3.0000
   1 F= -.12409127E+04 E0= -.12409127E+04  d E =-.226186E-30  mag=     2.9928
   1 F= -.12408356E+04 E0= -.12408356E+04  d E =-.684074E-13  mag=     3.0000
   1 F= -.12410374E+04 E0= -.12410374E+04  d E =-.114788E-23  mag=     3.0000
   1 F= -.12410600E+04 E0= -.12410600E+04  d E =-.130702E-18  mag=     2.9991
   1 F= -.12410766E+04 E0= -.12410766E+04  d E =-.246464E-16  mag=     3.0000
   1 F= -.12411071E+04 E0= -.12411071E+04  d E =-.695206E-15  mag=     3.0000
   1 F= -.12411116E+04 E0= -.12411116E+04  d E =-.331567E-19  mag=     3.0000
   1 F= -.12411655E+04 E0= -.12411655E+04  d E =-.309842E-11  mag=     3.0000
   1 F= -.12411927E+04 E0= -.12411927E+04  d E =-.826036E-21  mag=     3.0000
   1 F= -.12411276E+04 E0= -.12411276E+04  d E =-.215597E-21  mag=    -3.0000
   1 F= -.12412348E+04 E0= -.12412348E+04  d E =-.160462E-31  mag=     3.0000
   1 F= -.12412551E+04 E0= -.12412551E+04  d E =-.137840E-23  mag=     2.9995
   1 F= -.12412712E+04 E0= -.12412712E+04  d E =-.728048E-23  mag=     3.0000
   1 F= -.12412789E+04 E0= -.12412789E+04  d E =-.248949E-29  mag=     3.0000
   1 F= -.12412859E+04 E0= -.12412859E+04  d E =-.383232E-26  mag=     3.0000

       N       E                     dE             d eps       ncg     rms          rms(c)
...
DAV:   9    -0.124129226432E+04    0.13731E-02   -0.16222E-02  1744   0.300E-01    0.296E-01
DAV:  10    -0.124129084093E+04    0.14234E-02   -0.14169E-03  1520   0.189E-01    0.233E-01
DAV:  11    -0.124128844900E+04    0.23919E-02   -0.22503E-03  1728   0.191E-01    0.115E-01
DAV:  12    -0.124128567613E+04    0.27729E-02   -0.56554E-03  1928   0.347E-01    0.143E-01
DAV:  13    -0.124128591654E+04   -0.24041E-03   -0.76155E-03  1616   0.152E-01    0.132E-01
DAV:  14    -0.124128593784E+04   -0.21295E-04   -0.70632E-04  1176   0.555E-02
   1 F= -.12412859E+04 E0= -.12412859E+04  d E =-.383232E-26  mag=     3.0000

  free  energy   TOTEN  =     -1241.28593784 eV
  energy  without entropy=    -1241.28593784  energy(sigma->0) =    -1241.28593784
```

It has 3 electrons more than the nominal charges would give. It started from PET-MAD's structure, with the bonds round one or two ions bent to hold the extra charge, slightly shaken. In 22 steps F fell by 2.20 eV, E0 ended at −1241.2859 eV, and the largest force ended at 0.036 eV/Å. The cell's moment is 3.00 μB, against 0.00 without the defect. The relaxation and the second sampling of k took 303 min of wall time on 16 CPU cores.

Its atoms are Cl 1 to 48, Co 49 to 57, Rb 58 to 65, Cs 66 to 73 and Tl 74 to 81. These are the relaxed atoms nearest to the defect, and any others that moved far, with the moments that VASP found in their spheres.

| Atom | From the defect (Å) | Offset x, y, z (Å) | Moved (Å) | Moment (μB) |
|---|---|---|---|---|
| Co57 (the defect's) | 0.00 | 0.00 0.00 0.00 |  | 2.70 |
| Cl19 | 2.33 | 1.64 1.18 −1.16 | 0.84 | 0.01 |
| Cl27 | 2.38 | −2.17 0.17 −0.95 | 0.42 | 0.07 |
| Cl32 | 2.39 | 0.66 −1.95 −1.21 | 0.31 | 0.09 |
| Cl5 | 2.45 | −1.04 −1.55 1.59 | 0.30 | 0.02 |
| Cl16 | 2.45 | 0.54 1.60 1.78 | 0.89 | 0.00 |
| Co54 | 3.10 | −1.40 −1.71 −2.18 | 0.05 | 2.68 |
| Co51 | 3.20 | 0.86 3.09 −0.04 | 0.43 | −2.67 |
| Rb62 | 3.34 | 2.60 −1.10 1.79 | 0.71 | 0.00 |
| Rb63 | 3.70 | −2.62 1.50 2.13 | 0.55 | 0.00 |
| Cl11 | 3.98 | −1.16 3.76 −0.63 | 0.42 | −0.06 |
| Cl25 | 4.42 | −1.17 −0.78 −4.19 | 0.07 | 0.06 |
| Rb60 | 4.70 | 2.21 −0.03 −4.14 | 0.24 | 0.00 |
| Rb61 | 4.71 | −2.13 2.34 −3.49 | 0.12 | 0.00 |
| Cl22 | 5.02 | 4.16 −2.09 −1.88 | 0.56 | 0.00 |
| Tl74 | 5.15 | −0.21 −5.14 0.24 | 0.49 | 0.00 |
| Tl77 | 5.19 | 5.06 0.65 −0.92 | 0.18 | 0.01 |
| Cl6 | 5.27 | 2.39 4.69 −0.11 | 0.32 | −0.05 |
| Cl23 | 5.50 | 3.03 0.57 4.56 | 0.33 | 0.04 |
| Tl81 | 5.74 | −5.59 0.77 −1.04 | 0.34 | 0.00 |
| Cl9 | 5.81 | 5.36 0.30 2.21 | 0.83 | 0.03 |
| Cl24 | 6.93 | 6.01 3.45 −0.13 | 0.49 | 0.00 |
| Cl4 | 7.03 | −2.86 5.60 −3.14 | 0.33 | 0.04 |
| Tl79 | 7.03 | −0.15 6.56 −2.52 | 0.67 | 0.00 |
| Co49 | 7.10 | 5.30 0.08 4.73 | 0.46 | 2.71 |

These pairs are much closer than any of their kind in the perfect crystal: Co–Co at 3.10 Å, Co–Co at 3.20 Å and Rb–Co at 3.34 Å.

VASP's levels round the last filled one were these, in eV.

```
 spin component 1
 k-point     1 :       0.2300   -0.2300    0.2500
  band No.  band energies     occupation
    321      -0.2470      1.00000
    322      -0.1896      1.00000
    323      -0.1772      1.00000
    324      -0.1061      1.00000
    325      -0.0812      1.00000
    326       0.6337      1.00000
    327       1.7258      0.00000
    328       1.8681      0.00000
    329       2.2969      0.00000
    330       2.7572      0.00000
    331       3.0054      0.00000
    332       3.2107      0.00000
 spin component 2
 k-point     1 :       0.2300   -0.2300    0.2500
  band No.  band energies     occupation
    318      -0.2177      1.00000
    319      -0.1797      1.00000
    320      -0.1436      1.00000
    321      -0.0823      1.00000
    322       0.0145      1.00000
    323       0.5629      1.00000
    324       1.6934      0.00000
    325       1.8203      0.00000
    326       1.9757      0.00000
    327       2.2403      0.00000
    328       2.3365      0.00000
    329       2.6443      0.00000
```

The mean potential at the atoms differs from the perfect cell's so that −0.104 eV is added to each, and the perfect cell's highest filled level, −0.230 eV, is taken away. The shares are from VASP's projections on the atoms.

| Spin | Band | Level (eV) | Filling | Atoms spanned | Largest shares |
|---|---|---|---|---|---|
| up | 326 | 0.76 | 1.00 | 7.2 | Tl77 26%, Cl22 15%, Cl17 15% |
| up | 327 | 1.85 | 0.00 | 8.3 | Tl81 25%, Tl76 18%, Cl48 7% |
| up | 328 | 1.99 | 0.00 | 8.2 | Tl76 26%, Tl81 17%, Cl12 7% |
| down | 322 | 0.14 | 1.00 | 2.4 | Co50 63%, Cl2 8%, Cl8 7% |
| down | 323 | 0.69 | 1.00 | 6.7 | Tl77 27%, Cl22 17%, Cl17 15% |
| down | 324 | 1.82 | 0.00 | 7.2 | Tl76 31%, Cl10 10%, Cl12 9% |
| down | 325 | 1.95 | 0.00 | 6.9 | Tl81 31%, Cl41 10%, Cl33 9% |

E_defect − E_perfect = −1241.2859 − (−1229.9549) = −11.331 eV.

With the second sampling of k the same atoms gave this.

```
   1 F= -.12412805E+04 E0= -.12412805E+04  d E =-.537848E-23  mag=     3.0000
```

There the difference is −1241.2805 − (−1229.9487) = −11.332 eV. The error bar is √(0.001² + 0.002²), which is rounded to 0.01 eV.

Against the pure elements, with E_F = 0, E_f = −11.331 − (−11.382) = 0.05 ± 0.01 eV. It becomes 0.05 − (−2.67) = 2.72 eV when fixed by the rival phases.

##### Charge −1

VASP printed this energy after each step of the relaxation, in eV, and then these last iterations.

```
   1 F= -.12375747E+04 E0= -.12375747E+04  d E =-.126360E-06  mag=     1.9987
   1 F= -.12385828E+04 E0= -.12385828E+04  d E =-.123858E+04  mag=     2.0001
   2 F= -.12389460E+04 E0= -.12389456E+04  d E =-.123895E+04  mag=     2.0006
   3 F= -.12391575E+04 E0= -.12391540E+04  d E =-.123916E+04  mag=     2.0000
   4 F= -.12392538E+04 E0= -.12392508E+04  d E =-.123925E+04  mag=     2.0000
   5 F= -.12393228E+04 E0= -.12393228E+04  d E =-.123932E+04  mag=     2.0002
   6 F= -.12393151E+04 E0= -.12393151E+04  d E =-.123932E+04  mag=     2.0000
   7 F= -.12393806E+04 E0= -.12393806E+04  d E =-.123938E+04  mag=     2.0000
   8 F= -.12393912E+04 E0= -.12393912E+04  d E =-.123939E+04  mag=     2.0000
   9 F= -.12394019E+04 E0= -.12394019E+04  d E =-.123940E+04  mag=     2.0000
  10 F= -.12394075E+04 E0= -.12394075E+04  d E =-.123941E+04  mag=     2.0000
  11 F= -.12394122E+04 E0= -.12394122E+04  d E =-.123941E+04  mag=     2.0000
  12 F= -.12394165E+04 E0= -.12394165E+04  d E =-.123942E+04  mag=     2.0000
  13 F= -.12394204E+04 E0= -.12394204E+04  d E =-.123942E+04  mag=     2.0000
  14 F= -.12394203E+04 E0= -.12394203E+04  d E =-.123942E+04  mag=     2.0000
  15 F= -.12394305E+04 E0= -.12394305E+04  d E =-.123943E+04  mag=     2.0000
  16 F= -.12394397E+04 E0= -.12394397E+04  d E =-.123944E+04  mag=     2.0000
  17 F= -.12394883E+04 E0= -.12394883E+04  d E =-.123949E+04  mag=     2.0000
  18 F= -.12395139E+04 E0= -.12395139E+04  d E =-.123951E+04  mag=     2.0000
  19 F= -.12395813E+04 E0= -.12395813E+04  d E =-.123958E+04  mag=     2.0000
  20 F= -.12396146E+04 E0= -.12396146E+04  d E =-.123961E+04  mag=     2.0000
  21 F= -.12396311E+04 E0= -.12396311E+04  d E =-.123963E+04  mag=     2.0000
  22 F= -.12397130E+04 E0= -.12397130E+04  d E =-.123971E+04  mag=     2.0000
  23 F= -.12397241E+04 E0= -.12397241E+04  d E =-.123972E+04  mag=     2.0000
  24 F= -.12397516E+04 E0= -.12397516E+04  d E =-.123975E+04  mag=     2.0000
  25 F= -.12397577E+04 E0= -.12397577E+04  d E =-.123976E+04  mag=     2.0000
  26 F= -.12397638E+04 E0= -.12397638E+04  d E =-.123976E+04  mag=     2.0000
  27 F= -.12397656E+04 E0= -.12397656E+04  d E =-.123977E+04  mag=     2.0000
   1 F= -.12397676E+04 E0= -.12397676E+04  d E =-.459809E-29  mag=     2.0000
   1 F= -.12395982E+04 E0= -.12395982E+04  d E =-.105151E-19  mag=     4.0000
   1 F= -.12397791E+04 E0= -.12397791E+04  d E =-.192579E-20  mag=     1.9995
   1 F= -.12397871E+04 E0= -.12397871E+04  d E =-.132898E-24  mag=     2.0000
   1 F= -.12395919E+04 E0= -.12395919E+04  d E =-.915713E-06  mag=     2.0000
   1 F= -.12397948E+04 E0= -.12397948E+04  d E =-.258848E-15  mag=     2.0000

       N       E                     dE             d eps       ncg     rms          rms(c)
...
DAV:  16    -0.123978632085E+04    0.62430E-02   -0.46711E-02  1728   0.340E-01    0.975E-01
DAV:  17    -0.123979066102E+04   -0.43402E-02   -0.13074E-02  1504   0.161E-01    0.840E-01
DAV:  18    -0.123979476903E+04   -0.41080E-02   -0.26062E-02  1664   0.253E-01    0.647E-01
DAV:  19    -0.123979367074E+04    0.10983E-02   -0.23588E-02  1712   0.282E-01    0.436E-01
DAV:  20    -0.123979483141E+04   -0.11607E-02   -0.65390E-03  1392   0.157E-01    0.394E-01
DAV:  21    -0.123979478362E+04    0.47794E-04   -0.98766E-04  1184   0.584E-02
   1 F= -.12397948E+04 E0= -.12397948E+04  d E =-.258848E-15  mag=     2.0000

  free  energy   TOTEN  =     -1239.79478362 eV
  energy  without entropy=    -1239.79478362  energy(sigma->0) =    -1239.79478362
```

It has 4 electrons more than the nominal charges would give. It started from PET-MAD's structure, with the bonds round one or two ions bent to hold the extra charge, slightly shaken. In 34 steps F fell by 2.22 eV, E0 ended at −1239.7948 eV, and the largest force ended at 0.047 eV/Å. The cell's moment is 2.00 μB, against 0.00 without the defect. The relaxation and the second sampling of k took 257 min of wall time on 16 CPU cores.

Its atoms are Cl 1 to 48, Co 49 to 57, Rb 58 to 65, Cs 66 to 73 and Tl 74 to 81. These are the relaxed atoms nearest to the defect, and any others that moved far, with the moments that VASP found in their spheres.

| Atom | From the defect (Å) | Offset x, y, z (Å) | Moved (Å) | Moment (μB) |
|---|---|---|---|---|
| Co57 (the defect's) | 0.00 | 0.00 0.00 0.00 |  | 2.67 |
| Cl5 | 2.30 | −0.62 −1.11 1.92 | 0.85 | 0.03 |
| Cl32 | 2.38 | 0.72 −2.00 −1.07 | 0.33 | 0.09 |
| Cl11 | 2.40 | −0.63 2.31 −0.12 | 1.22 | −0.01 |
| Cl19 | 2.43 | 2.29 0.79 −0.14 | 0.69 | −0.01 |
| Cl27 | 2.49 | −2.36 −0.33 −0.74 | 0.44 | 0.08 |
| Co54 | 3.14 | −1.38 −2.05 −1.94 | 0.57 | 2.67 |
| Co51 | 3.24 | 1.46 2.81 0.69 | 0.24 | −2.68 |
| Rb63 | 3.82 | −2.15 1.55 2.76 | 0.35 | 0.00 |
| Rb62 | 3.85 | 2.41 −0.82 2.89 | 0.82 | 0.00 |
| Cl16 | 3.90 | 1.27 2.32 2.86 | 0.16 | −0.06 |
| Cl25 | 4.15 | −1.05 −1.00 −3.88 | 0.32 | 0.05 |
| Rb60 | 4.17 | 2.32 −0.19 −3.46 | 0.16 | 0.00 |
| Rb61 | 4.32 | −1.91 2.11 −3.25 | 0.33 | 0.00 |
| Cl26 | 4.88 | −2.72 −3.76 −1.51 | 0.39 | 0.04 |
| Cl22 | 5.05 | 4.48 −1.98 −1.25 | 0.41 | −0.11 |
| Cl48 | 5.26 | −4.11 3.26 0.34 | 0.34 | 0.09 |
| Tl81 | 5.29 | −5.21 0.81 −0.40 | 0.21 | 0.28 |
| Cl6 | 5.36 | 2.56 4.70 0.28 | 0.33 | −0.04 |
| Tl74 | 5.41 | 0.03 −5.35 0.83 | 0.66 | −0.01 |
| Cl12 | 5.50 | −0.21 0.07 5.50 | 0.31 | −0.12 |
| Cl10 | 6.10 | −1.70 −4.73 3.45 | 0.56 | −0.12 |
| Cl4 | 6.14 | −2.29 5.30 −2.08 | 0.36 | 0.05 |
| Cl31 | 6.52 | −4.06 −1.84 4.75 | 0.31 | 0.00 |
| Cl23 | 6.63 | 3.66 0.60 5.49 | 0.48 | 0.05 |

These pairs are much closer than any of their kind in the perfect crystal: Co–Co at 3.14 Å and Co–Co at 3.24 Å.

VASP's levels round the last filled one were these, in eV.

```
 spin component 1
 k-point     1 :       0.2300   -0.2300    0.2500
  band No.  band energies     occupation
    321      -0.2763      1.00000
    322      -0.2387      1.00000
    323      -0.2331      1.00000
    324      -0.2103      1.00000
    325      -0.1251      1.00000
    326       1.0618      1.00000
    327       1.3446      0.00000
    328       1.3863      0.00000
    329       2.0004      0.00000
    330       2.6909      0.00000
    331       3.0092      0.00000
    332       3.2027      0.00000
 spin component 2
 k-point     1 :       0.2300   -0.2300    0.2500
  band No.  band energies     occupation
    319      -0.3123      1.00000
    320      -0.1615      1.00000
    321      -0.1433      1.00000
    322      -0.0955      1.00000
    323       0.7910      1.00000
    324       0.8789      1.00000
    325       1.5276      0.00000
    326       2.0061      0.00000
    327       2.3301      0.00000
    328       2.4672      0.00000
    329       2.8667      0.00000
    330       2.9931      0.00000
```

The mean potential at the atoms differs from the perfect cell's so that −0.130 eV is added to each, and the perfect cell's highest filled level, −0.230 eV, is taken away. The shares are from VASP's projections on the atoms.

| Spin | Band | Level (eV) | Filling | Atoms spanned | Largest shares |
|---|---|---|---|---|---|
| up | 326 | 1.16 | 1.00 | 5.7 | Tl81 35%, Cl33 13%, Cl41 12% |
| up | 327 | 1.45 | 0.00 | 7.5 | Tl76 30%, Cl10 11%, Cl12 11% |
| up | 328 | 1.49 | 0.00 | 6.8 | Tl77 31%, Cl9 11%, Cl17 11% |
| down | 323 | 0.89 | 1.00 | 5.4 | Tl76 36%, Cl10 14%, Cl12 14% |
| down | 324 | 0.98 | 1.00 | 5.5 | Tl77 35%, Cl9 13%, Cl17 13% |
| down | 325 | 1.63 | 0.00 | 4.8 | Tl81 39%, Cl41 15%, Cl33 14% |

VASP's potentials at the atoms were these, in eV.

```
       1 -97.0044       2 -97.0402       3 -97.3593       4 -97.2392       5 -97.3363
       6 -97.2404       7 -97.5191       8 -96.8875       9 -96.9015      10 -96.7437
      11 -97.9778      12 -96.7315      13 -97.1802      14 -96.9688      15 -97.4778
      16 -97.2437      17 -96.8760      18 -97.0944      19 -98.1563      20 -96.7698
      21 -96.8307      22 -96.6878      23 -96.9830      24 -96.6979      25 -97.1654
      26 -97.1626      27 -97.7186      28 -97.0667      29 -97.4180      30 -96.9882
      31 -97.2034      32 -97.8266      33 -96.9736      34 -97.3759      35 -96.8915
      36 -97.3345      37 -97.0742      38 -97.0322      39 -97.1681      40 -96.9050
      41 -96.9680      42 -96.8923      43 -97.3072      44 -96.8029      45 -97.4134
      46 -96.6750      47 -96.6754      48 -96.7204      49 -92.7557      50 -92.5627
      51 -93.0417      52 -92.6067      53 -92.4172      54 -92.8919      55 -92.5323
      56 -92.5592      57 -93.4111      58 -15.3556      59 -15.4280      60 -15.4999
      61 -15.4760      62 -15.3976      63 -15.3989      64 -15.4306      65 -15.2994
      66 -54.4188      67 -54.3313      68 -54.5557      69 -54.3638      70 -54.4008
      71 -54.5534      72 -54.4241      73 -54.2058      74 -93.3766      75 -93.3694
      76 -93.4528      77 -93.5907      78 -93.4477      79 -93.5543      80 -94.5830
      81 -93.5903
```

The point-charge model gives +0.202 eV for the images. Beyond 6.31 Å the 44 far atoms' potentials differ from the model's by −0.171 V, with a scatter of 0.149 V. So E_corr = 0.202 − (−1)(−0.171) = +0.032 eV.

E_defect − E_perfect = −1239.7948 − (−1229.9549) = −9.840 eV.

With the second sampling of k the same atoms gave this.

```
   1 F= -.12397142E+04 E0= -.12397142E+04  d E =-.379576E-11  mag=     1.9997
```

There the difference is −1239.7142 − (−1229.9487) = −9.766 eV. The error bar is √(0.074² + 0.149² + 0.004²), which is rounded to 0.17 eV.

Against the pure elements, with E_F = 0, E_f = −9.840 + (0.032) − (−11.382) + (−1)(−0.224) = 1.80 ± 0.17 eV. It becomes 1.80 − (−2.67) = 4.47 eV when fixed by the rival phases.

##### Its transition levels

Its lowest states cross where E_F = (0.05 − (−2.22))/2 = 1.14 eV, from +2 to 0 and E_F = (1.80 − (0.05))/1 = 1.75 eV, from 0 to −1.

#### The Co-on-Cs antisite, on site Cs2

##### Charge +2, from Cs1

VASP printed this energy after each step of the relaxation, in eV, and then these last iterations.

```
   1 F= -.12105298E+04 E0= -.12105184E+04  d E =-.228504E-01  mag=     2.5692
   1 F= -.12113704E+04 E0= -.12113622E+04  d E =-.121137E+04  mag=     3.0452
   2 F= -.12118025E+04 E0= -.12117957E+04  d E =-.121180E+04  mag=     3.2078
   3 F= -.12116466E+04 E0= -.12116398E+04  d E =-.121165E+04  mag=     3.1389
   4 F= -.12118195E+04 E0= -.12118126E+04  d E =-.121182E+04  mag=     3.0151
   5 F= -.12119467E+04 E0= -.12119401E+04  d E =-.121195E+04  mag=     3.6176
   6 F= -.12119962E+04 E0= -.12119892E+04  d E =-.121200E+04  mag=     3.3150
   7 F= -.12126975E+04 E0= -.12126903E+04  d E =-.121270E+04  mag=     3.5131
   8 F= -.12130163E+04 E0= -.12130091E+04  d E =-.121302E+04  mag=     3.6108
   9 F= -.12132832E+04 E0= -.12132762E+04  d E =-.121328E+04  mag=     3.5531
  10 F= -.12132669E+04 E0= -.12132607E+04  d E =-.121327E+04  mag=     3.5001
  11 F= -.12134184E+04 E0= -.12134136E+04  d E =-.121342E+04  mag=     3.4972
  12 F= -.12137552E+04 E0= -.12137503E+04  d E =-.121376E+04  mag=     3.4347
  13 F= -.12130133E+04 E0= -.12130088E+04  d E =-.121301E+04  mag=     3.5981
  14 F= -.12138105E+04 E0= -.12138066E+04  d E =-.121381E+04  mag=     3.6429
  15 F= -.12135693E+04 E0= -.12135675E+04  d E =-.121357E+04  mag=     3.8681
  16 F= -.12138874E+04 E0= -.12138852E+04  d E =-.121389E+04  mag=     3.8372
  17 F= -.12139249E+04 E0= -.12139249E+04  d E =-.121392E+04  mag=     4.0000
  18 F= -.12140888E+04 E0= -.12140888E+04  d E =-.121409E+04  mag=     4.0000
  19 F= -.12141438E+04 E0= -.12141438E+04  d E =-.121414E+04  mag=     4.0000
  20 F= -.12141914E+04 E0= -.12141914E+04  d E =-.121419E+04  mag=     4.0000
  21 F= -.12142373E+04 E0= -.12142373E+04  d E =-.121424E+04  mag=     4.0000
  22 F= -.12142346E+04 E0= -.12142346E+04  d E =-.121423E+04  mag=     4.0000
  23 F= -.12142956E+04 E0= -.12142956E+04  d E =-.121430E+04  mag=     4.0000
  24 F= -.12142693E+04 E0= -.12142693E+04  d E =-.121427E+04  mag=     4.0000
  25 F= -.12143250E+04 E0= -.12143250E+04  d E =-.121432E+04  mag=     4.0000
  26 F= -.12143284E+04 E0= -.12143284E+04  d E =-.121433E+04  mag=     4.0000
  27 F= -.12143407E+04 E0= -.12143407E+04  d E =-.121434E+04  mag=     4.0000
  28 F= -.12142449E+04 E0= -.12142449E+04  d E =-.121424E+04  mag=     4.0000
  29 F= -.12143563E+04 E0= -.12143563E+04  d E =-.121436E+04  mag=     4.0000
  30 F= -.12143543E+04 E0= -.12143543E+04  d E =-.121435E+04  mag=     4.0000
  31 F= -.12142711E+04 E0= -.12142711E+04  d E =-.121427E+04  mag=     4.0000
  32 F= -.12143590E+04 E0= -.12143590E+04  d E =-.121436E+04  mag=     4.0000
  33 F= -.12143613E+04 E0= -.12143613E+04  d E =-.121436E+04  mag=     4.0000
  34 F= -.12143600E+04 E0= -.12143600E+04  d E =-.121436E+04  mag=     4.0000
  35 F= -.12143396E+04 E0= -.12143396E+04  d E =-.121434E+04  mag=     4.0000
  36 F= -.12143657E+04 E0= -.12143657E+04  d E =-.121437E+04  mag=     4.0000
  37 F= -.12143685E+04 E0= -.12143685E+04  d E =-.121437E+04  mag=     4.0000
  38 F= -.12143694E+04 E0= -.12143694E+04  d E =-.121437E+04  mag=     4.0000
  39 F= -.12143518E+04 E0= -.12143518E+04  d E =-.121435E+04  mag=     4.0000
  40 F= -.12143690E+04 E0= -.12143690E+04  d E =-.121437E+04  mag=     4.0000
  41 F= -.12141126E+04 E0= -.12141126E+04  d E =-.121411E+04  mag=     4.0000
  42 F= -.12143712E+04 E0= -.12143712E+04  d E =-.121437E+04  mag=     4.0000
  43 F= -.12143073E+04 E0= -.12143073E+04  d E =-.121431E+04  mag=     4.0000
   1 F= -.12143754E+04 E0= -.12143754E+04  d E =-.107211E-23  mag=     4.0000

       N       E                     dE             d eps       ncg     rms          rms(c)
DAV:   1    -0.121437536705E+04   -0.12144E+04   -0.34555E-04   810   0.558E-02    0.473E-02
DAV:   2    -0.121437537641E+04   -0.93615E-05   -0.13660E-04   765   0.326E-02    0.530E-02
DAV:   3    -0.121437537751E+04   -0.10963E-05   -0.33338E-05   735   0.144E-02
   1 F= -.12143754E+04 E0= -.12143754E+04  d E =-.107211E-23  mag=     4.0000

  free  energy   TOTEN  =     -1214.37537751 eV
  energy  without entropy=    -1214.37537751  energy(sigma->0) =    -1214.37537751
```

At this charge every ion could keep its nominal one. It started from the perfect crystal's positions, slightly shaken. In 45 steps F fell by 3.85 eV, E0 ended at −1214.3754 eV, and the largest force ended at 0.074 eV/Å. The cell's moment is 4.00 μB, against 0.00 without the defect. The relaxation and the second sampling of k took 94 min of wall time on 60 CPU cores.

Its atoms are Cl 1 to 48, Co 49 to 57, Rb 58 to 65, Cs 66 to 72 and Tl 73 to 80. These are the relaxed atoms nearest to the defect, and any others that moved far, with the moments that VASP found in their spheres.

| Atom | From the defect (Å) | Offset x, y, z (Å) | Moved (Å) | Moment (μB) |
|---|---|---|---|---|
| Co53 (the defect's) | 0.00 | 0.00 0.00 0.00 | 1.41 | 2.70 |
| Cl33 | 2.27 | 0.55 2.20 −0.13 | 2.01 | 0.04 |
| Cl20 | 2.32 | −0.24 −0.79 2.17 | 0.52 | 0.01 |
| Cl13 | 2.32 | −2.27 −0.14 −0.48 | 0.08 | 0.01 |
| Cl6 | 2.32 | 0.87 −1.80 −1.17 | 0.56 | 0.01 |
| Co52 | 3.17 | −2.51 −0.87 1.74 | 0.17 | −2.68 |
| Cl46 | 3.89 | −0.72 1.94 −3.30 | 0.70 | 0.00 |
| Co51 | 4.01 | −0.37 −3.85 −1.05 | 0.30 | −2.68 |
| Cl10 | 4.10 | 3.41 −0.69 2.18 | 0.16 | 0.00 |
| Tl78 | 4.18 | −1.62 −1.09 −3.69 | 0.41 | 0.00 |
| Cl26 | 4.19 | 2.92 0.72 −2.92 | 0.22 | 0.20 |
| Rb58 | 4.20 | −2.83 3.06 0.55 | 0.22 | 0.00 |
| Cl31 | 4.25 | 1.68 2.44 3.05 | 0.15 | 0.04 |
| Cl15 | 4.61 | −3.52 0.83 2.85 | 0.15 | −0.04 |
| Tl80 | 4.61 | 0.11 4.01 −2.26 | 0.73 | 0.00 |
| Cl16 | 4.83 | −0.53 −4.69 1.03 | 0.31 | −0.06 |
| Tl73 | 5.28 | 5.16 −0.87 −0.68 | 0.45 | 0.00 |
| Co55 | 5.79 | 4.26 2.39 −3.10 | 0.21 | 2.95 |
| Cl19 | 5.90 | 0.93 −5.43 −2.10 | 0.45 | −0.04 |
| Cl43 | 5.96 | −2.49 4.96 −2.17 | 0.39 | −0.03 |
| Cl48 | 6.01 | 0.75 5.90 −0.86 | 1.44 | 0.01 |

These pairs are much closer than any of their kind in the perfect crystal: Co–Co at 3.17 Å.

VASP's levels round the last filled one were these, in eV.

```
 spin component 1
 k-point     1 :       0.2300   -0.2300    0.2500
  band No.  band energies     occupation
    316      -0.5699      1.00000
    317      -0.5039      1.00000
    318      -0.3712      1.00000
    319      -0.2810      1.00000
    320      -0.2599      1.00000
    321      -0.2192      1.00000
    322       1.5528      0.00000
    323       1.9296      0.00000
    324       2.1021      0.00000
    325       2.2106      0.00000
    326       2.6879      0.00000
    327       2.9287      0.00000
 spin component 2
 k-point     1 :       0.2300   -0.2300    0.2500
  band No.  band energies     occupation
    312      -0.4220      1.00000
    313      -0.3454      1.00000
    314      -0.2748      1.00000
    315      -0.2410      1.00000
    316      -0.2154      1.00000
    317      -0.1855      1.00000
    318       0.4286      0.00000
    319       0.7543      0.00000
    320       0.9172      0.00000
    321       1.5309      0.00000
    322       1.8767      0.00000
    323       1.9494      0.00000
```

The mean potential at the atoms differs from the perfect cell's so that +0.110 eV is added to each, and the perfect cell's highest filled level, −0.230 eV, is taken away. The shares are from VASP's projections on the atoms.

| Spin | Band | Level (eV) | Filling | Atoms spanned | Largest shares |
|---|---|---|---|---|---|
| up | 321 | 0.12 | 1.00 | 4.6 | Co57 33%, Co56 30%, Cl38 6% |
| up | 322 | 1.89 | 0.00 | 4.3 | Tl80 42%, Cl46 15%, Cl48 15% |
| down | 316 | 0.13 | 1.00 | 2.9 | Co54 57%, Cl47 8%, Cl42 8% |
| down | 317 | 0.15 | 1.00 | 2.2 | Co54 66%, Cl42 9%, Cl47 8% |
| down | 318 | 0.77 | 0.00 | 1.6 | Co55 79%, Cl32 8%, Cl26 6% |
| down | 319 | 1.09 | 0.00 | 1.9 | Co55 72%, Cl32 8%, Cl25 7% |
| down | 320 | 1.26 | 0.00 | 1.6 | Co55 78%, Cl32 6%, Cl27 6% |
| down | 321 | 1.87 | 0.00 | 5.3 | Tl80 36%, Cl48 14%, Cl46 13% |

But the nominal charges don't describe this state. The lowest empty orbital is led by Co55, where an electron's potential energy has changed by −2.3 eV, so that ion has been oxidised.

VASP's potentials at the atoms were these, in eV.

```
       1 -96.9617       2 -97.1757       3 -97.4950       4 -97.4153       5 -97.2308
       6 -98.1891       7 -97.5592       8 -96.9668       9 -97.3880      10 -97.2157
      11 -97.0031      12 -97.2027      13 -98.2375      14 -97.1423      15 -97.6457
      16 -97.1024      17 -97.4419      18 -96.9772      19 -97.4866      20 -97.9766
      21 -97.2790      22 -97.2678      23 -96.7971      24 -97.2806      25 -97.8172
      26 -97.9604      27 -98.0004      28 -97.0974      29 -97.4884      30 -97.0328
      31 -97.2846      32 -98.0105      33 -97.6617      34 -97.3752      35 -96.8779
      36 -97.4198      37 -97.2170      38 -97.0007      39 -97.2648      40 -96.9751
      41 -97.4335      42 -96.8499      43 -97.5373      44 -96.8436      45 -97.4940
      46 -97.8838      47 -96.8031      48 -97.9096      49 -92.6462      50 -92.6194
      51 -92.9199      52 -93.1112      53 -93.5172      54 -92.4971      55 -95.0552
      56 -92.5986      57 -92.5703      58 -15.4977      59 -15.3453      60 -15.5491
      61 -15.5056      62 -15.4337      63 -15.5196      64 -15.3699      65 -15.3066
      66 -54.5365      67 -54.4867      68 -54.3316      69 -54.3798      70 -54.5547
      71 -54.5337      72 -54.5953      73 -93.5842      74 -93.4343      75 -94.3357
      76 -94.4975      77 -93.6728      78 -93.6462      79 -94.5409      80 -94.9165
```

Co55, 5.8 Å away, lies 2.4 V from the far atoms' median. So the alignment leaves out Cl25 and Cl32.

The point-charge model gives +0.809 eV for the images. Beyond 6.31 Å the 39 remaining far atoms' potentials differ from the model's by +0.097 V, with a scatter of 0.091 V. So E_corr = 0.809 − (+2)(0.097) = +0.614 eV.

E_defect − E_perfect = −1214.3754 − (−1229.9549) = 15.579 eV.

With the second sampling of k the same atoms gave this.

```
   1 F= -.12143727E+04 E0= -.12143727E+04  d E =-.930013E-26  mag=     4.0000
```

There the difference is −1214.3727 − (−1229.9487) = 15.576 eV. The error bar is √(0.004² + 0.181² + 0.003²), which is rounded to 0.18 eV.

Against the pure elements, with E_F = 0, E_f = 15.579 + (0.614) + (−24.561) − (−11.382) + (+2)(−0.224) = 2.57 ± 0.18 eV. It becomes 2.57 + (−4.03) − (−2.67) = 1.21 eV when fixed by the rival phases.

##### Charge +1

VASP printed this energy after each step of the relaxation, in eV, and then these last iterations.

```
   1 F= -.12099270E+04 E0= -.12099186E+04  d E =-.167523E-01  mag=     2.2811
   1 F= -.12109537E+04 E0= -.12109467E+04  d E =-.121095E+04  mag=     2.6472
   2 F= -.12116127E+04 E0= -.12116082E+04  d E =-.121161E+04  mag=     2.7217
   3 F= -.12123202E+04 E0= -.12123202E+04  d E =-.121232E+04  mag=     3.0000
   4 F= -.12126672E+04 E0= -.12126672E+04  d E =-.121267E+04  mag=     3.0000
   5 F= -.12132648E+04 E0= -.12132648E+04  d E =-.121326E+04  mag=     3.0000
   6 F= -.12139018E+04 E0= -.12139018E+04  d E =-.121390E+04  mag=     3.0000
   7 F= -.12142001E+04 E0= -.12142001E+04  d E =-.121420E+04  mag=     3.0000
   8 F= -.12142968E+04 E0= -.12142968E+04  d E =-.121430E+04  mag=     3.0000
   9 F= -.12144068E+04 E0= -.12144068E+04  d E =-.121441E+04  mag=     3.0000
  10 F= -.12145398E+04 E0= -.12145398E+04  d E =-.121454E+04  mag=     3.0000
  11 F= -.12146223E+04 E0= -.12146223E+04  d E =-.121462E+04  mag=     3.0000
  12 F= -.12146476E+04 E0= -.12146476E+04  d E =-.121465E+04  mag=     3.0000
  13 F= -.12146770E+04 E0= -.12146770E+04  d E =-.121468E+04  mag=     3.0000
  14 F= -.12146210E+04 E0= -.12146210E+04  d E =-.121462E+04  mag=     3.0000
  15 F= -.12146879E+04 E0= -.12146879E+04  d E =-.121469E+04  mag=     3.0000
  16 F= -.12146933E+04 E0= -.12146933E+04  d E =-.121469E+04  mag=     3.0000
  17 F= -.12146812E+04 E0= -.12146812E+04  d E =-.121468E+04  mag=     3.0000
  18 F= -.12146961E+04 E0= -.12146961E+04  d E =-.121470E+04  mag=     3.0000
  19 F= -.12146283E+04 E0= -.12146283E+04  d E =-.121463E+04  mag=     3.0000
  20 F= -.12146992E+04 E0= -.12146992E+04  d E =-.121470E+04  mag=     3.0000
  21 F= -.12147017E+04 E0= -.12147017E+04  d E =-.121470E+04  mag=     3.0000
  22 F= -.12147010E+04 E0= -.12147010E+04  d E =-.121470E+04  mag=     3.0000
  23 F= -.12146990E+04 E0= -.12146990E+04  d E =-.121470E+04  mag=     3.0000
  24 F= -.12146998E+04 E0= -.12146998E+04  d E =-.121470E+04  mag=     3.0000
  25 F= -.12146863E+04 E0= -.12146863E+04  d E =-.121469E+04  mag=     3.0000
   1 F= -.12146873E+04 E0= -.12146873E+04  d E =-.336576E-13  mag=     3.0000

       N       E                     dE             d eps       ncg     rms          rms(c)
DAV:   1    -0.121468723400E+04   -0.12147E+04   -0.50388E-04   780   0.130E-01    0.810E-02
DAV:   2    -0.121468725230E+04   -0.18299E-04   -0.21305E-04   690   0.309E-02    0.573E-02
DAV:   3    -0.121468725565E+04   -0.33571E-05   -0.42591E-05   690   0.141E-02
   1 F= -.12146873E+04 E0= -.12146873E+04  d E =-.336576E-13  mag=     3.0000

  free  energy   TOTEN  =     -1214.68725565 eV
  energy  without entropy=    -1214.68725565  energy(sigma->0) =    -1214.68725565
```

It has 1 electron more than the nominal charges would give. It started from the perfect crystal's positions, with the bonds round one or two ions bent to hold the extra charge, slightly shaken. In 27 steps F fell by 4.76 eV, E0 ended at −1214.6873 eV, and the largest force ended at 0.250 eV/Å. The cell's moment is 3.00 μB, against 0.00 without the defect. The relaxation and the second sampling of k took 103 min of wall time on 60 CPU cores.

Its atoms are Cl 1 to 48, Co 49 to 57, Rb 58 to 65, Cs 66 to 72 and Tl 73 to 80. These are the relaxed atoms nearest to the defect, and any others that moved far, with the moments that VASP found in their spheres.

| Atom | From the defect (Å) | Offset x, y, z (Å) | Moved (Å) | Moment (μB) |
|---|---|---|---|---|
| Co53 (the defect's) | 0.00 | 0.00 0.00 0.00 | 1.76 | 2.73 |
| Cl20 | 2.33 | 0.64 2.02 −0.97 | 0.53 | 0.00 |
| Cl1 | 2.41 | 2.07 −0.41 1.16 | 0.87 | 0.06 |
| Cl14 | 2.44 | −2.25 0.07 −0.94 | 0.66 | −0.01 |
| Cl16 | 2.50 | 0.54 −1.68 −1.77 | 0.78 | 0.00 |
| Cl17 | 2.57 | −0.99 1.33 1.96 | 0.60 | 0.02 |
| Co52 | 3.11 | −1.54 2.10 −1.70 | 0.33 | −2.67 |
| Rb65 | 4.20 | 1.95 3.00 2.20 | 0.16 | 0.00 |
| Co50 | 4.21 | 2.25 −1.21 3.35 | 0.48 | 2.69 |
| Co51 | 4.30 | 0.70 −1.23 −4.06 | 0.37 | −2.68 |
| Cs67 | 4.49 | 3.98 −1.11 −1.78 | 0.49 | 0.00 |
| Cl15 | 4.56 | −2.48 3.79 −0.55 | 0.19 | −0.05 |
| Cl12 | 4.66 | −1.27 −4.47 0.24 | 0.08 | 0.00 |
| Rb60 | 4.78 | −4.34 0.35 1.96 | 0.18 | 0.00 |
| Cl10 | 4.81 | 4.24 2.14 −0.74 | 0.30 | 0.00 |
| Cl11 | 5.12 | −1.39 −0.98 −4.83 | 0.31 | −0.05 |
| Cs66 | 5.58 | 2.13 3.81 −3.47 | 0.33 | 0.00 |
| Cl34 | 6.03 | −5.63 1.87 −1.05 | 0.42 | 0.00 |
| Cl24 | 6.07 | −0.40 3.44 4.98 | 0.35 | 0.00 |
| Cl8 | 6.08 | 4.40 −1.50 3.93 | 0.52 | 0.06 |
| Cl19 | 6.17 | 1.74 −3.00 −5.09 | 0.32 | −0.04 |
| Tl77 | 6.74 | −4.54 2.15 −4.49 | 0.30 | 0.00 |

These pairs are much closer than any of their kind in the perfect crystal: Co–Co at 3.11 Å.

VASP's levels round the last filled one were these, in eV.

```
 spin component 1
 k-point     1 :       0.2300   -0.2300    0.2500
  band No.  band energies     occupation
    316      -0.5332      1.00000
    317      -0.4831      1.00000
    318      -0.3666      1.00000
    319      -0.2788      1.00000
    320      -0.2433      1.00000
    321      -0.1749      1.00000
    322       1.7211      0.00000
    323       1.9723      0.00000
    324       2.0662      0.00000
    325       2.1740      0.00000
    326       2.6551      0.00000
    327       2.7842      0.00000
 spin component 2
 k-point     1 :       0.2300   -0.2300    0.2500
  band No.  band energies     occupation
    313      -0.3838      1.00000
    314      -0.3070      1.00000
    315      -0.2740      1.00000
    316      -0.2393      1.00000
    317      -0.2216      1.00000
    318      -0.1280      1.00000
    319       1.6940      0.00000
    320       1.9689      0.00000
    321       2.0225      0.00000
    322       2.0685      0.00000
    323       2.1707      0.00000
    324       2.4222      0.00000
```

The mean potential at the atoms differs from the perfect cell's so that +0.061 eV is added to each, and the perfect cell's highest filled level, −0.230 eV, is taken away. The shares are from VASP's projections on the atoms.

| Spin | Band | Level (eV) | Filling | Atoms spanned | Largest shares |
|---|---|---|---|---|---|
| up | 321 | 0.12 | 1.00 | 4 | Co56 44%, Co57 21%, Cl30 7% |
| up | 322 | 2.01 | 0.00 | 4.5 | Tl76 41%, Cl22 14%, Cl24 13% |
| down | 318 | 0.16 | 1.00 | 2.9 | Co54 56%, Cl47 11%, Cl42 10% |
| down | 319 | 1.99 | 0.00 | 4.7 | Tl76 40%, Cl22 14%, Cl24 13% |

VASP's potentials at the atoms were these, in eV.

```
       1 -97.9466       2 -97.1884       3 -97.7504       4 -97.3224       5 -97.3764
       6 -97.2133       7 -97.6260       8 -96.9737       9 -97.3094      10 -97.3013
      11 -97.0456      12 -97.2341      13 -97.5818      14 -98.0047      15 -97.7680
      16 -97.7837      17 -97.6670      18 -96.9600      19 -97.4852      20 -98.0889
      21 -97.3782      22 -97.6310      23 -96.6856      24 -97.7052      25 -96.9587
      26 -97.0876      27 -97.4498      28 -97.2549      29 -97.4183      30 -97.0243
      31 -97.4124      32 -96.9936      33 -97.5265      34 -97.4068      35 -96.8929
      36 -97.3494      37 -97.1984      38 -96.9482      39 -97.3566      40 -96.9837
      41 -97.4751      42 -96.8566      43 -97.4966      44 -96.7563      45 -97.4355
      46 -97.1650      47 -96.7167      48 -97.2001      49 -92.6105      50 -92.8610
      51 -92.8616      52 -93.2153      53 -93.8470      54 -92.5064      55 -92.6139
      56 -92.5660      57 -92.5844      58 -15.4743      59 -15.4724      60 -15.4837
      61 -15.3932      62 -15.5484      63 -15.6236      64 -15.6203      65 -15.6060
      66 -54.4658      67 -54.7906      68 -54.2574      69 -54.3693      70 -54.4788
      71 -54.3773      72 -54.4870      73 -93.5466      74 -93.4961      75 -94.4411
      76 -94.7433      77 -93.5868      78 -93.6793      79 -94.5407      80 -94.5174
```

The point-charge model gives +0.202 eV for the images. Beyond 6.31 Å the 47 far atoms' potentials differ from the model's by +0.021 V, with a scatter of 0.068 V. So E_corr = 0.202 − (+1)(0.021) = +0.181 eV.

E_defect − E_perfect = −1214.6873 − (−1229.9549) = 15.268 eV.

With the second sampling of k the same atoms gave this.

```
   1 F= -.12146757E+04 E0= -.12146757E+04  d E =-.876417E-12  mag=     3.0000
```

There the difference is −1214.6757 − (−1229.9487) = 15.273 eV. The error bar is √(0.005² + 0.068² + 0.020²), which is rounded to 0.07 eV.

Against the pure elements, with E_F = 0, E_f = 15.268 + (0.181) + (−24.561) − (−11.382) + (+1)(−0.224) = 2.05 ± 0.07 eV. It becomes 2.05 + (−4.03) − (−2.67) = 0.69 eV when fixed by the rival phases.

##### Charge 0

VASP printed this energy after each step of the relaxation, in eV, and then these last iterations.

```
   1 F= -.12105714E+04 E0= -.12105686E+04  d E =-.549508E-02  mag=     2.0000
   1 F= -.12123632E+04 E0= -.12123613E+04  d E =-.121236E+04  mag=     4.0000
   2 F= -.12126412E+04 E0= -.12126411E+04  d E =-.121264E+04  mag=     3.9798
   3 F= -.12125123E+04 E0= -.12125123E+04  d E =-.121251E+04  mag=     3.9999
   4 F= -.12128484E+04 E0= -.12128484E+04  d E =-.121285E+04  mag=     3.9932
   5 F= -.12129148E+04 E0= -.12129148E+04  d E =-.121291E+04  mag=     3.9998
   6 F= -.12129477E+04 E0= -.12129477E+04  d E =-.121295E+04  mag=     4.0005
   7 F= -.12129606E+04 E0= -.12129606E+04  d E =-.121296E+04  mag=     4.0002
   8 F= -.12129762E+04 E0= -.12129762E+04  d E =-.121298E+04  mag=     3.9998
   9 F= -.12130064E+04 E0= -.12130064E+04  d E =-.121301E+04  mag=     3.9999
  10 F= -.12124683E+04 E0= -.12124683E+04  d E =-.121247E+04  mag=     4.0051
  11 F= -.12130173E+04 E0= -.12130173E+04  d E =-.121302E+04  mag=     4.0001
  12 F= -.12130117E+04 E0= -.12130117E+04  d E =-.121301E+04  mag=     4.0000
  13 F= -.12132260E+04 E0= -.12132260E+04  d E =-.121323E+04  mag=     4.0000
  14 F= -.12132697E+04 E0= -.12132697E+04  d E =-.121327E+04  mag=     3.9999
  15 F= -.12133661E+04 E0= -.12133661E+04  d E =-.121337E+04  mag=     3.9998
  16 F= -.12134569E+04 E0= -.12134569E+04  d E =-.121346E+04  mag=     4.0000
  17 F= -.12134823E+04 E0= -.12134823E+04  d E =-.121348E+04  mag=     4.0000
  18 F= -.12135256E+04 E0= -.12135256E+04  d E =-.121353E+04  mag=     4.0000
  19 F= -.12135422E+04 E0= -.12135422E+04  d E =-.121354E+04  mag=     4.0000
  20 F= -.12135546E+04 E0= -.12135546E+04  d E =-.121355E+04  mag=     4.0000
  21 F= -.12135622E+04 E0= -.12135622E+04  d E =-.121356E+04  mag=     4.0000
  22 F= -.12135662E+04 E0= -.12135662E+04  d E =-.121357E+04  mag=     4.0000
   1 F= -.12135696E+04 E0= -.12135696E+04  d E =-.407563E-24  mag=     4.0000
   1 F= -.12134099E+04 E0= -.12134099E+04  d E =-.109835E-22  mag=     4.0000
   1 F= -.12135652E+04 E0= -.12135652E+04  d E =-.219769E-24  mag=     4.0009
   1 F= -.12135710E+04 E0= -.12135710E+04  d E =-.374096E-23  mag=     4.0000

       N       E                     dE             d eps       ncg     rms          rms(c)
...
DAV:   9    -0.121357348563E+04    0.20260E-02   -0.14000E-02  1725   0.277E-01    0.476E-01
DAV:  10    -0.121357278789E+04    0.69774E-03   -0.31654E-03  1710   0.120E-01    0.306E-01
DAV:  11    -0.121357201467E+04    0.77322E-03   -0.16293E-03  1665   0.138E-01    0.126E-01
DAV:  12    -0.121357088124E+04    0.11334E-02   -0.41224E-03  1965   0.275E-01    0.134E-01
DAV:  13    -0.121357113610E+04   -0.25486E-03   -0.45916E-03  1530   0.123E-01    0.200E-01
DAV:  14    -0.121357097814E+04    0.15796E-03   -0.41906E-04   885   0.501E-02
   1 F= -.12135710E+04 E0= -.12135710E+04  d E =-.374096E-23  mag=     4.0000

  free  energy   TOTEN  =     -1213.57097814 eV
  energy  without entropy=    -1213.57097814  energy(sigma->0) =    -1213.57097814
```

It has 2 electrons more than the nominal charges would give. It started from PET-MAD's structure, with the bonds round one or two ions bent to hold the extra charge, slightly shaken. In 27 steps F fell by 3.00 eV, E0 ended at −1213.5710 eV, and the largest force ended at 0.031 eV/Å. The cell's moment is 4.00 μB, against 0.00 without the defect. The relaxation and the second sampling of k took 51 min of wall time on 60 CPU cores.

Its atoms are Cl 1 to 48, Co 49 to 57, Rb 58 to 65, Cs 66 to 72 and Tl 73 to 80. These are the relaxed atoms nearest to the defect, and any others that moved far, with the moments that VASP found in their spheres.

| Atom | From the defect (Å) | Offset x, y, z (Å) | Moved (Å) | Moment (μB) |
|---|---|---|---|---|
| Co53 (the defect's) | 0.00 | 0.00 0.00 0.00 | 1.67 | 2.69 |
| Cl12 | 2.21 | −0.89 −1.52 −1.33 | 1.29 | 0.07 |
| Cl22 | 2.30 | −1.65 0.91 1.32 | 0.48 | 0.04 |
| Cl1 | 2.32 | 1.67 1.37 −0.85 | 1.37 | 0.08 |
| Cl2 | 2.36 | 1.45 −0.90 1.64 | 0.27 | 0.08 |
| Co50 | 3.08 | 2.57 1.10 1.28 | 0.22 | 2.68 |
| Cl3 | 4.02 | 1.61 2.92 2.25 | 0.21 | 0.04 |
| Tl74 | 4.02 | −3.04 −2.39 1.09 | 0.16 | 0.00 |
| Cl17 | 4.14 | −1.08 3.99 −0.20 | 0.12 | 0.00 |
| Cl23 | 4.17 | 2.68 −2.05 −2.46 | 0.18 | 0.05 |
| Cs68 | 4.18 | 1.24 −3.99 0.14 | 0.10 | 0.00 |
| Tl76 | 4.36 | −1.13 3.58 2.22 | 0.23 | 0.00 |
| Cs69 | 4.58 | −0.37 −0.58 4.53 | 0.15 | 0.00 |
| Cl30 | 4.78 | −0.58 −3.61 3.07 | 0.09 | −0.04 |
| Cl8 | 5.08 | 4.74 0.92 1.58 | 0.49 | 0.06 |
| Cs67 | 5.33 | 3.34 1.04 −4.02 | 0.30 | 0.00 |
| Cl14 | 5.49 | −2.92 2.26 −4.05 | 0.39 | −0.05 |
| Cl21 | 5.50 | −2.02 −5.12 −0.15 | 0.34 | 0.16 |
| Tl75 | 5.77 | −2.00 −4.64 −2.78 | 0.13 | 0.29 |
| Tl77 | 5.80 | 3.81 −2.45 3.62 | 0.49 | 0.00 |
| Cl10 | 6.73 | 4.31 4.12 −3.11 | 0.40 | 0.05 |

These pairs are much closer than any of their kind in the perfect crystal: Co–Co at 3.08 Å.

VASP's levels round the last filled one were these, in eV.

```
 spin component 1
 k-point     1 :       0.2300   -0.2300    0.2500
  band No.  band energies     occupation
    317      -0.3160      1.00000
    318      -0.2789      1.00000
    319      -0.2652      1.00000
    320      -0.2539      1.00000
    321      -0.1791      1.00000
    322       0.5483      1.00000
    323       1.6480      0.00000
    324       1.9151      0.00000
    325       1.9651      0.00000
    326       3.1131      0.00000
    327       3.2201      0.00000
    328       3.2684      0.00000
 spin component 2
 k-point     1 :       0.2300   -0.2300    0.2500
  band No.  band energies     occupation
    313      -0.4133      1.00000
    314      -0.3405      1.00000
    315      -0.3240      1.00000
    316      -0.2954      1.00000
    317      -0.2453      1.00000
    318      -0.1619      1.00000
    319       1.1722      0.00000
    320       1.5616      0.00000
    321       1.9219      0.00000
    322       1.9576      0.00000
    323       2.2999      0.00000
    324       2.6653      0.00000
```

The mean potential at the atoms differs from the perfect cell's so that +0.044 eV is added to each, and the perfect cell's highest filled level, −0.230 eV, is taken away. The shares are from VASP's projections on the atoms.

| Spin | Band | Level (eV) | Filling | Atoms spanned | Largest shares |
|---|---|---|---|---|---|
| up | 322 | 0.82 | 1.00 | 4.8 | Tl75 37%, Cl5 17%, Cl21 17% |
| up | 323 | 1.92 | 0.00 | 4.6 | Tl76 40%, Cl17 14%, Cl9 13% |
| down | 318 | 0.11 | 1.00 | 2.8 | Co54 58%, Cl42 9%, Cl47 8% |
| down | 319 | 1.45 | 0.00 | 4.4 | Tl75 39%, Cl5 18%, Cl21 18% |
| down | 320 | 1.84 | 0.00 | 5.7 | Tl76 35%, Cl17 13%, Cl9 13% |

E_defect − E_perfect = −1213.5710 − (−1229.9549) = 16.384 eV.

With the second sampling of k the same atoms gave this.

```
   1 F= -.12135604E+04 E0= -.12135604E+04  d E =-.283524E-16  mag=     4.0000
```

There the difference is −1213.5604 − (−1229.9487) = 16.388 eV. The error bar is √(0.004² + 0.002²), which is rounded to 0.01 eV.

Against the pure elements, with E_F = 0, E_f = 16.384 + (−24.561) − (−11.382) = 3.21 ± 0.01 eV. It becomes 3.21 + (−4.03) − (−2.67) = 1.85 eV when fixed by the rival phases.

##### Charge 0, another start, from Cs1

VASP printed this energy after each step of the relaxation, in eV, and then these last iterations.

```
   1 F= -.12118007E+04 E0= -.12117990E+04  d E =-.356087E-02  mag=     2.0002
   1 F= -.12122194E+04 E0= -.12122194E+04  d E =-.256881E-24  mag=     2.0000
   1 F= -.12124252E+04 E0= -.12124252E+04  d E =-.451502E-31  mag=     2.0000
   1 F= -.12124858E+04 E0= -.12124858E+04  d E =-.830209E-12  mag=     2.0001
   1 F= -.12125185E+04 E0= -.12125185E+04  d E =-.169971E-30  mag=     2.0000
   1 F= -.12125713E+04 E0= -.12125713E+04  d E =-.200286E-22  mag=     1.9976
   1 F= -.12125985E+04 E0= -.12125985E+04  d E =-.283693E-11  mag=     8.0000
   1 F= -.12127594E+04 E0= -.12127594E+04  d E =-.435910E-33  mag=     8.0000
   1 F= -.12128982E+04 E0= -.12128982E+04  d E =-.419161E-25  mag=     7.9993
   1 F= -.12129774E+04 E0= -.12129774E+04  d E =-.461159E-18  mag=     8.0006
   1 F= -.12130048E+04 E0= -.12130048E+04  d E =-.650789E-26  mag=     8.0000
   1 F= -.12130207E+04 E0= -.12130207E+04  d E =-.125448E-19  mag=     8.0000
   1 F= -.12130268E+04 E0= -.12130268E+04  d E =-.126596E-31  mag=     8.0000

       N       E                     dE             d eps       ncg     rms          rms(c)
...
DAV:   7    -0.121302768592E+04    0.41928E-01   -0.14150E-01  1815   0.706E-01    0.900E-01
DAV:   8    -0.121302860395E+04   -0.91803E-03   -0.31510E-02  1455   0.314E-01    0.411E-01
DAV:   9    -0.121302778065E+04    0.82330E-03   -0.39676E-03  1770   0.149E-01    0.320E-01
DAV:  10    -0.121302725827E+04    0.52238E-03   -0.15446E-03  1695   0.104E-01    0.191E-01
DAV:  11    -0.121302688567E+04    0.37259E-03   -0.18095E-03  1770   0.130E-01    0.865E-02
DAV:  12    -0.121302683221E+04    0.53468E-04   -0.11193E-03  1425   0.701E-02
   1 F= -.12130268E+04 E0= -.12130268E+04  d E =-.126596E-31  mag=     8.0000

  free  energy   TOTEN  =     -1213.02683221 eV
  energy  without entropy=    -1213.02683221  energy(sigma->0) =    -1213.02683221
```

It has 2 electrons more than the nominal charges would give. It started from PET-OMat's structure, with the bonds round one or two ions bent to hold the extra charge, slightly shaken. In 13 steps F fell by 1.23 eV, E0 ended at −1213.0268 eV, and the largest force ended at 0.052 eV/Å. The cell's moment is 8.00 μB, against 0.00 without the defect. The relaxation and the second sampling of k took 60 min of wall time on 60 CPU cores.

Its atoms are Cl 1 to 48, Co 49 to 57, Rb 58 to 65, Cs 66 to 72 and Tl 73 to 80. These are the relaxed atoms nearest to the defect, and any others that moved far, with the moments that VASP found in their spheres.

| Atom | From the defect (Å) | Offset x, y, z (Å) | Moved (Å) | Moment (μB) |
|---|---|---|---|---|
| Co53 (the defect's) | 0.00 | 0.00 0.00 0.00 | 4.00 | 2.23 |
| Cl11 | 2.44 | −1.26 −1.00 −1.83 | 0.23 | 0.05 |
| Co51 | 2.44 | 0.91 −1.69 −1.51 | 0.29 | 2.42 |
| Cl6 | 2.45 | 2.00 0.33 −1.38 | 0.22 | 0.06 |
| Cl20 | 2.48 | 0.83 1.02 2.10 | 0.30 | −0.04 |
| Cl16 | 2.48 | 0.58 −2.30 0.74 | 0.23 | 0.05 |
| Cl13 | 2.52 | −1.04 2.25 −0.48 | 0.13 | −0.04 |
| Co52 | 2.76 | −1.30 1.70 1.75 | 0.24 | −2.66 |
| Cl14 | 3.10 | −2.51 −0.21 1.81 | 0.09 | −0.04 |
| Tl78 | 4.02 | −0.30 1.79 −3.58 | 0.42 | 0.00 |
| Rb63 | 4.26 | −2.65 −3.29 0.54 | 0.05 | 0.00 |
| Cs67 | 4.30 | 3.85 −1.36 1.33 | 0.11 | 0.00 |
| Cs66 | 4.49 | −0.04 −1.80 4.12 | 0.12 | 0.00 |
| Tl77 | 4.57 | −4.06 1.70 −1.25 | 0.06 | 0.00 |

On the way, 1 of the magnetic ions' moments turned over, so this energy also has that change of spin order in it.

These pairs are much closer than any of their kind in the perfect crystal: Co–Co at 2.44 Å and Co–Co at 2.76 Å.

VASP's levels round the last filled one were these, in eV.

```
 spin component 1
 k-point     1 :       0.2300   -0.2300    0.2500
  band No.  band energies     occupation
    319      -0.4039      1.00000
    320      -0.3564      1.00000
    321      -0.2844      1.00000
    322      -0.2789      1.00000
    323      -0.1966      1.00000
    324      -0.1014      1.00000
    325       1.8027      0.00000
    326       1.9458      0.00000
    327       1.9832      0.00000
    328       2.2018      0.00000
    329       2.6799      0.00000
    330       2.9394      0.00000
 spin component 2
 k-point     1 :       0.2300   -0.2300    0.2500
  band No.  band energies     occupation
    311      -0.1728      1.00000
    312      -0.0601      1.00000
    313       0.0469      1.00000
    314       0.5630      1.00000
    315       0.6273      1.00000
    316       1.0349      1.00000
    317       1.7754      0.00000
    318       1.9233      0.00000
    319       1.9852      0.00000
    320       2.1949      0.00000
    321       2.8496      0.00000
    322       3.1083      0.00000
```

The mean potential at the atoms differs from the perfect cell's so that +0.060 eV is added to each, and the perfect cell's highest filled level, −0.230 eV, is taken away. The shares are from VASP's projections on the atoms.

| Spin | Band | Level (eV) | Filling | Atoms spanned | Largest shares |
|---|---|---|---|---|---|
| up | 324 | 0.19 | 1.00 | 4.1 | Co53 44%, Cl11 16%, Cl20 9% |
| up | 325 | 2.09 | 0.00 | 9 | Tl76 23%, Tl79 19%, Cl22 6% |
| down | 311 | 0.12 | 1.00 | 3.6 | Co55 49%, Co54 15%, Cl26 11% |
| down | 312 | 0.23 | 1.00 | 1.4 | Co51 83%, Cl6 6%, Cl16 4% |
| down | 313 | 0.34 | 1.00 | 1.4 | Co51 83%, Cl11 5%, Cl19 4% |
| down | 314 | 0.85 | 1.00 | 1.2 | Co53 91%, Co51 3% |
| down | 315 | 0.92 | 1.00 | 1.2 | Co53 93% |
| down | 316 | 1.33 | 1.00 | 2.2 | Co53 59%, Co51 33% |
| down | 317 | 2.07 | 0.00 | 8.1 | Tl76 28%, Tl79 14%, Cl24 7% |

E_defect − E_perfect = −1213.0268 − (−1229.9549) = 16.928 eV.

With the second sampling of k the same atoms gave this.

```
   1 F= -.12130198E+04 E0= -.12130198E+04  d E =-.195757E-19  mag=     8.0000
```

There the difference is −1213.0198 − (−1229.9487) = 16.929 eV. The error bar is √(0.001² + 0.004²), which is rounded to 0.01 eV.

Against the pure elements, with E_F = 0, E_f = 16.928 + (−24.561) − (−11.382) = 3.75 ± 0.01 eV. It becomes 3.75 + (−4.03) − (−2.67) = 2.39 eV when fixed by the rival phases. The first start shown for this charge has a formation energy lower by 0.544 eV, and that one counts.

##### Charge −1

VASP printed this energy after each step of the relaxation, in eV, and then these last iterations.

```
   1 F= -.12082376E+04 E0= -.12082376E+04  d E =-.139596E-04  mag=     3.0008
   1 F= -.12092754E+04 E0= -.12092754E+04  d E =-.120928E+04  mag=     2.9989
   2 F= -.12098648E+04 E0= -.12098648E+04  d E =-.120986E+04  mag=     3.0003
   3 F= -.12104183E+04 E0= -.12104183E+04  d E =-.121042E+04  mag=     2.9998
   4 F= -.12108483E+04 E0= -.12108483E+04  d E =-.121085E+04  mag=     3.0000
   5 F= -.12110086E+04 E0= -.12110086E+04  d E =-.121101E+04  mag=     3.0000
   6 F= -.12115013E+04 E0= -.12115013E+04  d E =-.121150E+04  mag=     3.0000
   7 F= -.12119406E+04 E0= -.12119406E+04  d E =-.121194E+04  mag=     3.0000
   8 F= -.12123011E+04 E0= -.12123011E+04  d E =-.121230E+04  mag=     3.0000
   9 F= -.12125525E+04 E0= -.12125525E+04  d E =-.121255E+04  mag=     3.0000
  10 F= -.12127039E+04 E0= -.12127039E+04  d E =-.121270E+04  mag=     3.0000
  11 F= -.12128881E+04 E0= -.12128881E+04  d E =-.121289E+04  mag=     3.0000
  12 F= -.12130089E+04 E0= -.12130089E+04  d E =-.121301E+04  mag=     3.0000
  13 F= -.12130817E+04 E0= -.12130817E+04  d E =-.121308E+04  mag=     3.0000
  14 F= -.12131184E+04 E0= -.12131184E+04  d E =-.121312E+04  mag=     3.0000
  15 F= -.12131420E+04 E0= -.12131420E+04  d E =-.121314E+04  mag=     3.0000
  16 F= -.12131540E+04 E0= -.12131540E+04  d E =-.121315E+04  mag=     3.0000
  17 F= -.12131612E+04 E0= -.12131612E+04  d E =-.121316E+04  mag=     3.0000
  18 F= -.12131665E+04 E0= -.12131665E+04  d E =-.121317E+04  mag=     3.0000
  19 F= -.12131701E+04 E0= -.12131701E+04  d E =-.121317E+04  mag=     3.0000
   1 F= -.12131745E+04 E0= -.12131745E+04  d E =-.122102E-19  mag=     3.0000
   1 F= -.12096698E+04 E0= -.12096698E+04  d E =-.222540E-15  mag=     3.0008
   1 F= -.12112643E+04 E0= -.12112643E+04  d E =-.540697E-15  mag=     2.9997
   1 F= -.12129574E+04 E0= -.12129574E+04  d E =-.363883E-11  mag=     3.0000
   1 F= -.12131333E+04 E0= -.12131333E+04  d E =-.315933E-18  mag=     3.0002
   1 F= -.12131430E+04 E0= -.12131430E+04  d E =-.127409E-11  mag=     3.0000
   1 F= -.12131387E+04 E0= -.12131387E+04  d E =-.110604E-12  mag=     3.0000
   1 F= -.12130864E+04 E0= -.12130864E+04  d E =-.288290E-20  mag=     3.0024
   1 F= -.12131002E+04 E0= -.12131002E+04  d E =-.121310E+04  mag=     3.0000
   2 F= -.12131008E+04 E0= -.12131008E+04  d E =-.121310E+04  mag=     3.0000
   3 F= -.12131078E+04 E0= -.12131078E+04  d E =-.121311E+04  mag=     3.0000
   4 F= -.12131102E+04 E0= -.12131102E+04  d E =-.121311E+04  mag=     3.0000
   1 F= -.12131124E+04 E0= -.12131124E+04  d E =-.176542E-14  mag=     3.0000
   1 F= -.12130846E+04 E0= -.12130846E+04  d E =-.138101E-23  mag=     3.0000
   1 F= -.12131172E+04 E0= -.12131172E+04  d E =-.409221E-18  mag=     3.0000

       N       E                     dE             d eps       ncg     rms          rms(c)
...
DAV:  12    -0.121311816093E+04    0.29418E-02   -0.17975E-02  1752   0.311E-01    0.250E-01
DAV:  13    -0.121311805750E+04    0.10343E-03   -0.60372E-03  1488   0.158E-01    0.164E-01
DAV:  14    -0.121311739514E+04    0.66237E-03   -0.11225E-03  1432   0.126E-01    0.179E-01
DAV:  15    -0.121311686881E+04    0.52632E-03   -0.33996E-03  1968   0.302E-01    0.175E-01
DAV:  16    -0.121311712945E+04   -0.26063E-03   -0.25186E-03  1512   0.921E-02    0.124E-01
DAV:  17    -0.121311715442E+04   -0.24979E-04   -0.15240E-04   744   0.470E-02
   1 F= -.12131172E+04 E0= -.12131172E+04  d E =-.409221E-18  mag=     3.0000

  free  energy   TOTEN  =     -1213.11715442 eV
  energy  without entropy=    -1213.11715442  energy(sigma->0) =    -1213.11715442
```

It has 3 electrons more than the nominal charges would give. It started from the perfect crystal's positions, with the bonds round one or two ions bent to hold the extra charge, slightly shaken. In 35 steps F fell by 4.88 eV, E0 ended at −1213.1172 eV, and the largest force ended at 0.039 eV/Å. The cell's moment is 3.00 μB, against 0.00 without the defect. The last 8 of those steps, a run of their own, and the second sampling of k took 53 min of wall time on 16 CPU cores.

Its atoms are Cl 1 to 48, Co 49 to 57, Rb 58 to 65, Cs 66 to 72 and Tl 73 to 80. These are the relaxed atoms nearest to the defect, and any others that moved far, with the moments that VASP found in their spheres.

| Atom | From the defect (Å) | Offset x, y, z (Å) | Moved (Å) | Moment (μB) |
|---|---|---|---|---|
| Co53 (the defect's) | 0.00 | 0.00 0.00 0.00 | 1.41 | 2.73 |
| Cl22 | 2.29 | −0.99 −1.48 1.45 | 2.48 | 0.04 |
| Cl17 | 2.43 | −0.73 1.90 1.33 | 0.58 | 0.04 |
| Cl20 | 2.44 | 1.02 1.65 −1.48 | 0.33 | −0.02 |
| Cl1 | 2.53 | 2.35 −0.30 0.88 | 0.91 | 0.06 |
| Cl14 | 2.63 | −2.18 0.28 −1.45 | 0.36 | −0.02 |
| Cl16 | 2.84 | 0.57 −1.74 −2.17 | 0.58 | −0.02 |
| Co52 | 3.19 | −1.13 2.21 −2.00 | 0.27 | −2.68 |
| Rb60 | 4.12 | −3.81 0.44 1.51 | 0.25 | 0.00 |
| Co50 | 4.18 | 2.67 −1.02 3.05 | 0.37 | 2.69 |
| Rb65 | 4.24 | 2.23 3.05 1.92 | 0.13 | 0.00 |
| Tl76 | 4.49 | −0.96 0.96 4.28 | 0.41 | 0.00 |
| Cl12 | 4.57 | −0.98 −4.46 −0.20 | 0.12 | 0.00 |
| Cs67 | 4.61 | 3.92 −1.07 −2.18 | 0.16 | 0.00 |
| Co51 | 4.62 | 0.74 −1.16 −4.41 | 0.33 | −2.68 |
| Cl15 | 4.68 | −2.12 4.03 −1.04 | 0.34 | −0.04 |
| Tl74 | 5.63 | −2.58 −4.08 2.89 | 0.48 | 0.00 |
| Rb62 | 6.03 | 1.56 −5.05 −2.92 | 0.40 | 0.00 |
| Cl8 | 6.19 | 4.86 −1.39 3.58 | 0.44 | 0.05 |
| Cl19 | 6.41 | 1.56 −2.99 −5.45 | 0.55 | −0.05 |
| Cl9 | 7.04 | 4.79 −4.23 −2.96 | 0.40 | 0.01 |
| Rb58 | 7.29 | −1.75 6.09 −3.60 | 0.37 | 0.00 |
| Tl73 | 8.38 | 6.71 1.73 −4.72 | 0.55 | 0.00 |
| Rb61 | 8.68 | −2.45 −2.03 −8.07 | 0.30 | 0.00 |

These pairs are much closer than any of their kind in the perfect crystal: Co–Co at 3.19 Å.

VASP's levels round the last filled one were these, in eV.

```
 spin component 1
 k-point     1 :       0.2300   -0.2300    0.2500
  band No.  band energies     occupation
    317      -0.4164      1.00000
    318      -0.3889      1.00000
    319      -0.3569      1.00000
    320      -0.3046      1.00000
    321      -0.2535      1.00000
    322       0.1163      1.00000
    323       1.7642      0.00000
    324       1.9576      0.00000
    325       2.0772      0.00000
    326       2.9321      0.00000
    327       2.9879      0.00000
    328       3.1188      0.00000
 spin component 2
 k-point     1 :       0.2300   -0.2300    0.2500
  band No.  band energies     occupation
    314      -0.3558      1.00000
    315      -0.3029      1.00000
    316      -0.2917      1.00000
    317      -0.2525      1.00000
    318      -0.2126      1.00000
    319       0.1669      1.00000
    320       1.7601      0.00000
    321       1.9544      0.00000
    322       2.0744      0.00000
    323       2.8481      0.00000
    324       3.1271      0.00000
    325       3.1795      0.00000
```

The mean potential at the atoms differs from the perfect cell's so that +0.009 eV is added to each, and the perfect cell's highest filled level, −0.230 eV, is taken away. The shares are from VASP's projections on the atoms.

| Spin | Band | Level (eV) | Filling | Atoms spanned | Largest shares |
|---|---|---|---|---|---|
| up | 322 | 0.35 | 1.00 | 5.8 | Tl76 27%, Cl9 27%, Cl17 12% |
| up | 323 | 2.00 | 0.00 | 5 | Tl80 39%, Cl41 11%, Cl33 11% |
| down | 319 | 0.41 | 1.00 | 6.9 | Tl76 25%, Cl9 23%, Cl17 12% |
| down | 320 | 2.00 | 0.00 | 5 | Tl80 39%, Cl33 11%, Cl41 11% |

VASP's potentials at the atoms were these, in eV.

```
       1 -97.4221       2 -97.1190       3 -97.0553       4 -97.2892       5 -97.4222
       6 -97.1267       7 -97.5694       8 -96.9912       9 -96.1645      10 -97.4818
      11 -97.1005      12 -97.4163      13 -97.4809      14 -97.4476      15 -97.6732
      16 -97.2128      17 -96.7821      18 -96.9635      19 -96.9678      20 -97.6048
      21 -97.4682      22 -96.4873      23 -96.6799      24 -96.2455      25 -97.1108
      26 -97.1240      27 -97.6227      28 -97.3520      29 -97.5038      30 -97.1297
      31 -97.5515      32 -96.8679      33 -97.7512      34 -97.4218      35 -96.9985
      36 -97.3929      37 -97.2086      38 -97.1129      39 -97.5304      40 -97.1623
      41 -97.7436      42 -97.0448      43 -97.6550      44 -96.9705      45 -97.5425
      46 -97.4657      47 -96.9043      48 -97.4462      49 -92.6629      50 -92.5976
      51 -92.6334      52 -93.0348      53 -92.9622      54 -92.7019      55 -92.7458
      56 -92.7525      57 -92.7339      58 -15.5787      59 -15.3350      60 -15.4844
      61 -15.5945      62 -15.4458      63 -15.7346      64 -15.8559      65 -15.4746
      66 -54.6041      67 -54.5258      68 -54.4716      69 -54.4142      70 -54.7828
      71 -54.7228      72 -54.4842      73 -93.6081      74 -93.8453      75 -94.5922
      76 -93.0541      77 -93.6396      78 -93.7300      79 -94.6393      80 -94.7931
```

The point-charge model gives +0.202 eV for the images. Beyond 6.31 Å the 47 far atoms' potentials differ from the model's by −0.038 V, with a scatter of 0.226 V. So E_corr = 0.202 − (−1)(−0.038) = +0.165 eV.

E_defect − E_perfect = −1213.1172 − (−1229.9549) = 16.838 eV.

With the second sampling of k the same atoms gave this.

```
   1 F= -.12131600E+04 E0= -.12131600E+04  d E =-.307416E-30  mag=     3.0000
```

There the difference is −1213.1599 − (−1229.9487) = 16.789 eV. The error bar is √(0.049² + 0.226² + 0.001²), which is rounded to 0.23 eV.

Against the pure elements, with E_F = 0, E_f = 16.838 + (0.165) + (−24.561) − (−11.382) + (−1)(−0.224) = 4.05 ± 0.23 eV. It becomes 4.05 + (−4.03) − (−2.67) = 2.69 eV when fixed by the rival phases.

##### Its transition levels

Its lowest states cross where E_F = (4.05 − (2.05))/2 = 1.00 eV, from +1 to −1.

#### The Co-on-Rb antisite, on site Rb2

##### Charge +2, from Rb1

VASP printed this energy after each step of the relaxation, in eV, and then these last iterations.

```
   1 F= -.12223264E+04 E0= -.12223182E+04  d E =-.162704E-01  mag=     2.7895
   1 F= -.12233479E+04 E0= -.12233396E+04  d E =-.122335E+04  mag=     2.9967
   2 F= -.12240269E+04 E0= -.12240186E+04  d E =-.122403E+04  mag=     3.0117
   3 F= -.12239561E+04 E0= -.12239485E+04  d E =-.122396E+04  mag=     3.3307
   4 F= -.12242400E+04 E0= -.12242320E+04  d E =-.122424E+04  mag=     2.9608
   5 F= -.12245171E+04 E0= -.12245089E+04  d E =-.122452E+04  mag=     3.0609
   6 F= -.12247811E+04 E0= -.12247730E+04  d E =-.122478E+04  mag=     3.1745
   7 F= -.12249565E+04 E0= -.12249485E+04  d E =-.122496E+04  mag=     3.3558
   8 F= -.12244739E+04 E0= -.12244660E+04  d E =-.122447E+04  mag=     3.3002
   9 F= -.12250095E+04 E0= -.12250020E+04  d E =-.122501E+04  mag=     3.4551
  10 F= -.12251714E+04 E0= -.12251644E+04  d E =-.122517E+04  mag=     3.6153
  11 F= -.12252186E+04 E0= -.12252118E+04  d E =-.122522E+04  mag=     3.7302
  12 F= -.12246900E+04 E0= -.12246839E+04  d E =-.122469E+04  mag=     3.8792
  13 F= -.12252848E+04 E0= -.12252787E+04  d E =-.122528E+04  mag=     3.8618
  14 F= -.12252837E+04 E0= -.12252779E+04  d E =-.122528E+04  mag=     3.9454
  15 F= -.12253347E+04 E0= -.12253293E+04  d E =-.122533E+04  mag=     3.9965
  16 F= -.12253686E+04 E0= -.12253632E+04  d E =-.122537E+04  mag=     3.9918
  17 F= -.12253982E+04 E0= -.12253928E+04  d E =-.122540E+04  mag=     3.9862
  18 F= -.12253001E+04 E0= -.12252943E+04  d E =-.122530E+04  mag=     3.9312
  19 F= -.12254412E+04 E0= -.12254356E+04  d E =-.122544E+04  mag=     3.9735
  20 F= -.12254394E+04 E0= -.12254337E+04  d E =-.122544E+04  mag=     3.9652
  21 F= -.12253528E+04 E0= -.12253474E+04  d E =-.122535E+04  mag=     3.9999
  22 F= -.12254664E+04 E0= -.12254608E+04  d E =-.122547E+04  mag=     3.9694
  23 F= -.12254630E+04 E0= -.12254575E+04  d E =-.122546E+04  mag=     4.0000
  24 F= -.12254685E+04 E0= -.12254630E+04  d E =-.122547E+04  mag=     4.0000
  25 F= -.12255137E+04 E0= -.12255081E+04  d E =-.122551E+04  mag=     3.9955
  26 F= -.12255304E+04 E0= -.12255246E+04  d E =-.122553E+04  mag=     3.9582
  27 F= -.12253906E+04 E0= -.12253839E+04  d E =-.122539E+04  mag=     3.7722
  28 F= -.12255288E+04 E0= -.12255223E+04  d E =-.122553E+04  mag=     3.8268
  29 F= -.12255426E+04 E0= -.12255359E+04  d E =-.122554E+04  mag=     3.7678
  30 F= -.12254837E+04 E0= -.12254775E+04  d E =-.122548E+04  mag=     3.8454
  31 F= -.12255457E+04 E0= -.12255394E+04  d E =-.122555E+04  mag=     3.8794
  32 F= -.12255097E+04 E0= -.12255040E+04  d E =-.122551E+04  mag=     3.9643
  33 F= -.12255767E+04 E0= -.12255702E+04  d E =-.122558E+04  mag=     3.8118
  34 F= -.12254706E+04 E0= -.12254649E+04  d E =-.122547E+04  mag=     3.9138
  35 F= -.12255711E+04 E0= -.12255650E+04  d E =-.122557E+04  mag=     3.8777
  36 F= -.12255110E+04 E0= -.12255055E+04  d E =-.122551E+04  mag=     3.9554
  37 F= -.12255503E+04 E0= -.12255448E+04  d E =-.122555E+04  mag=     3.9387
  38 F= -.12255263E+04 E0= -.12255214E+04  d E =-.122553E+04  mag=     3.9911
  39 F= -.12255674E+04 E0= -.12255623E+04  d E =-.122557E+04  mag=     3.9997
  40 F= -.12255736E+04 E0= -.12255685E+04  d E =-.122557E+04  mag=     3.8949
   1 F= -.12255982E+04 E0= -.12255927E+04  d E =-.110277E-01  mag=     3.9698
   1 F= -.12253679E+04 E0= -.12253624E+04  d E =-.111556E-01  mag=     3.8907
   1 F= -.12255252E+04 E0= -.12255206E+04  d E =-.915384E-02  mag=     3.9021
   1 F= -.12255179E+04 E0= -.12255130E+04  d E =-.979358E-02  mag=     3.7569
   1 F= -.12255201E+04 E0= -.12255160E+04  d E =-.832043E-02  mag=     3.9566
   1 F= -.12255079E+04 E0= -.12255033E+04  d E =-.910153E-02  mag=     3.9966
   1 F= -.12256234E+04 E0= -.12256180E+04  d E =-.107014E-01  mag=     3.8756
   1 F= -.12256513E+04 E0= -.12256459E+04  d E =-.107801E-01  mag=     3.8440
   1 F= -.12256668E+04 E0= -.12256631E+04  d E =-.753520E-02  mag=     3.8098
   1 F= -.12256752E+04 E0= -.12256701E+04  d E =-.102435E-01  mag=     3.8115
   1 F= -.12256799E+04 E0= -.12256765E+04  d E =-.691814E-02  mag=     3.8356
   1 F= -.12256879E+04 E0= -.12256877E+04  d E =-.410048E-03  mag=     4.0024
   1 F= -.12252863E+04 E0= -.12252863E+04  d E =-.154975E-19  mag=    -2.0010
   1 F= -.12257220E+04 E0= -.12257220E+04  d E =-.124761E-14  mag=    -2.0071

       N       E                     dE             d eps       ncg     rms          rms(c)
...
DAV:  24    -0.122572551322E+04    0.21952E-02   -0.22384E-02  1848   0.590E-01    0.477E-01
DAV:  25    -0.122572597112E+04   -0.45790E-03   -0.77869E-03  1592   0.202E-01    0.452E-01
DAV:  26    -0.122572382938E+04    0.21417E-02   -0.18822E-03  1696   0.367E-01    0.366E-01
DAV:  27    -0.122572228372E+04    0.15457E-02   -0.50365E-03  1968   0.441E-01    0.249E-01
DAV:  28    -0.122572191389E+04    0.36983E-03   -0.40864E-03  1728   0.212E-01    0.185E-01
DAV:  29    -0.122572198625E+04   -0.72360E-04   -0.14183E-03  1304   0.101E-01
   1 F= -.12257220E+04 E0= -.12257220E+04  d E =-.124761E-14  mag=    -2.0071

  free  energy   TOTEN  =     -1225.72198625 eV
  energy  without entropy=    -1225.72198625  energy(sigma->0) =    -1225.72198625
```

At this charge every ion could keep its nominal one. It started from the perfect crystal's positions, slightly shaken. In 55 steps F fell by 3.40 eV, E0 ended at −1225.7220 eV, and the largest force ended at 0.174 eV/Å. The cell's moment is −2.00 μB, against 0.00 without the defect. The last 9 of those steps, a run of their own, and the second sampling of k took 379 min of wall time on 16 CPU cores.

Its atoms are Cl 1 to 48, Co 49 to 57, Rb 58 to 64, Cs 65 to 72 and Tl 73 to 80. These are the relaxed atoms nearest to the defect, and any others that moved far, with the moments that VASP found in their spheres.

| Atom | From the defect (Å) | Offset x, y, z (Å) | Moved (Å) | Moment (μB) |
|---|---|---|---|---|
| Co53 (the defect's) | 0.00 | 0.00 0.00 0.00 | 1.25 | −2.73 |
| Cl33 | 2.36 | 2.27 −0.06 0.65 | 1.67 | −0.04 |
| Cl8 | 2.40 | −0.46 −1.46 −1.85 | 0.36 | 0.00 |
| Cl29 | 2.41 | −1.90 −1.08 1.02 | 0.76 | −0.03 |
| Cl40 | 2.49 | −0.38 2.08 1.31 | 0.66 | −0.07 |
| Cl43 | 2.52 | 0.71 1.65 −1.77 | 0.47 | −0.07 |
| Co56 | 3.47 | −0.23 3.41 −0.59 | 0.21 | −2.69 |
| Co50 | 3.86 | −2.64 −1.17 −2.57 | 0.18 | 2.69 |
| Tl80 | 3.93 | 3.50 0.80 −1.59 | 0.46 | 0.00 |
| Cl13 | 3.97 | 1.22 −3.77 0.20 | 0.08 | −0.04 |
| Cl46 | 4.14 | 2.97 −1.47 −2.48 | 0.45 | 0.00 |
| Cl3 | 4.22 | −3.89 0.48 −1.57 | 0.06 | 0.04 |
| Cl15 | 4.33 | 0.25 −2.60 3.45 | 0.23 | −0.03 |
| Rb58 | 4.34 | −3.66 1.86 1.42 | 0.15 | 0.00 |
| Tl79 | 4.67 | −2.35 −1.94 3.54 | 0.31 | 0.00 |
| Rb63 | 4.87 | 0.71 0.45 −4.80 | 0.36 | 0.00 |
| Cl48 | 5.17 | 4.19 2.97 −0.58 | 0.78 | 0.01 |
| Cs71 | 5.26 | 2.61 3.96 2.29 | 0.35 | 0.00 |
| Cl34 | 5.77 | −3.17 −4.09 2.56 | 0.47 | 0.00 |
| Co54 | 6.12 | 3.94 0.58 4.65 | 0.10 | 2.96 |
| Cl27 | 6.38 | 6.20 0.33 −1.47 | 0.37 | 0.03 |

On the way, 1 of the magnetic ions' moments turned over, so this energy also has that change of spin order in it.

VASP's levels round the last filled one were these, in eV.

```
 spin component 1
 k-point     1 :       0.2300   -0.2300    0.2500
  band No.  band energies     occupation
    314      -0.3421      1.00000
    315      -0.2750      1.00000
    316      -0.2366      1.00000
    317      -0.1316      1.00000
    318      -0.0945      1.00000
    319      -0.0392      1.00000
    320       1.7414      0.00000
    321       1.9316      0.00000
    322       2.0370      0.00000
    323       2.1430      0.00000
    324       2.4081      0.00000
    325       2.6716      0.00000
 spin component 2
 k-point     1 :       0.2300   -0.2300    0.2500
  band No.  band energies     occupation
    316      -0.4099      1.00000
    317      -0.3253      1.00000
    318      -0.3044      1.00000
    319      -0.1902      1.00000
    320      -0.1503      1.00000
    321      -0.0268      1.00000
    322       0.2487      0.00000
    323       0.5356      0.00000
    324       1.0230      0.00000
    325       1.6770      0.00000
    326       1.7485      0.00000
    327       1.9877      0.00000
```

The mean potential at the atoms differs from the perfect cell's so that +0.026 eV is added to each, and the perfect cell's highest filled level, −0.230 eV, is taken away. The shares are from VASP's projections on the atoms.

| Spin | Band | Level (eV) | Filling | Atoms spanned | Largest shares |
|---|---|---|---|---|---|
| up | 317 | 0.12 | 1.00 | 4.2 | Co51 41%, Co52 24%, Cl11 6% |
| up | 318 | 0.16 | 1.00 | 3.6 | Co52 49%, Co51 13%, Cl20 12% |
| up | 319 | 0.22 | 1.00 | 4.2 | Co52 41%, Co51 22%, Cl14 7% |
| up | 320 | 2.00 | 0.00 | 4.9 | Tl80 40%, Cl46 12%, Cl48 12% |
| down | 320 | 0.11 | 1.00 | 2.5 | Co49 61%, Cl23 12%, Cl18 8% |
| down | 321 | 0.23 | 1.00 | 2.5 | Co49 61%, Cl23 12%, Cl18 11% |
| down | 322 | 0.51 | 0.00 | 1.5 | Co54 80%, Cl47 7%, Cl42 5% |
| down | 323 | 0.79 | 0.00 | 2 | Co54 69%, Cl47 9%, Cl42 7% |
| down | 324 | 1.28 | 0.00 | 1.5 | Co54 80%, Cl47 5%, Cl42 4% |
| down | 325 | 1.93 | 0.00 | 1.9 | Co54 72%, Tl80 4%, Tl75 3% |
| down | 326 | 2.00 | 0.00 | 5.7 | Tl80 35%, Co54 12%, Cl48 11% |

But the nominal charges don't describe this state. The lowest empty orbital is led by Co54, where an electron's potential energy has changed by −2.5 eV, so that ion has been oxidised.

VASP's potentials at the atoms were these, in eV.

```
       1 -96.9122       2 -97.0056       3 -97.3612       4 -97.0781       5 -97.5328
       6 -96.9254       7 -97.1959       8 -97.5527       9 -97.3543      10 -97.3617
      11 -96.8226      12 -97.3196      13 -96.9887      14 -96.7978      15 -97.3317
      16 -96.8153      17 -97.3757      18 -96.6802      19 -97.2904      20 -96.5953
      21 -97.5186      22 -97.0699      23 -96.5531      24 -97.0697      25 -97.0206
      26 -96.9675      27 -97.5302      28 -98.0286      29 -97.5809      30 -97.2986
      31 -98.0632      32 -96.8367      33 -97.7244      34 -97.4777      35 -97.0535
      36 -97.3465      37 -97.2461      38 -96.9394      39 -97.5922      40 -97.7978
      41 -97.3414      42 -98.0351      43 -97.9814      44 -96.8877      45 -97.2330
      46 -97.4824      47 -97.9835      48 -97.6080      49 -92.4281      50 -92.6815
      51 -92.4706      52 -92.4180      53 -93.5158      54 -95.1345      55 -92.5708
      56 -92.9317      57 -92.6299      58 -15.2980      59 -15.3446      60 -15.2866
      61 -15.1679      62 -15.4581      63 -15.2931      64 -15.3753      65 -54.2856
      66 -54.3551      67 -54.3437      68 -54.4388      69 -54.3225      70 -54.5628
      71 -54.8093      72 -54.2311      73 -93.5969      74 -93.6513      75 -94.5853
      76 -94.3773      77 -93.5140      78 -93.3039      79 -94.4689      80 -94.6880
```

Co54, 6.1 Å away, lies 2.6 V from the far atoms' median. So the alignment leaves out Cl28 and Cl42.

The point-charge model gives +0.809 eV for the images. Beyond 6.31 Å the 42 remaining far atoms' potentials differ from the model's by +0.021 V, with a scatter of 0.129 V. So E_corr = 0.809 − (+2)(0.021) = +0.766 eV.

E_defect − E_perfect = −1225.7220 − (−1229.9549) = 4.233 eV.

With the second sampling of k the same atoms gave this.

```
   1 F= -.12257026E+04 E0= -.12257026E+04  d E =-.515751E-17  mag=    -2.0003
```

There the difference is −1225.7026 − (−1229.9487) = 4.246 eV. The error bar is √(0.013² + 0.258² + 0.042²), which is rounded to 0.26 eV.

Against the pure elements, with E_F = 0, E_f = 4.233 + (0.766) + (−13.635) − (−11.382) + (+2)(−0.224) = 2.30 ± 0.26 eV. It becomes 2.30 + (−3.79) − (−2.67) = 1.18 eV when fixed by the rival phases.

##### Charge +2, another start

VASP printed this energy after each step of the relaxation, in eV, and then these last iterations.

```
   1 F= -.12222022E+04 E0= -.12221943E+04  d E =-.157834E-01  mag=     2.9126
   1 F= -.12231938E+04 E0= -.12231875E+04  d E =-.122319E+04  mag=     3.1304
   2 F= -.12237038E+04 E0= -.12236975E+04  d E =-.122370E+04  mag=     3.0127
   3 F= -.12239356E+04 E0= -.12239295E+04  d E =-.122394E+04  mag=     2.9729
   4 F= -.12238902E+04 E0= -.12238848E+04  d E =-.122389E+04  mag=     2.7737
   5 F= -.12241851E+04 E0= -.12241796E+04  d E =-.122419E+04  mag=     2.8316
   6 F= -.12244461E+04 E0= -.12244408E+04  d E =-.122445E+04  mag=     2.7599
   7 F= -.12244973E+04 E0= -.12244922E+04  d E =-.122450E+04  mag=     2.6415
   8 F= -.12245619E+04 E0= -.12245571E+04  d E =-.122456E+04  mag=     2.5396
   9 F= -.12246842E+04 E0= -.12246795E+04  d E =-.122468E+04  mag=     2.5246
  10 F= -.12246691E+04 E0= -.12246642E+04  d E =-.122467E+04  mag=     2.5353
  11 F= -.12246445E+04 E0= -.12246392E+04  d E =-.122464E+04  mag=     2.5552
  12 F= -.12247111E+04 E0= -.12247060E+04  d E =-.122471E+04  mag=     2.5586
  13 F= -.12247425E+04 E0= -.12247378E+04  d E =-.122474E+04  mag=     2.5197
  14 F= -.12247629E+04 E0= -.12247583E+04  d E =-.122476E+04  mag=     2.4875
  15 F= -.12248164E+04 E0= -.12248118E+04  d E =-.122482E+04  mag=     2.4708
  16 F= -.12247039E+04 E0= -.12246994E+04  d E =-.122470E+04  mag=     2.4517
  17 F= -.12248382E+04 E0= -.12248338E+04  d E =-.122484E+04  mag=     2.4545
  18 F= -.12249178E+04 E0= -.12249124E+04  d E =-.122492E+04  mag=     2.5773
  19 F= -.12248576E+04 E0= -.12248520E+04  d E =-.122486E+04  mag=     2.6279
  20 F= -.12250000E+04 E0= -.12249945E+04  d E =-.122500E+04  mag=     2.6250
  21 F= -.12251143E+04 E0= -.12251085E+04  d E =-.122511E+04  mag=     2.6803
  22 F= -.12248714E+04 E0= -.12248654E+04  d E =-.122487E+04  mag=     2.7715
  23 F= -.12251774E+04 E0= -.12251717E+04  d E =-.122518E+04  mag=     2.6971
  24 F= -.12251678E+04 E0= -.12251619E+04  d E =-.122517E+04  mag=     2.7444
  25 F= -.12252102E+04 E0= -.12252043E+04  d E =-.122521E+04  mag=     2.7049
  26 F= -.12241537E+04 E0= -.12241468E+04  d E =-.122415E+04  mag=     3.4115
  27 F= -.12249384E+04 E0= -.12249356E+04  d E =-.122494E+04  mag=     2.2318
  28 F= -.12253336E+04 E0= -.12253281E+04  d E =-.122533E+04  mag=     2.6154
  29 F= -.12253706E+04 E0= -.12253650E+04  d E =-.122537E+04  mag=     2.6187
  30 F= -.12251909E+04 E0= -.12251846E+04  d E =-.122519E+04  mag=     2.7858
  31 F= -.12244782E+04 E0= -.12244731E+04  d E =-.122448E+04  mag=     2.5986
  32 F= -.12249960E+04 E0= -.12249897E+04  d E =-.122500E+04  mag=     2.8847
  33 F= -.12251792E+04 E0= -.12251748E+04  d E =-.122518E+04  mag=     2.4279
  34 F= -.12252355E+04 E0= -.12252306E+04  d E =-.122524E+04  mag=     2.5542
  35 F= -.12253363E+04 E0= -.12253314E+04  d E =-.122534E+04  mag=     2.5863
  36 F= -.12253794E+04 E0= -.12253750E+04  d E =-.122538E+04  mag=     2.4820
  37 F= -.12254143E+04 E0= -.12254101E+04  d E =-.122541E+04  mag=     2.4422
  38 F= -.12254315E+04 E0= -.12254272E+04  d E =-.122543E+04  mag=     2.4748
  39 F= -.12254292E+04 E0= -.12254241E+04  d E =-.122543E+04  mag=     2.5869
  40 F= -.12250746E+04 E0= -.12250707E+04  d E =-.122507E+04  mag=     2.3697
  41 F= -.12254407E+04 E0= -.12254366E+04  d E =-.122544E+04  mag=     2.4180
  42 F= -.12254267E+04 E0= -.12254228E+04  d E =-.122543E+04  mag=     2.3846
  43 F= -.12254402E+04 E0= -.12254363E+04  d E =-.122544E+04  mag=     2.3862
  44 F= -.12254531E+04 E0= -.12254490E+04  d E =-.122545E+04  mag=     2.4159
  45 F= -.12254624E+04 E0= -.12254584E+04  d E =-.122546E+04  mag=     2.3982
  46 F= -.12254456E+04 E0= -.12254423E+04  d E =-.122545E+04  mag=     2.2966
  47 F= -.12253606E+04 E0= -.12253574E+04  d E =-.122536E+04  mag=     2.2797
  48 F= -.12254526E+04 E0= -.12254493E+04  d E =-.122545E+04  mag=     2.2984
  49 F= -.12254699E+04 E0= -.12254672E+04  d E =-.122547E+04  mag=     2.2231
  50 F= -.12254693E+04 E0= -.12254671E+04  d E =-.122547E+04  mag=     2.1785
  51 F= -.12254659E+04 E0= -.12254643E+04  d E =-.122547E+04  mag=     2.1116
  52 F= -.12254439E+04 E0= -.12254424E+04  d E =-.122544E+04  mag=     2.1040
  53 F= -.12254854E+04 E0= -.12254847E+04  d E =-.122549E+04  mag=     2.0440
  54 F= -.12254963E+04 E0= -.12254963E+04  d E =-.122550E+04  mag=     2.0004
  55 F= -.12255079E+04 E0= -.12255079E+04  d E =-.122551E+04  mag=     2.0000
  56 F= -.12254899E+04 E0= -.12254899E+04  d E =-.122549E+04  mag=     2.0000
  57 F= -.12255194E+04 E0= -.12255194E+04  d E =-.122552E+04  mag=     2.0000
  58 F= -.12255168E+04 E0= -.12255168E+04  d E =-.122552E+04  mag=     2.0000
  59 F= -.12255314E+04 E0= -.12255314E+04  d E =-.122553E+04  mag=     2.0000
   1 F= -.12255320E+04 E0= -.12255320E+04  d E =-.794423E-11  mag=     2.0000

       N       E                     dE             d eps       ncg     rms          rms(c)
DAV:   1    -0.122553199576E+04   -0.12255E+04   -0.15281E-04   735   0.385E-02    0.335E-02
DAV:   2    -0.122553199935E+04   -0.35972E-05   -0.51709E-05   735   0.184E-02    0.313E-02
DAV:   3    -0.122553199984E+04   -0.48208E-06   -0.12038E-05   690   0.749E-03
   1 F= -.12255320E+04 E0= -.12255320E+04  d E =-.794423E-11  mag=     2.0000

  free  energy   TOTEN  =     -1225.53199984 eV
  energy  without entropy=    -1225.53199984  energy(sigma->0) =    -1225.53199984
```

At this charge every ion could keep its nominal one. It started from the perfect crystal's positions, slightly shaken. In 61 steps F fell by 3.33 eV, E0 ended at −1225.5320 eV, and the largest force ended at 0.055 eV/Å. The cell's moment is 2.00 μB, against 0.00 without the defect. The relaxation and the second sampling of k took 256 min of wall time on 60 CPU cores.

Its atoms are Cl 1 to 48, Co 49 to 57, Rb 58 to 64, Cs 65 to 72 and Tl 73 to 80. These are the relaxed atoms nearest to the defect, and any others that moved far, with the moments that VASP found in their spheres.

| Atom | From the defect (Å) | Offset x, y, z (Å) | Moved (Å) | Moment (μB) |
|---|---|---|---|---|
| Co53 (the defect's) | 0.00 | 0.00 0.00 0.00 | 1.44 | 2.73 |
| Cl40 | 2.40 | 2.16 0.51 −0.92 | 0.40 | 0.01 |
| Cl36 | 2.43 | 0.91 −1.32 1.83 | 0.44 | 0.04 |
| Cl29 | 2.44 | −0.12 −2.16 −1.13 | 1.30 | 0.03 |
| Cl18 | 2.45 | −2.10 0.09 1.26 | 0.56 | 0.07 |
| Cl38 | 2.48 | −0.38 2.45 0.07 | 0.57 | 0.00 |
| Cs70 | 3.78 | 2.24 1.64 2.57 | 0.48 | 0.00 |
| Tl79 | 3.86 | 0.08 −3.76 0.87 | 0.23 | 0.00 |
| Co56 | 4.24 | 2.56 1.45 −3.05 | 0.19 | −2.68 |
| Co49 | 4.30 | −3.56 −1.61 1.81 | 0.28 | 2.69 |
| Cl35 | 4.38 | 0.56 1.99 −3.86 | 0.12 | −0.06 |
| Cl9 | 4.44 | −3.84 −1.39 −1.73 | 0.03 | 0.00 |
| Rb58 | 4.52 | 3.39 −2.45 −1.69 | 0.08 | 0.00 |
| Cl7 | 4.52 | −2.66 −3.53 0.97 | 0.30 | 0.04 |
| Co57 | 4.52 | 0.81 4.44 −0.27 | 0.32 | −2.69 |
| Tl78 | 5.06 | −0.81 −1.29 4.83 | 0.39 | −0.01 |
| Cl34 | 5.95 | −0.38 −5.93 −0.32 | 0.70 | 0.00 |
| Cl39 | 6.19 | −0.36 6.13 0.80 | 0.40 | −0.04 |
| Cl25 | 6.69 | 5.30 2.80 2.98 | 0.32 | 0.04 |
| Co51 | 8.46 | 0.20 −4.72 7.01 | 0.12 | −2.95 |

VASP's levels round the last filled one were these, in eV.

```
 spin component 1
 k-point     1 :       0.2300   -0.2300    0.2500
  band No.  band energies     occupation
    316      -0.4253      1.00000
    317      -0.3643      1.00000
    318      -0.3144      1.00000
    319      -0.2756      1.00000
    320      -0.1975      1.00000
    321      -0.1785      1.00000
    322       0.2882      0.00000
    323       0.5644      0.00000
    324       1.3180      0.00000
    325       1.5283      0.00000
    326       1.6172      0.00000
    327       1.9593      0.00000
 spin component 2
 k-point     1 :       0.2300   -0.2300    0.2500
  band No.  band energies     occupation
    314      -0.3394      1.00000
    315      -0.2477      1.00000
    316      -0.1739      1.00000
    317      -0.1538      1.00000
    318      -0.1408      1.00000
    319      -0.0625      1.00000
    320       1.6082      0.00000
    321       1.9576      0.00000
    322       2.0895      0.00000
    323       2.1749      0.00000
    324       2.2350      0.00000
    325       2.4991      0.00000
```

The mean potential at the atoms differs from the perfect cell's so that +0.029 eV is added to each, and the perfect cell's highest filled level, −0.230 eV, is taken away. The shares are from VASP's projections on the atoms.

| Spin | Band | Level (eV) | Filling | Atoms spanned | Largest shares |
|---|---|---|---|---|---|
| up | 321 | 0.08 | 1.00 | 3.6 | Co56 49%, Cl35 16%, Cl30 9% |
| up | 322 | 0.55 | 0.00 | 1.5 | Co51 81%, Cl11 5%, Cl6 4% |
| up | 323 | 0.82 | 0.00 | 2.1 | Co51 67%, Cl11 9%, Cl19 8% |
| up | 324 | 1.58 | 0.00 | 1.5 | Co51 82%, Cl11 5%, Cl19 5% |
| up | 325 | 1.79 | 0.00 | 2.4 | Co51 64%, Tl79 10%, Cl16 4% |
| up | 326 | 1.88 | 0.00 | 5.5 | Tl79 30%, Co51 25%, Cl45 10% |
| down | 317 | 0.11 | 1.00 | 3.9 | Co54 47%, Co50 13%, Cl47 8% |
| down | 318 | 0.12 | 1.00 | 4.1 | Co50 46%, Co54 14%, Cl8 7% |
| down | 319 | 0.20 | 1.00 | 3 | Co54 55%, Cl42 10%, Cl47 9% |
| down | 320 | 1.87 | 0.00 | 4.6 | Tl79 41%, Cl45 12%, Cl29 11% |

But the nominal charges don't describe this state. The lowest empty orbital is led by Co51, where an electron's potential energy has changed by −2.4 eV, so that ion has been oxidised.

VASP's potentials at the atoms were these, in eV.

```
       1 -96.8870       2 -96.9886       3 -97.4952       4 -97.3720       5 -97.2779
       6 -97.9914       7 -97.6573       8 -96.9003       9 -97.2075      10 -97.1725
      11 -98.0077      12 -97.1800      13 -97.2284      14 -96.8418      15 -97.5546
      16 -97.8895      17 -97.2645      18 -97.7799      19 -98.0031      20 -96.6818
      21 -97.3216      22 -97.0968      23 -96.8551      24 -97.0414      25 -96.9377
      26 -96.9994      27 -97.3471      28 -97.0643      29 -98.0887      30 -96.9045
      31 -97.2882      32 -96.7500      33 -97.5430      34 -97.4941      35 -96.7152
      36 -97.8245      37 -97.1726      38 -97.6581      39 -97.2927      40 -97.7250
      41 -97.5603      42 -96.7349      43 -97.4206      44 -96.8288      45 -97.7234
      46 -97.1815      47 -96.6543      48 -97.1810      49 -92.8546      50 -92.4965
      51 -95.0984      52 -92.5872      53 -93.7752      54 -92.4244      55 -92.5661
      56 -92.6550      57 -92.7919      58 -15.3228      59 -15.3113      60 -15.3915
      61 -15.3589      62 -15.4181      63 -15.5440      64 -15.1547      65 -54.3218
      66 -54.4990      67 -54.4109      68 -54.3150      69 -54.2239      70 -54.4788
      71 -54.5462      72 -54.2805      73 -93.3132      74 -93.3417      75 -94.3578
      76 -94.3490      77 -93.5044      78 -93.7695      79 -94.7881      80 -94.5076
```

Co51, 8.5 Å away, lies 2.6 V from the far atoms' median. So the alignment leaves out Cl6, Cl11, Cl16, Cl19 and Co51.

The point-charge model gives +0.809 eV for the images. Beyond 6.31 Å the 34 remaining far atoms' potentials differ from the model's by +0.005 V, with a scatter of 0.084 V. So E_corr = 0.809 − (+2)(0.005) = +0.798 eV.

E_defect − E_perfect = −1225.5320 − (−1229.9549) = 4.423 eV.

With the second sampling of k the same atoms gave this.

```
   1 F= -.12255268E+04 E0= -.12255268E+04  d E =-.249913E-11  mag=     2.0000
```

There the difference is −1225.5268 − (−1229.9487) = 4.422 eV. The error bar is √(0.001² + 0.169² + 0.021²), which is rounded to 0.17 eV.

Against the pure elements, with E_F = 0, E_f = 4.423 + (0.798) + (−13.635) − (−11.382) + (+2)(−0.224) = 2.52 ± 0.17 eV. It becomes 2.52 + (−3.79) − (−2.67) = 1.40 eV when fixed by the rival phases. The first start shown for this charge has a formation energy lower by 0.222 eV, and that one counts.

##### Charge +1

VASP printed this energy after each step of the relaxation, in eV, and then these last iterations.

```
   1 F= -.12216940E+04 E0= -.12216865E+04  d E =-.150320E-01  mag=     2.5292
   1 F= -.12228331E+04 E0= -.12228289E+04  d E =-.122283E+04  mag=     2.8493
   2 F= -.12235809E+04 E0= -.12235809E+04  d E =-.122358E+04  mag=     3.0000
   3 F= -.12239772E+04 E0= -.12239772E+04  d E =-.122398E+04  mag=     3.0000
   4 F= -.12243246E+04 E0= -.12243246E+04  d E =-.122432E+04  mag=     3.0000
   5 F= -.12245601E+04 E0= -.12245601E+04  d E =-.122456E+04  mag=     3.0000
   6 F= -.12246909E+04 E0= -.12246909E+04  d E =-.122469E+04  mag=     3.0000
   7 F= -.12247578E+04 E0= -.12247578E+04  d E =-.122476E+04  mag=     3.0000
   8 F= -.12247995E+04 E0= -.12247995E+04  d E =-.122480E+04  mag=     3.0000
   9 F= -.12248629E+04 E0= -.12248629E+04  d E =-.122486E+04  mag=     3.0000
  10 F= -.12248944E+04 E0= -.12248944E+04  d E =-.122489E+04  mag=     3.0000
  11 F= -.12249244E+04 E0= -.12249244E+04  d E =-.122492E+04  mag=     3.0000
  12 F= -.12249382E+04 E0= -.12249382E+04  d E =-.122494E+04  mag=     3.0000
  13 F= -.12249959E+04 E0= -.12249959E+04  d E =-.122500E+04  mag=     3.0000
  14 F= -.12251684E+04 E0= -.12251684E+04  d E =-.122517E+04  mag=     3.0000
  15 F= -.12253186E+04 E0= -.12253186E+04  d E =-.122532E+04  mag=     3.0000
  16 F= -.12253399E+04 E0= -.12253399E+04  d E =-.122534E+04  mag=     3.0000
  17 F= -.12254052E+04 E0= -.12254052E+04  d E =-.122541E+04  mag=     3.0000
  18 F= -.12254786E+04 E0= -.12254786E+04  d E =-.122548E+04  mag=     3.0000
  19 F= -.12255431E+04 E0= -.12255431E+04  d E =-.122554E+04  mag=     3.0000
  20 F= -.12255556E+04 E0= -.12255556E+04  d E =-.122556E+04  mag=     3.0000
  21 F= -.12255852E+04 E0= -.12255852E+04  d E =-.122559E+04  mag=     3.0000
  22 F= -.12255604E+04 E0= -.12255604E+04  d E =-.122556E+04  mag=     3.0000
  23 F= -.12256110E+04 E0= -.12256110E+04  d E =-.122561E+04  mag=     3.0000
  24 F= -.12256281E+04 E0= -.12256281E+04  d E =-.122563E+04  mag=     3.0000
  25 F= -.12256139E+04 E0= -.12256139E+04  d E =-.122561E+04  mag=     3.0000
  26 F= -.12256661E+04 E0= -.12256661E+04  d E =-.122567E+04  mag=     3.0000
  27 F= -.12256750E+04 E0= -.12256750E+04  d E =-.122568E+04  mag=     3.0000
  28 F= -.12256924E+04 E0= -.12256924E+04  d E =-.122569E+04  mag=     3.0000
  29 F= -.12256999E+04 E0= -.12256999E+04  d E =-.122570E+04  mag=     3.0000
  30 F= -.12257223E+04 E0= -.12257223E+04  d E =-.122572E+04  mag=     3.0000
  31 F= -.12258222E+04 E0= -.12258222E+04  d E =-.122582E+04  mag=     3.0000
  32 F= -.12258814E+04 E0= -.12258814E+04  d E =-.122588E+04  mag=     3.0000
  33 F= -.12259083E+04 E0= -.12259083E+04  d E =-.122591E+04  mag=     3.0000
  34 F= -.12259402E+04 E0= -.12259402E+04  d E =-.122594E+04  mag=     3.0000
  35 F= -.12258993E+04 E0= -.12258993E+04  d E =-.122590E+04  mag=     3.0000
  36 F= -.12259682E+04 E0= -.12259682E+04  d E =-.122597E+04  mag=     3.0000
  37 F= -.12259767E+04 E0= -.12259767E+04  d E =-.122598E+04  mag=     3.0000
  38 F= -.12259356E+04 E0= -.12259356E+04  d E =-.122594E+04  mag=     3.0000
  39 F= -.12259838E+04 E0= -.12259838E+04  d E =-.122598E+04  mag=     3.0000
  40 F= -.12259885E+04 E0= -.12259885E+04  d E =-.122599E+04  mag=     3.0000
  41 F= -.12259905E+04 E0= -.12259905E+04  d E =-.122599E+04  mag=     3.0000
  42 F= -.12259885E+04 E0= -.12259885E+04  d E =-.122599E+04  mag=     3.0000
  43 F= -.12259902E+04 E0= -.12259902E+04  d E =-.122599E+04  mag=     3.0000
  44 F= -.12259926E+04 E0= -.12259926E+04  d E =-.122599E+04  mag=     3.0000
  45 F= -.12259895E+04 E0= -.12259895E+04  d E =-.122599E+04  mag=     3.0000
  46 F= -.12259902E+04 E0= -.12259902E+04  d E =-.122599E+04  mag=     3.0000
  47 F= -.12259925E+04 E0= -.12259925E+04  d E =-.122599E+04  mag=     3.0000
   1 F= -.12259936E+04 E0= -.12259936E+04  d E =-.848324E-15  mag=     3.0000

       N       E                     dE             d eps       ncg     rms          rms(c)
DAV:   1    -0.122599360342E+04   -0.12260E+04   -0.49076E-04   750   0.744E-02    0.438E-02
DAV:   2    -0.122599361723E+04   -0.13814E-04   -0.16621E-04   690   0.335E-02    0.278E-02
DAV:   3    -0.122599362247E+04   -0.52387E-05   -0.44858E-05   690   0.157E-02
   1 F= -.12259936E+04 E0= -.12259936E+04  d E =-.848324E-15  mag=     3.0000

  free  energy   TOTEN  =     -1225.99362247 eV
  energy  without entropy=    -1225.99362247  energy(sigma->0) =    -1225.99362247
```

It has 1 electron more than the nominal charges would give. It started from the perfect crystal's positions, with the bonds round one or two ions bent to hold the extra charge, slightly shaken. In 49 steps F fell by 4.30 eV, E0 ended at −1225.9936 eV, and the largest force ended at 0.050 eV/Å. The cell's moment is 3.00 μB, against 0.00 without the defect. The relaxation and the second sampling of k took 62 min of wall time on 60 CPU cores.

Its atoms are Cl 1 to 48, Co 49 to 57, Rb 58 to 64, Cs 65 to 72 and Tl 73 to 80. These are the relaxed atoms nearest to the defect, and any others that moved far, with the moments that VASP found in their spheres.

| Atom | From the defect (Å) | Offset x, y, z (Å) | Moved (Å) | Moment (μB) |
|---|---|---|---|---|
| Co53 (the defect's) | 0.00 | 0.00 0.00 0.00 | 1.91 | 2.71 |
| Cl24 | 2.29 | −2.10 0.01 −0.92 | 0.59 | 0.04 |
| Cl35 | 2.30 | 1.14 0.66 −1.89 | 0.42 | 0.01 |
| Cl38 | 2.33 | −0.36 1.43 1.81 | 0.55 | 0.01 |
| Cl40 | 2.35 | 1.94 −1.02 0.84 | 1.15 | 0.00 |
| Co56 | 3.26 | 3.11 −0.08 −0.99 | 0.22 | −2.68 |
| Cl3 | 3.44 | −0.40 −2.87 −1.85 | 0.31 | 0.04 |
| Co57 | 3.83 | 1.16 3.18 1.80 | 0.24 | −2.68 |
| Tl73 | 4.09 | −1.73 3.60 −0.88 | 0.27 | 0.00 |
| Cl37 | 4.22 | 1.34 3.98 −0.30 | 0.19 | −0.05 |
| Tl76 | 4.42 | −3.09 −2.57 −1.83 | 0.30 | 0.00 |
| Cl9 | 4.43 | −3.22 −3.00 0.56 | 0.12 | 0.00 |
| Cl18 | 4.49 | −1.64 −1.23 4.00 | 0.11 | 0.05 |
| Cs67 | 4.60 | −4.19 0.17 1.90 | 0.12 | 0.00 |
| Rb64 | 4.80 | −0.03 −0.82 −4.73 | 0.31 | 0.00 |
| Cl44 | 4.85 | 3.16 2.61 2.59 | 0.35 | −0.06 |
| Tl74 | 5.31 | 2.01 3.51 −3.44 | 0.66 | 0.00 |
| Cl17 | 5.51 | −3.10 −1.81 −4.18 | 0.32 | 0.00 |

These pairs are much closer than any of their kind in the perfect crystal: Co–Co at 3.26 Å.

VASP's levels round the last filled one were these, in eV.

```
 spin component 1
 k-point     1 :       0.2300   -0.2300    0.2500
  band No.  band energies     occupation
    317      -0.4890      1.00000
    318      -0.4772      1.00000
    319      -0.2693      1.00000
    320      -0.1518      1.00000
    321      -0.1432      1.00000
    322      -0.0613      1.00000
    323       1.7931      0.00000
    324       1.9817      0.00000
    325       2.0880      0.00000
    326       2.3319      0.00000
    327       2.7453      0.00000
    328       2.8389      0.00000
 spin component 2
 k-point     1 :       0.2300   -0.2300    0.2500
  band No.  band energies     occupation
    314      -0.2868      1.00000
    315      -0.2692      1.00000
    316      -0.2077      1.00000
    317      -0.1945      1.00000
    318      -0.1343      1.00000
    319      -0.0672      1.00000
    320       1.7637      0.00000
    321       1.9832      0.00000
    322       2.1095      0.00000
    323       2.2715      0.00000
    324       2.3238      0.00000
    325       2.5266      0.00000
```

The mean potential at the atoms differs from the perfect cell's so that −0.015 eV is added to each, and the perfect cell's highest filled level, −0.230 eV, is taken away. The shares are from VASP's projections on the atoms.

| Spin | Band | Level (eV) | Filling | Atoms spanned | Largest shares |
|---|---|---|---|---|---|
| up | 322 | 0.15 | 1.00 | 3.5 | Co52 49%, Co51 16%, Cl14 9% |
| up | 323 | 2.01 | 0.00 | 4.5 | Tl76 41%, Cl9 16%, Cl17 15% |
| down | 319 | 0.15 | 1.00 | 2.9 | Co49 56%, Cl18 14%, Cl23 10% |
| down | 320 | 1.98 | 0.00 | 4.9 | Tl76 39%, Cl9 15%, Cl17 14% |

VASP's potentials at the atoms were these, in eV.

```
       1 -96.9675       2 -97.0003       3 -97.6248       4 -97.1115       5 -97.4838
       6 -96.9235       7 -97.3275       8 -96.8049       9 -97.7653      10 -97.3535
      11 -96.7912      12 -97.3958      13 -97.1011      14 -96.7825      15 -97.2164
      16 -96.8701      17 -97.8750      18 -96.6706      19 -97.3424      20 -96.7187
      21 -97.4062      22 -97.2637      23 -96.6752      24 -97.7066      25 -96.9094
      26 -97.0818      27 -97.5076      28 -97.2549      29 -97.1520      30 -97.1513
      31 -97.4184      32 -97.0044      33 -97.3824      34 -97.1078      35 -98.0983
      36 -97.0720      37 -97.3486      38 -98.0844      39 -97.5893      40 -98.0187
      41 -97.4149      42 -97.0533      43 -97.5800      44 -96.9670      45 -97.2173
      46 -97.1877      47 -96.8707      48 -97.1909      49 -92.4420      50 -92.5478
      51 -92.4863      52 -92.4169      53 -93.6056      54 -92.6636      55 -92.5663
      56 -93.1381      57 -92.9106      58 -15.3431      59 -15.4039      60 -15.3222
      61 -15.3959      62 -15.3552      63 -15.5071      64 -15.4081      65 -54.2682
      66 -54.4650      67 -54.3635      68 -54.3381      69 -54.3339      70 -54.6366
      71 -54.6520      72 -54.3453      73 -93.5374      74 -93.7584      75 -94.5548
      76 -94.7563      77 -93.3857      78 -93.4007      79 -94.2792      80 -94.4742
```

The point-charge model gives +0.202 eV for the images. Beyond 6.31 Å the 44 far atoms' potentials differ from the model's by −0.031 V, with a scatter of 0.089 V. So E_corr = 0.202 − (+1)(−0.031) = +0.233 eV.

E_defect − E_perfect = −1225.9936 − (−1229.9549) = 3.961 eV.

With the second sampling of k the same atoms gave this.

```
   1 F= -.12259886E+04 E0= -.12259886E+04  d E =-.116954E-16  mag=     3.0000
```

There the difference is −1225.9886 − (−1229.9487) = 3.960 eV. The error bar is √(0.001² + 0.089² + 0.006²), which is rounded to 0.09 eV.

Against the pure elements, with E_F = 0, E_f = 3.961 + (0.233) + (−13.635) − (−11.382) + (+1)(−0.224) = 1.72 ± 0.09 eV. It becomes 1.72 + (−3.79) − (−2.67) = 0.60 eV when fixed by the rival phases.

##### Charge 0, from Rb1

VASP printed this energy after each step of the relaxation, in eV, and then these last iterations.

```
   1 F= -.12234872E+04 E0= -.12234868E+04  d E =-.775764E-03  mag=     3.9720
   1 F= -.12233924E+04 E0= -.12233924E+04  d E =-.122339E+04  mag=    -3.9987
   1 F= -.12242990E+04 E0= -.12242990E+04  d E =-.162693E-12  mag=    -4.0000
   1 F= -.12245233E+04 E0= -.12245233E+04  d E =-.780165E-27  mag=    -3.9988
   1 F= -.12245537E+04 E0= -.12245537E+04  d E =-.319501E-22  mag=    -4.0000
   1 F= -.12245841E+04 E0= -.12245841E+04  d E =-.110430E-11  mag=    -4.0000
   1 F= -.12245936E+04 E0= -.12245936E+04  d E =-.587845E-33  mag=    -4.0000
   1 F= -.12245900E+04 E0= -.12245900E+04  d E =-.510006E-24  mag=     4.0000
   1 F= -.12245955E+04 E0= -.12245955E+04  d E =-.364351E-26  mag=     4.0000
   1 F= -.12245999E+04 E0= -.12245999E+04  d E =-.130538E-22  mag=     4.0000
   1 F= -.12246023E+04 E0= -.12246023E+04  d E =-.613256E-25  mag=     4.0000

       N       E                     dE             d eps       ncg     rms          rms(c)
...
DAV:   9    -0.122460481966E+04    0.72770E-03   -0.68981E-03  1665   0.173E-01    0.267E-01
DAV:  10    -0.122460434436E+04    0.47529E-03   -0.41418E-04  1110   0.931E-02    0.205E-01
DAV:  11    -0.122460316097E+04    0.11834E-02   -0.12507E-03  1500   0.147E-01    0.742E-02
DAV:  12    -0.122460230347E+04    0.85750E-03   -0.18994E-03  1725   0.205E-01    0.904E-02
DAV:  13    -0.122460235017E+04   -0.46709E-04   -0.21081E-03  1395   0.770E-02    0.679E-02
DAV:  14    -0.122460228304E+04    0.67136E-04   -0.10104E-04   780   0.381E-02
   1 F= -.12246023E+04 E0= -.12246023E+04  d E =-.613256E-25  mag=     4.0000

  free  energy   TOTEN  =     -1224.60228304 eV
  energy  without entropy=    -1224.60228304  energy(sigma->0) =    -1224.60228304
```

It has 2 electrons more than the nominal charges would give. It started from PET-OMat's structure, with the bonds round one or two ions bent to hold the extra charge, slightly shaken. In 11 steps F fell by 1.12 eV, E0 ended at −1224.6023 eV, and the largest force ended at 0.030 eV/Å. The cell's moment is 4.00 μB, against 0.00 without the defect. The relaxation and the second sampling of k took 40 min of wall time on 60 CPU cores.

Its atoms are Cl 1 to 48, Co 49 to 57, Rb 58 to 64, Cs 65 to 72 and Tl 73 to 80. These are the relaxed atoms nearest to the defect, and any others that moved far, with the moments that VASP found in their spheres.

| Atom | From the defect (Å) | Offset x, y, z (Å) | Moved (Å) | Moment (μB) |
|---|---|---|---|---|
| Co53 (the defect's) | 0.00 | 0.00 0.00 0.00 | 2.05 | 2.71 |
| Cl29 | 2.24 | −1.18 −1.07 −1.57 | 1.60 | 0.14 |
| Cl36 | 2.32 | −1.55 0.06 1.72 | 0.44 | 0.10 |
| Cl47 | 2.34 | 1.89 0.36 1.33 | 0.08 | 0.05 |
| Cl40 | 2.37 | −0.19 2.22 −0.82 | 0.23 | 0.01 |
| Cl15 | 3.17 | 0.49 −3.03 0.80 | 0.45 | 0.02 |
| Tl79 | 3.57 | −2.39 −2.55 0.72 | 0.26 | 0.31 |
| Rb58 | 3.98 | −3.51 1.41 −1.25 | 0.04 | 0.00 |
| Cl33 | 4.11 | 3.77 0.11 −1.65 | 0.10 | 0.00 |
| Cs70 | 4.13 | −0.89 3.23 2.41 | 0.33 | 0.00 |
| Co56 | 4.20 | −0.04 2.86 −3.07 | 0.12 | −2.68 |
| Cl43 | 4.25 | 0.99 1.07 −3.99 | 0.27 | −0.04 |
| Cs72 | 4.39 | 0.52 −1.81 3.97 | 0.20 | 0.00 |
| Cs71 | 4.53 | 3.02 3.34 −0.48 | 0.13 | 0.00 |
| Cl34 | 5.78 | −3.23 −4.77 −0.45 | 0.69 | 0.13 |

VASP's levels round the last filled one were these, in eV.

```
 spin component 1
 k-point     1 :       0.2300   -0.2300    0.2500
  band No.  band energies     occupation
    318      -0.3248      1.00000
    319      -0.3029      1.00000
    320      -0.2637      1.00000
    321      -0.0965      1.00000
    322      -0.0487      1.00000
    323       0.6862      1.00000
    324       1.9429      0.00000
    325       1.9885      0.00000
    326       2.0736      0.00000
    327       3.0354      0.00000
    328       3.1048      0.00000
    329       3.2267      0.00000
 spin component 2
 k-point     1 :       0.2300   -0.2300    0.2500
  band No.  band energies     occupation
    314      -0.4177      1.00000
    315      -0.2954      1.00000
    316      -0.2512      1.00000
    317      -0.1448      1.00000
    318      -0.1260      1.00000
    319      -0.0703      1.00000
    320       1.2011      0.00000
    321       1.9489      0.00000
    322       1.9961      0.00000
    323       2.0697      0.00000
    324       2.3969      0.00000
    325       2.7159      0.00000
```

The mean potential at the atoms differs from the perfect cell's so that −0.034 eV is added to each, and the perfect cell's highest filled level, −0.230 eV, is taken away. The shares are from VASP's projections on the atoms.

| Spin | Band | Level (eV) | Filling | Atoms spanned | Largest shares |
|---|---|---|---|---|---|
| up | 322 | 0.15 | 1.00 | 2.6 | Co52 60%, Cl13 9%, Cl20 9% |
| up | 323 | 0.88 | 1.00 | 5.1 | Tl79 38%, Cl34 13%, Cl45 12% |
| up | 324 | 2.14 | 0.00 | 10.8 | Tl76 23%, Tl75 10%, Tl80 10% |
| down | 319 | 0.13 | 1.00 | 3.2 | Co50 53%, Cl8 13%, Cl2 8% |
| down | 320 | 1.40 | 0.00 | 4.5 | Tl79 41%, Cl34 15%, Cl45 13% |

E_defect − E_perfect = −1224.6023 − (−1229.9549) = 5.353 eV.

With the second sampling of k the same atoms gave this.

```
   1 F= -.12245908E+04 E0= -.12245908E+04  d E =-.110092E-23  mag=     4.0000
```

There the difference is −1224.5908 − (−1229.9487) = 5.358 eV. The error bar is √(0.005² + 0.002²), which is rounded to 0.01 eV.

Against the pure elements, with E_F = 0, E_f = 5.353 + (−13.635) − (−11.382) = 3.10 ± 0.01 eV. It becomes 3.10 + (−3.79) − (−2.67) = 1.98 eV when fixed by the rival phases.

##### Charge 0, another start

VASP printed this energy after each step of the relaxation, in eV, and then these last iterations.

```
   1 F= -.12205613E+04 E0= -.12205613E+04  d E =-.145985E-10  mag=     3.9836
   1 F= -.12231535E+04 E0= -.12231535E+04  d E =-.122315E+04  mag=     4.0003
   2 F= -.12236569E+04 E0= -.12236569E+04  d E =-.122366E+04  mag=     4.0068
   3 F= -.12238623E+04 E0= -.12238623E+04  d E =-.122386E+04  mag=     4.0002
   4 F= -.12239715E+04 E0= -.12239715E+04  d E =-.122397E+04  mag=     4.0001
   5 F= -.12240118E+04 E0= -.12240118E+04  d E =-.122401E+04  mag=     4.0000
   6 F= -.12240368E+04 E0= -.12240368E+04  d E =-.122404E+04  mag=     4.0000
   7 F= -.12240530E+04 E0= -.12240530E+04  d E =-.122405E+04  mag=     4.0000
   8 F= -.12240612E+04 E0= -.12240612E+04  d E =-.122406E+04  mag=     4.0000
   9 F= -.12240661E+04 E0= -.12240661E+04  d E =-.122407E+04  mag=     4.0000
  10 F= -.12240685E+04 E0= -.12240685E+04  d E =-.122407E+04  mag=     4.0000
  11 F= -.12240702E+04 E0= -.12240702E+04  d E =-.122407E+04  mag=     4.0000
  12 F= -.12240713E+04 E0= -.12240713E+04  d E =-.122407E+04  mag=     4.0000
   1 F= -.12240714E+04 E0= -.12240714E+04  d E =-.122694E-33  mag=     4.0000

       N       E                     dE             d eps       ncg     rms          rms(c)
...
DAV:   3    -0.122409076705E+04    0.12049E+00   -0.19618E-01  1500   0.732E-01    0.144E+00
DAV:   4    -0.122406894273E+04    0.21824E-01   -0.23707E-01  1455   0.713E-01    0.493E-01
DAV:   5    -0.122407183979E+04   -0.28971E-02   -0.27882E-02  1500   0.314E-01    0.772E-01
DAV:   6    -0.122407260863E+04   -0.76883E-03   -0.30789E-03  1815   0.113E-01    0.420E-01
DAV:   7    -0.122407132177E+04    0.12869E-02   -0.55421E-03  1320   0.131E-01    0.173E-01
DAV:   8    -0.122407140461E+04   -0.82845E-04   -0.11450E-03  1350   0.664E-02
   1 F= -.12240714E+04 E0= -.12240714E+04  d E =-.122694E-33  mag=     4.0000

  free  energy   TOTEN  =     -1224.07140461 eV
  energy  without entropy=    -1224.07140461  energy(sigma->0) =    -1224.07140461
```

It has 2 electrons more than the nominal charges would give. It started from PET-MAD's structure, with the bonds round one or two ions bent to hold the extra charge, slightly shaken. In 14 steps F fell by 3.51 eV, E0 ended at −1224.0714 eV, and the largest force ended at 0.020 eV/Å. The cell's moment is 4.00 μB, against 0.00 without the defect. The relaxation and the second sampling of k took 37 min of wall time on 60 CPU cores.

Its atoms are Cl 1 to 48, Co 49 to 57, Rb 58 to 64, Cs 65 to 72 and Tl 73 to 80. These are the relaxed atoms nearest to the defect, and any others that moved far, with the moments that VASP found in their spheres.

| Atom | From the defect (Å) | Offset x, y, z (Å) | Moved (Å) | Moment (μB) |
|---|---|---|---|---|
| Co53 (the defect's) | 0.00 | 0.00 0.00 0.00 | 1.64 | −2.69 |
| Cl36 | 2.27 | 0.88 −1.58 1.36 | 0.58 | −0.03 |
| Cl38 | 2.35 | −0.29 2.33 −0.01 | 0.29 | 0.00 |
| Cl18 | 2.35 | −2.12 −0.14 1.00 | 0.55 | −0.01 |
| Cl40 | 2.38 | 2.00 0.07 −1.29 | 0.76 | −0.07 |
| Cs70 | 3.61 | 2.40 1.19 2.42 | 0.49 | 0.00 |
| Cl29 | 4.27 | 0.43 −3.76 −1.97 | 0.17 | 0.15 |
| Co49 | 4.30 | −3.45 −1.98 1.65 | 0.21 | 2.69 |
| Co56 | 4.37 | 2.60 1.09 −3.33 | 0.34 | −2.69 |
| Co57 | 4.37 | 1.03 4.23 −0.39 | 0.14 | 2.68 |
| Cl9 | 4.47 | −3.58 −1.84 −1.96 | 0.03 | 0.00 |
| Cl35 | 4.54 | 0.65 1.75 −4.14 | 0.31 | −0.06 |
| Tl79 | 4.55 | 0.38 −4.49 0.59 | 0.13 | 0.30 |
| Rb63 | 4.57 | −1.96 2.90 2.94 | 0.10 | 0.00 |
| Cs71 | 5.80 | 5.61 1.33 −0.68 | 0.33 | 0.00 |
| Cl34 | 6.95 | −0.32 −6.94 −0.19 | 0.33 | 0.08 |

On the way, 2 of the magnetic ions' moments turned over, so this energy also has that change of spin order in it.

VASP's levels round the last filled one were these, in eV.

```
 spin component 1
 k-point     1 :       0.2300   -0.2300    0.2500
  band No.  band energies     occupation
    318      -0.4282      1.00000
    319      -0.3061      1.00000
    320      -0.1603      1.00000
    321      -0.1244      1.00000
    322      -0.0440      1.00000
    323       0.9513      1.00000
    324       1.8256      0.00000
    325       2.0354      0.00000
    326       2.0888      0.00000
    327       2.1479      0.00000
    328       2.1927      0.00000
    329       2.6712      0.00000
 spin component 2
 k-point     1 :       0.2300   -0.2300    0.2500
  band No.  band energies     occupation
    314      -0.3758      1.00000
    315      -0.3595      1.00000
    316      -0.3318      1.00000
    317      -0.2612      1.00000
    318      -0.2267      1.00000
    319      -0.1241      1.00000
    320       1.5332      0.00000
    321       1.8183      0.00000
    322       1.9838      0.00000
    323       2.1866      0.00000
    324       2.8671      0.00000
    325       3.0018      0.00000
```

The mean potential at the atoms differs from the perfect cell's so that −0.043 eV is added to each, and the perfect cell's highest filled level, −0.230 eV, is taken away. The shares are from VASP's projections on the atoms.

| Spin | Band | Level (eV) | Filling | Atoms spanned | Largest shares |
|---|---|---|---|---|---|
| up | 322 | 0.14 | 1.00 | 3.2 | Co52 53%, Cl14 11%, Co51 10% |
| up | 323 | 1.14 | 1.00 | 4.8 | Tl79 38%, Cl45 16%, Cl29 16% |
| up | 324 | 2.01 | 0.00 | 5.5 | Tl80 37%, Cl33 10%, Cl41 10% |
| down | 319 | 0.06 | 1.00 | 2.4 | Co50 63%, Cl8 10%, Cl2 8% |
| down | 320 | 1.72 | 0.00 | 4.4 | Tl79 40%, Cl29 16%, Cl45 16% |
| down | 321 | 2.00 | 0.00 | 6.4 | Tl80 34%, Cl48 9%, Cl41 9% |

E_defect − E_perfect = −1224.0714 − (−1229.9549) = 5.883 eV.

With the second sampling of k the same atoms gave this.

```
   1 F= -.12240630E+04 E0= -.12240630E+04  d E =-.246242E-11  mag=     4.0000
```

There the difference is −1224.0630 − (−1229.9487) = 5.886 eV. The error bar is √(0.002² + 0.001²), which is rounded to 0.01 eV.

Against the pure elements, with E_F = 0, E_f = 5.883 + (−13.635) − (−11.382) = 3.63 ± 0.01 eV. It becomes 3.63 + (−3.79) − (−2.67) = 2.51 eV when fixed by the rival phases. The first start shown for this charge has a formation energy lower by 0.531 eV, and that one counts.

##### Charge −1

VASP printed this energy after each step of the relaxation, in eV, and then these last iterations.

```
   1 F= -.12196973E+04 E0= -.12196973E+04  d E =-.872940E-06  mag=     1.0112
   1 F= -.12205547E+04 E0= -.12205547E+04  d E =-.122055E+04  mag=     3.0004
   1 F= -.12209841E+04 E0= -.12209840E+04  d E =-.741048E-04  mag=     2.9844
   1 F= -.12212769E+04 E0= -.12212736E+04  d E =-.652698E-02  mag=     3.0000
   1 F= -.12217103E+04 E0= -.12217103E+04  d E =-.595732E-22  mag=     3.0000
   1 F= -.12218368E+04 E0= -.12218368E+04  d E =-.410682E-27  mag=     2.9938
   1 F= -.12222360E+04 E0= -.12222360E+04  d E =-.393209E-16  mag=     3.0001
   1 F= -.12224128E+04 E0= -.12224128E+04  d E =-.403599E-16  mag=     3.0000
   1 F= -.12228165E+04 E0= -.12228165E+04  d E =-.132714E-16  mag=     3.0000
   1 F= -.12230907E+04 E0= -.12230907E+04  d E =-.416043E-11  mag=     3.0000
   1 F= -.12233147E+04 E0= -.12233147E+04  d E =-.298671E-22  mag=    -3.0017
   1 F= -.12222150E+04 E0= -.12222150E+04  d E =-.723706E-17  mag=    -0.9996
   1 F= -.12210450E+04 E0= -.12210450E+04  d E =-.171343E-17  mag=     3.0004
   1 F= -.12235975E+04 E0= -.12235975E+04  d E =-.106564E-16  mag=     3.0000
   1 F= -.12228819E+04 E0= -.12228819E+04  d E =-.948188E-23  mag=    -1.0000
   1 F= -.12238732E+04 E0= -.12238732E+04  d E =-.110932E-23  mag=    -2.9995
   1 F= -.12240275E+04 E0= -.12240275E+04  d E =-.238415E-14  mag=    -3.0000
   1 F= -.12231643E+04 E0= -.12231643E+04  d E =-.108636E-13  mag=     1.0001
   1 F= -.12231754E+04 E0= -.12231754E+04  d E =-.135054E-14  mag=     1.0000
   1 F= -.12232760E+04 E0= -.12232760E+04  d E =-.634818E-25  mag=     1.0045
   1 F= -.12240126E+04 E0= -.12240126E+04  d E =-.101390E-30  mag=     3.0000
   1 F= -.12239230E+04 E0= -.12239230E+04  d E =-.268172E-23  mag=     3.0007
   1 F= -.12240406E+04 E0= -.12240406E+04  d E =-.122404E+04  mag=     3.0000
   2 F= -.12240953E+04 E0= -.12240953E+04  d E =-.122410E+04  mag=     3.0000
   3 F= -.12241306E+04 E0= -.12241306E+04  d E =-.122413E+04  mag=     3.0000
   4 F= -.12241467E+04 E0= -.12241467E+04  d E =-.122415E+04  mag=     3.0000
   5 F= -.12241637E+04 E0= -.12241637E+04  d E =-.122416E+04  mag=     3.0000
   6 F= -.12241717E+04 E0= -.12241717E+04  d E =-.122417E+04  mag=     3.0000
   7 F= -.12241757E+04 E0= -.12241757E+04  d E =-.122418E+04  mag=     3.0000
   1 F= -.12241788E+04 E0= -.12241788E+04  d E =-.404302E-28  mag=     3.0000

       N       E                     dE             d eps       ncg     rms          rms(c)
...
DAV:  10    -0.122418024641E+04    0.39091E-03   -0.22919E-03  1568   0.105E-01    0.736E-01
DAV:  11    -0.122417964429E+04    0.60212E-03   -0.15888E-03  1392   0.113E-01    0.437E-01
DAV:  12    -0.122417924678E+04    0.39751E-03   -0.16280E-03  1616   0.126E-01    0.167E-01
DAV:  13    -0.122417908678E+04    0.16000E-03   -0.25564E-03  1600   0.123E-01    0.113E-01
DAV:  14    -0.122417888609E+04    0.20069E-03   -0.10163E-03  1248   0.844E-02    0.126E-01
DAV:  15    -0.122417884863E+04    0.37461E-04   -0.56433E-04   992   0.508E-02
   1 F= -.12241788E+04 E0= -.12241788E+04  d E =-.404302E-28  mag=     3.0000

  free  energy   TOTEN  =     -1224.17884863 eV
  energy  without entropy=    -1224.17884863  energy(sigma->0) =    -1224.17884863
```

It has 3 electrons more than the nominal charges would give. It started from the perfect crystal's positions, with the bonds round one or two ions bent to hold the extra charge, slightly shaken. In 30 steps F fell by 4.48 eV, E0 ended at −1224.1789 eV, and the largest force ended at 0.017 eV/Å. The cell's moment is 3.00 μB, against 0.00 without the defect. The last 9 of those steps, a run of their own, and the second sampling of k took 45 min of wall time on 16 CPU cores.

Its atoms are Cl 1 to 48, Co 49 to 57, Rb 58 to 64, Cs 65 to 72 and Tl 73 to 80. These are the relaxed atoms nearest to the defect, and any others that moved far, with the moments that VASP found in their spheres.

| Atom | From the defect (Å) | Offset x, y, z (Å) | Moved (Å) | Moment (μB) |
|---|---|---|---|---|
| Co53 (the defect's) | 0.00 | 0.00 0.00 0.00 | 1.44 | 2.69 |
| Cl9 | 2.24 | −1.07 −1.46 1.31 | 2.44 | 0.07 |
| Cl24 | 2.39 | −1.95 0.79 −1.14 | 0.55 | 0.05 |
| Cl35 | 2.42 | 1.24 1.25 −1.66 | 0.28 | −0.02 |
| Cl40 | 2.62 | 2.42 −0.41 0.92 | 0.81 | −0.02 |
| Cl38 | 2.64 | −0.13 1.89 1.84 | 0.48 | −0.03 |
| Cl3 | 2.80 | 0.28 −2.08 −1.85 | 0.86 | 0.05 |
| Co56 | 3.46 | 3.27 0.55 −0.99 | 0.19 | −2.68 |
| Tl76 | 3.90 | −2.89 −2.15 −1.50 | 0.59 | 0.00 |
| Cs67 | 4.28 | −3.83 0.70 1.77 | 0.25 | 0.00 |
| Co57 | 4.31 | 1.25 3.70 1.82 | 0.23 | −2.68 |
| Tl73 | 4.35 | −1.56 3.97 −0.87 | 0.14 | 0.00 |
| Rb64 | 4.56 | −0.05 −0.24 −4.56 | 0.10 | 0.00 |
| Cl29 | 4.69 | 0.90 −4.56 0.65 | 0.22 | 0.00 |
| Cl18 | 4.91 | −1.27 −0.77 4.68 | 0.74 | 0.05 |
| Cs70 | 4.93 | 2.28 0.38 4.35 | 0.32 | 0.00 |
| Co50 | 5.03 | 0.96 −4.01 −2.87 | 0.36 | 2.69 |
| Tl74 | 5.64 | 2.21 3.93 −3.38 | 0.50 | 0.00 |
| Cs72 | 5.92 | −4.06 1.79 −3.93 | 0.31 | 0.00 |
| Cl23 | 6.17 | −4.69 −2.25 3.31 | 0.43 | 0.04 |
| Cl2 | 6.41 | −0.45 −5.80 −2.68 | 0.30 | 0.04 |
| Cl22 | 6.80 | −4.12 −4.66 −2.75 | 0.51 | 0.00 |

VASP's levels round the last filled one were these, in eV.

```
 spin component 1
 k-point     1 :       0.2300   -0.2300    0.2500
  band No.  band energies     occupation
    318      -0.2473      1.00000
    319      -0.1932      1.00000
    320      -0.1623      1.00000
    321      -0.1185      1.00000
    322      -0.0467      1.00000
    323       0.2149      1.00000
    324       1.8377      0.00000
    325       1.9647      0.00000
    326       2.2108      0.00000
    327       2.8970      0.00000
    328       2.9219      0.00000
    329       3.0968      0.00000
 spin component 2
 k-point     1 :       0.2300   -0.2300    0.2500
  band No.  band energies     occupation
    315      -0.2945      1.00000
    316      -0.2477      1.00000
    317      -0.1839      1.00000
    318      -0.1363      1.00000
    319       0.0303      1.00000
    320       0.2637      1.00000
    321       1.8372      0.00000
    322       1.9785      0.00000
    323       2.2008      0.00000
    324       2.7560      0.00000
    325       3.0176      0.00000
    326       3.1913      0.00000
```

The mean potential at the atoms differs from the perfect cell's so that −0.067 eV is added to each, and the perfect cell's highest filled level, −0.230 eV, is taken away. The shares are from VASP's projections on the atoms.

| Spin | Band | Level (eV) | Filling | Atoms spanned | Largest shares |
|---|---|---|---|---|---|
| up | 322 | 0.12 | 1.00 | 3.3 | Co51 52%, Co52 12%, Cl11 7% |
| up | 323 | 0.38 | 1.00 | 7.6 | Tl76 24%, Cl22 17%, Cl9 14% |
| up | 324 | 2.00 | 0.00 | 8.2 | Tl80 25%, Tl75 18%, Cl46 7% |
| down | 319 | 0.19 | 1.00 | 11.2 | Co53 18%, Cl9 13%, Co50 11% |
| down | 320 | 0.43 | 1.00 | 7.5 | Cl9 24%, Tl76 17%, Co53 16% |
| down | 321 | 2.00 | 0.00 | 8.2 | Tl80 24%, Tl75 19%, Cl48 6% |

VASP's potentials at the atoms were these, in eV.

```
       1 -96.9345       2 -97.0546       3 -97.0017       4 -97.2150       5 -97.5846
       6 -96.9608       7 -97.4977       8 -96.8348       9 -96.3758      10 -97.4187
      11 -96.8578      12 -97.5040      13 -97.1812      14 -96.8303      15 -97.3178
      16 -96.8959      17 -96.1137      18 -96.7665      19 -96.8852      20 -96.6937
      21 -97.5577      22 -96.2313      23 -96.9356      24 -96.9104      25 -97.0360
      26 -97.1154      27 -97.6925      28 -97.2059      29 -97.2762      30 -97.2514
      31 -97.5612      32 -96.9710      33 -97.5497      34 -97.1583      35 -97.6407
      36 -97.0898      37 -97.2982      38 -97.4075      39 -97.6403      40 -97.5278
      41 -97.5861      42 -97.0365      43 -97.6748      44 -97.0023      45 -97.2735
      46 -97.3683      47 -96.9044      48 -97.4087      49 -92.6572      50 -92.4778
      51 -92.3867      52 -92.4891      53 -92.6373      54 -92.6891      55 -92.6613
      56 -93.0405      57 -92.8184      58 -15.4400      59 -15.2558      60 -15.5101
      61 -15.6989      62 -15.5426      63 -15.6916      64 -15.2756      65 -54.4566
      66 -54.3046      67 -54.5442      68 -54.7048      69 -54.6751      70 -54.7463
      71 -54.8114      72 -54.2640      73 -93.5499      74 -93.4116      75 -94.6914
      76 -92.9931      77 -93.4980      78 -93.5537      79 -94.3912      80 -94.6771
```

The point-charge model gives +0.202 eV for the images. Beyond 6.31 Å the 40 far atoms' potentials differ from the model's by −0.109 V, with a scatter of 0.219 V. So E_corr = 0.202 − (−1)(−0.109) = +0.093 eV.

E_defect − E_perfect = −1224.1789 − (−1229.9549) = 5.776 eV.

With the second sampling of k the same atoms gave this.

```
   1 F= -.12242304E+04 E0= -.12242304E+04  d E =-.399624E-17  mag=     3.0000
```

There the difference is −1224.2304 − (−1229.9487) = 5.718 eV. The error bar is √(0.058² + 0.219² + 0.001²), which is rounded to 0.23 eV.

Against the pure elements, with E_F = 0, E_f = 5.776 + (0.093) + (−13.635) − (−11.382) + (−1)(−0.224) = 3.84 ± 0.23 eV. It becomes 3.84 + (−3.79) − (−2.67) = 2.72 eV when fixed by the rival phases.

##### Its transition levels

Its lowest states cross where E_F = (3.84 − (1.72))/2 = 1.06 eV, from +1 to −1.

#### The Co-on-Tl antisite, on site Tl2

##### Charge +2

VASP printed this energy after each step of the relaxation, in eV, and then these last iterations.

```
   1 F= -.11870245E+04 E0= -.11870183E+04  d E =-.123547E-01  mag=     2.9684
   1 F= -.11878568E+04 E0= -.11878487E+04  d E =-.163604E-01  mag=     3.5038
   1 F= -.11879103E+04 E0= -.11878994E+04  d E =-.219643E-01  mag=     3.9673
   1 F= -.11879492E+04 E0= -.11879382E+04  d E =-.218941E-01  mag=     3.9922
   1 F= -.11879976E+04 E0= -.11879866E+04  d E =-.218369E-01  mag=     4.0195
   1 F= -.11880290E+04 E0= -.11880180E+04  d E =-.220045E-01  mag=     4.0341
   1 F= -.11880377E+04 E0= -.11880268E+04  d E =-.218338E-01  mag=     4.0459
   1 F= -.11880412E+04 E0= -.11880303E+04  d E =-.216499E-01  mag=     4.0749

       N       E                     dE             d eps       ncg     rms          rms(c)
DAV:   1    -0.118804655430E+04   -0.11880E+04   -0.28118E-02  1095   0.302E-01    0.235E+00
DAV:   2    -0.118804322772E+04    0.33266E-02   -0.28546E-03   870   0.254E-01    0.217E+00
DAV:   3    -0.118804015958E+04    0.30681E-02   -0.48251E-03   750   0.156E-01    0.102E+00
DAV:   4    -0.118804116617E+04   -0.10066E-02   -0.47467E-03   750   0.859E-02
   1 F= -.11880412E+04 E0= -.11880303E+04  d E =-.216499E-01  mag=     4.0749

  free  energy   TOTEN  =     -1188.04116617 eV
  energy  without entropy=    -1188.01951623  energy(sigma->0) =    -1188.03034120
```

It started from the perfect crystal's positions, slightly shaken. In 8 steps F fell by 1.02 eV, E0 ended at −1188.0303 eV, and the largest force ended at 0.091 eV/Å. The cell's moment is 4.12 μB, against 0.00 without the defect. The relaxation and the second sampling of k took 371 min of wall time on 60 CPU cores.

Its atoms are Cl 1 to 48, Co 49 to 57, Rb 58 to 65, Cs 66 to 73 and Tl 74 to 80. These are the relaxed atoms nearest to the defect, and any others that moved far, with the moments that VASP found in their spheres.

| Atom | From the defect (Å) | Offset x, y, z (Å) | Moved (Å) | Moment (μB) |
|---|---|---|---|---|
| Co53 (the defect's) | 0.00 | 0.00 0.00 0.00 | 0.01 | 3.02 |
| Cl12 | 2.26 | 0.70 2.10 0.48 | 0.27 | 0.17 |
| Cl10 | 2.27 | −0.75 −2.09 −0.47 | 0.29 | 0.17 |
| Cl21 | 2.36 | −0.09 −0.51 2.30 | 0.20 | 0.12 |
| Cl5 | 2.36 | 0.06 0.51 −2.31 | 0.20 | 0.12 |
| Cl39 | 2.54 | 2.42 −0.77 −0.11 | 0.27 | 0.03 |
| Cl31 | 2.59 | −2.47 0.77 0.09 | 0.25 | 0.12 |
| Cs69 | 4.33 | 3.11 0.76 2.91 | 0.07 | 0.00 |
| Rb62 | 4.34 | 3.22 1.53 −2.48 | 0.07 | 0.00 |
| Rb65 | 4.35 | −3.24 −1.53 2.46 | 0.07 | 0.00 |
| Cs66 | 4.36 | −3.14 −0.75 −2.93 | 0.08 | 0.00 |
| Rb64 | 4.46 | 0.87 −3.81 2.15 | 0.10 | 0.00 |
| Rb63 | 4.46 | −0.89 3.80 −2.15 | 0.11 | 0.00 |
| Co57 | 4.53 | 3.63 −2.46 −1.15 | 0.12 | −2.72 |

VASP's levels round the last filled one were these, in eV.

```
 spin component 1
 k-point     1 :       0.2300   -0.2300    0.2500
  band No.  band energies     occupation
    314      -0.6500      1.00000
    315      -0.5761      1.00000
    316      -0.5325      1.00000
    317      -0.3756      1.00000
    318      -0.3608      1.00000
    319      -0.2796      0.66114
    320      -0.2702      0.40155
    321       1.9229      0.00000
    322       1.9765      0.00000
    323       2.0648      0.00000
    324       2.6457      0.00000
    325       2.7526      0.00000
 spin component 2
 k-point     1 :       0.2300   -0.2300    0.2500
  band No.  band energies     occupation
    310      -0.6548      1.00000
    311      -0.5834      1.00000
    312      -0.5685      1.00000
    313      -0.3749      1.00000
    314      -0.3533      1.00000
    315      -0.2755      0.55124
    316      -0.2696      0.38608
    317       0.5027      0.00000
    318       0.6593      0.00000
    319       1.1319      0.00000
    320       1.9219      0.00000
    321       1.9719      0.00000
```

The mean potential at the atoms differs from the perfect cell's so that +0.141 eV is added to each, and the perfect cell's highest filled level, −0.230 eV, is taken away. The shares are from VASP's projections on the atoms.

| Spin | Band | Level (eV) | Filling | Atoms spanned | Largest shares |
|---|---|---|---|---|---|
| up | 319 | 0.09 | 0.66 | 6.2 | Co56 29%, Co57 24%, Co51 6% |
| up | 320 | 0.10 | 0.40 | 6.1 | Co51 30%, Co52 23%, Co56 7% |
| down | 315 | 0.09 | 0.55 | 8.2 | Co54 23%, Co55 16%, Co49 14% |
| down | 316 | 0.10 | 0.39 | 8.4 | Co49 20%, Co50 19%, Co54 14% |
| down | 317 | 0.87 | 0.00 | 1.6 | Co53 78%, Cl12 5%, Cl10 5% |
| down | 318 | 1.03 | 0.00 | 1.3 | Co53 89%, Cl10 4%, Cl12 4% |
| down | 319 | 1.50 | 0.00 | 2.1 | Co53 67%, Cl12 8%, Cl10 8% |

The defect, or an ion beside it, has taken one or more electrons from the host, each of which leaves a hole. The orbital that holds the hole, or part of it, spans 6.2 atoms and lies near the valence band's edge, so the hole has gone to the band. From this start the defect doesn't localise that carrier, so this isn't counted as a charge state of its own. The carrier is taken as free, which leaves out any weaker binding.

##### Charge +1

VASP printed this energy after each step of the relaxation, in eV, and then these last iterations.

```
   1 F= -.11869561E+04 E0= -.11869499E+04  d E =-.123034E-01  mag=     2.9821
   1 F= -.11880485E+04 E0= -.11880386E+04  d E =-.118805E+04  mag=     2.6544
   2 F= -.11882427E+04 E0= -.11882343E+04  d E =-.118824E+04  mag=     1.9820
   3 F= -.11881302E+04 E0= -.11881219E+04  d E =-.118813E+04  mag=     2.0140
   4 F= -.11858303E+04 E0= -.11858224E+04  d E =-.118583E+04  mag=     2.3844
   5 F= -.11879046E+04 E0= -.11878963E+04  d E =-.118790E+04  mag=     2.2347
   6 F= -.11882433E+04 E0= -.11882348E+04  d E =-.118824E+04  mag=     2.1218
   7 F= -.11881061E+04 E0= -.11880980E+04  d E =-.118811E+04  mag=     2.3390
   8 F= -.11874243E+04 E0= -.11874171E+04  d E =-.118742E+04  mag=     2.5198
   9 F= -.11880459E+04 E0= -.11880384E+04  d E =-.118805E+04  mag=     2.4473
  10 F= -.11881942E+04 E0= -.11881864E+04  d E =-.118819E+04  mag=     2.4174
  11 F= -.11881872E+04 E0= -.11881796E+04  d E =-.118819E+04  mag=     2.4526
  12 F= -.11881914E+04 E0= -.11881839E+04  d E =-.118819E+04  mag=     2.3579
   1 F= -.11882371E+04 E0= -.11882293E+04  d E =-.154991E-01  mag=     2.3798

       N       E                     dE             d eps       ncg     rms          rms(c)
DAV:   1    -0.118824237609E+04   -0.11882E+04   -0.43372E-03   885   0.125E-01    0.242E+00
DAV:   2    -0.118823895375E+04    0.34223E-02   -0.24953E-03  1050   0.223E-01    0.212E+00
DAV:   3    -0.118823706940E+04    0.18843E-02   -0.14146E-03   735   0.135E-01
   1 F= -.11882371E+04 E0= -.11882293E+04  d E =-.154991E-01  mag=     2.3798

  free  energy   TOTEN  =     -1188.23706940 eV
  energy  without entropy=    -1188.22157033  energy(sigma->0) =    -1188.22931987
```

It started from the perfect crystal's positions, with the bonds round one or two ions bent to hold the extra charge, slightly shaken. In 14 steps F fell by 1.28 eV, E0 ended at −1188.2293 eV, and the largest force ended at 0.307 eV/Å. The cell's moment is 2.34 μB, against 0.00 without the defect. The relaxation and the second sampling of k took 178 min of wall time on 60 CPU cores.

Its atoms are Cl 1 to 48, Co 49 to 57, Rb 58 to 65, Cs 66 to 73 and Tl 74 to 80. These are the relaxed atoms nearest to the defect, and any others that moved far, with the moments that VASP found in their spheres.

| Atom | From the defect (Å) | Offset x, y, z (Å) | Moved (Å) | Moment (μB) |
|---|---|---|---|---|
| Co53 (the defect's) | 0.00 | 0.00 0.00 0.00 | 0.09 | 2.15 |
| Cl12 | 2.22 | 0.67 2.04 0.55 | 0.32 | −0.05 |
| Cl21 | 2.22 | −0.10 −0.46 2.17 | 0.26 | −0.06 |
| Cl10 | 2.22 | −0.73 −2.03 −0.51 | 0.33 | −0.04 |
| Cl5 | 2.24 | 0.06 0.52 −2.17 | 0.39 | −0.05 |
| Cl39 | 2.69 | 2.57 −0.78 −0.17 | 0.15 | −0.03 |
| Cl31 | 2.77 | −2.65 0.80 0.07 | 0.11 | 0.11 |
| Cs69 | 4.24 | 3.06 0.76 2.84 | 0.12 | 0.00 |
| Rb65 | 4.34 | −3.27 −1.47 2.44 | 0.04 | 0.00 |
| Rb62 | 4.37 | 3.26 1.50 −2.50 | 0.13 | 0.00 |
| Rb64 | 4.38 | 0.90 −3.77 2.05 | 0.12 | 0.00 |
| Cs66 | 4.39 | −3.14 −0.72 −2.98 | 0.08 | 0.00 |
| Rb63 | 4.57 | −0.92 3.88 −2.22 | 0.07 | 0.00 |
| Co57 | 4.59 | 3.70 −2.45 −1.17 | 0.06 | −2.74 |

VASP's levels round the last filled one were these, in eV.

```
 spin component 1
 k-point     1 :       0.2300   -0.2300    0.2500
  band No.  band energies     occupation
    314      -0.4655      1.00000
    315      -0.3967      1.00000
    316      -0.3734      1.00000
    317      -0.3498      1.00000
    318      -0.2800      0.96833
    319      -0.2612      0.70013
    320       0.2430      0.00000
    321       1.9063      0.00000
    322       1.9627      0.00000
    323       2.0881      0.00000
    324       2.7302      0.00000
    325       2.8244      0.00000
 spin component 2
 k-point     1 :       0.2300   -0.2300    0.2500
  band No.  band energies     occupation
    311      -0.6427      1.00000
    312      -0.4938      1.00000
    313      -0.4577      1.00000
    314      -0.3988      1.00000
    315      -0.3805      1.00000
    316      -0.2657      0.80066
    317      -0.2549      0.53089
    318       1.7537      0.00000
    319       1.8952      0.00000
    320       1.9492      0.00000
    321       2.0163      0.00000
    322       2.0479      0.00000
```

The mean potential at the atoms differs from the perfect cell's so that +0.102 eV is added to each, and the perfect cell's highest filled level, −0.230 eV, is taken away. The shares are from VASP's projections on the atoms.

| Spin | Band | Level (eV) | Filling | Atoms spanned | Largest shares |
|---|---|---|---|---|---|
| up | 319 | 0.07 | 0.70 | 3 | Co57 56%, Cl44 10%, Co56 7% |
| up | 320 | 0.57 | 0.00 | 4 | Co53 41%, Cl21 14%, Cl12 14% |
| down | 316 | 0.07 | 0.80 | 5.5 | Co50 35%, Co54 20%, Co49 8% |
| down | 317 | 0.08 | 0.53 | 4.7 | Co54 41%, Co50 19%, Cl47 7% |

The defect, or an ion beside it, has taken one or more electrons from the host, each of which leaves a hole. The orbital that holds the hole, or part of it, spans 5.5 atoms and lies near the valence band's edge, so the hole has gone to the band. From this start the defect doesn't localise that carrier, so this isn't counted as a charge state of its own. The carrier is taken as free, which leaves out any weaker binding.

##### Charge 0

VASP printed this energy after each step of the relaxation, in eV, and then these last iterations.

```
   1 F= -.11855660E+04 E0= -.11855660E+04  d E =-.133931E-24  mag=     2.0000
   1 F= -.11852878E+04 E0= -.11852878E+04  d E =-.982149E-13  mag=     0.0000
   1 F= -.11883582E+04 E0= -.11883582E+04  d E =-.498443E-30  mag=     4.0000
   1 F= -.11885206E+04 E0= -.11885206E+04  d E =-.138519E-26  mag=     4.0000
   1 F= -.11885806E+04 E0= -.11885806E+04  d E =-.346934E-25  mag=     4.0000
   1 F= -.11885963E+04 E0= -.11885963E+04  d E =-.506490E-26  mag=     4.0008
   1 F= -.11886023E+04 E0= -.11886023E+04  d E =-.302659E-26  mag=     4.0000
   1 F= -.11886065E+04 E0= -.11886065E+04  d E =-.387734E-26  mag=     4.0000
   1 F= -.11886095E+04 E0= -.11886095E+04  d E =-.121053E-26  mag=     4.0000

       N       E                     dE             d eps       ncg     rms          rms(c)
...
DAV:   9    -0.118861155220E+04    0.44804E-03   -0.96804E-03  1725   0.198E-01    0.273E-01
DAV:  10    -0.118861126679E+04    0.28542E-03   -0.49618E-04  1140   0.935E-02    0.230E-01
DAV:  11    -0.118861054113E+04    0.72566E-03   -0.64423E-04  1170   0.949E-02    0.107E-01
DAV:  12    -0.118860946731E+04    0.10738E-02   -0.22939E-03  1845   0.251E-01    0.117E-01
DAV:  13    -0.118860953408E+04   -0.66767E-04   -0.22075E-03  1545   0.846E-02    0.816E-02
DAV:  14    -0.118860954791E+04   -0.13827E-04   -0.18885E-04   795   0.349E-02
   1 F= -.11886095E+04 E0= -.11886095E+04  d E =-.121053E-26  mag=     4.0000

  free  energy   TOTEN  =     -1188.60954791 eV
  energy  without entropy=    -1188.60954791  energy(sigma->0) =    -1188.60954791
```

It has 2 electrons more than the nominal charges would give. It started from PET-MAD's structure, with the bonds round one or two ions bent to hold the extra charge, slightly shaken. In 9 steps F fell by 3.04 eV, E0 ended at −1188.6095 eV, and the largest force ended at 0.040 eV/Å. The cell's moment is 4.00 μB, against 0.00 without the defect. The relaxation and the second sampling of k took 58 min of wall time on 60 CPU cores.

Its atoms are Cl 1 to 48, Co 49 to 57, Rb 58 to 65, Cs 66 to 73 and Tl 74 to 80. These are the relaxed atoms nearest to the defect, and any others that moved far, with the moments that VASP found in their spheres.

| Atom | From the defect (Å) | Offset x, y, z (Å) | Moved (Å) | Moment (μB) |
|---|---|---|---|---|
| Co53 (the defect's) | 0.00 | 0.00 0.00 0.00 | 0.01 | 3.02 |
| Cl12 | 2.27 | 0.73 2.10 0.46 | 0.29 | 0.18 |
| Cl10 | 2.27 | −0.75 −2.09 −0.48 | 0.27 | 0.18 |
| Cl21 | 2.36 | −0.07 −0.50 2.31 | 0.19 | 0.11 |
| Cl5 | 2.38 | 0.05 0.51 −2.32 | 0.19 | 0.11 |
| Cl39 | 2.54 | 2.42 −0.76 −0.11 | 0.28 | 0.04 |
| Cl31 | 2.58 | −2.46 0.76 0.08 | 0.25 | 0.10 |
| Rb62 | 4.33 | 3.21 1.54 −2.47 | 0.09 | 0.00 |
| Rb65 | 4.34 | −3.24 −1.52 2.46 | 0.08 | 0.00 |
| Cs69 | 4.34 | 3.13 0.79 2.91 | 0.05 | 0.00 |
| Cs66 | 4.36 | −3.15 −0.78 −2.92 | 0.03 | 0.00 |
| Rb64 | 4.48 | 0.84 −3.84 2.15 | 0.08 | 0.00 |
| Rb63 | 4.49 | −0.86 3.84 −2.16 | 0.09 | 0.00 |
| Co57 | 4.52 | 3.62 −2.46 −1.14 | 0.13 | −2.67 |

VASP's levels round the last filled one were these, in eV.

```
 spin component 1
 k-point     1 :       0.2300   -0.2300    0.2500
  band No.  band energies     occupation
    315      -0.4071      1.00000
    316      -0.3869      1.00000
    317      -0.3663      1.00000
    318      -0.3513      1.00000
    319      -0.3124      1.00000
    320      -0.2845      1.00000
    321       1.8944      0.00000
    322       1.9516      0.00000
    323       2.0444      0.00000
    324       3.1306      0.00000
    325       3.1977      0.00000
    326       3.2292      0.00000
 spin component 2
 k-point     1 :       0.2300   -0.2300    0.2500
  band No.  band energies     occupation
    311      -0.3915      1.00000
    312      -0.3816      1.00000
    313      -0.3567      1.00000
    314      -0.3515      1.00000
    315      -0.2953      1.00000
    316      -0.2847      1.00000
    317       0.5611      0.00000
    318       0.6186      0.00000
    319       0.9211      0.00000
    320       1.8950      0.00000
    321       1.9314      0.00000
    322       1.9593      0.00000
```

The mean potential at the atoms differs from the perfect cell's so that +0.050 eV is added to each, and the perfect cell's highest filled level, −0.230 eV, is taken away. The shares are from VASP's projections on the atoms.

| Spin | Band | Level (eV) | Filling | Atoms spanned | Largest shares |
|---|---|---|---|---|---|
| up | 320 | 0.00 | 1.00 | 4.8 | Co52 32%, Co51 29%, Cl14 7% |
| up | 321 | 2.17 | 0.00 | 11 | Tl76 22%, Tl79 11%, Tl80 10% |
| down | 316 | 0.00 | 1.00 | 5.7 | Co49 31%, Co50 26%, Cl18 7% |
| down | 317 | 0.84 | 0.00 | 1.3 | Co53 86%, Cl10 5%, Cl12 5% |
| down | 318 | 0.90 | 0.00 | 1.8 | Co53 74%, Cl12 7%, Cl10 7% |
| down | 319 | 1.20 | 0.00 | 1.6 | Co53 79%, Cl10 6%, Cl12 6% |

E_defect − E_perfect = −1188.6095 − (−1229.9549) = 41.345 eV.

With the second sampling of k the same atoms gave this.

```
   1 F= -.11886014E+04 E0= -.11886014E+04  d E =-.847939E-29  mag=     4.0000
```

There the difference is −1188.6015 − (−1229.9487) = 41.347 eV. The error bar is √(0.002² + 0.001²), which is rounded to 0.01 eV.

Against the pure elements, with E_F = 0, E_f = 41.345 + (−52.817) − (−11.382) = −0.09 ± 0.01 eV. It becomes −0.09 + (−1.56) − (−2.67) = 1.02 eV when fixed by the rival phases.

##### Charge −1

VASP printed this energy after each step of the relaxation, in eV, and then these last iterations.

```
   1 F= -.11871783E+04 E0= -.11871783E+04  d E =-.181555E-25  mag=     3.0010
   1 F= -.11881482E+04 E0= -.11881482E+04  d E =-.118815E+04  mag=     3.0032
   2 F= -.11882548E+04 E0= -.11882548E+04  d E =-.118825E+04  mag=     2.9985
   3 F= -.11883484E+04 E0= -.11883484E+04  d E =-.118835E+04  mag=     3.0022
   4 F= -.11883407E+04 E0= -.11883407E+04  d E =-.118834E+04  mag=     3.0001
   5 F= -.11883472E+04 E0= -.11883472E+04  d E =-.118835E+04  mag=     3.0001
   6 F= -.11883537E+04 E0= -.11883537E+04  d E =-.118835E+04  mag=     2.9998
   1 F= -.11883576E+04 E0= -.11883576E+04  d E =-.593701E-13  mag=     3.0000
   1 F= -.11884825E+04 E0= -.11884825E+04  d E =-.630072E-14  mag=     3.0000
   1 F= -.11886493E+04 E0= -.11886493E+04  d E =-.230579E-15  mag=     3.0000
   1 F= -.11886647E+04 E0= -.11886647E+04  d E =-.581525E-23  mag=     3.0000
   1 F= -.11886721E+04 E0= -.11886721E+04  d E =-.479135E-17  mag=     3.0000
   1 F= -.11886538E+04 E0= -.11886538E+04  d E =-.124691E-14  mag=     3.0000
   1 F= -.11886726E+04 E0= -.11886726E+04  d E =-.194510E-16  mag=     3.0000
   1 F= -.11884748E+04 E0= -.11884748E+04  d E =-.314229E-15  mag=     3.0000
   1 F= -.11886665E+04 E0= -.11886665E+04  d E =-.832042E-25  mag=    -3.0024
   1 F= -.11886726E+04 E0= -.11886726E+04  d E =-.103406E-32  mag=    -3.0000

       N       E                     dE             d eps       ncg     rms          rms(c)
...
DAV:   9    -0.118867670424E+04    0.11936E-02   -0.16488E-02  1640   0.268E-01    0.368E-01
DAV:  10    -0.118867573137E+04    0.97287E-03   -0.19305E-03  1656   0.155E-01    0.288E-01
DAV:  11    -0.118867476769E+04    0.96368E-03   -0.17177E-03  1432   0.121E-01    0.129E-01
DAV:  12    -0.118867266464E+04    0.21031E-02   -0.24728E-03  1616   0.332E-01    0.106E-01
DAV:  13    -0.118867253616E+04    0.12848E-03   -0.56450E-03  1656   0.180E-01    0.119E-01
DAV:  14    -0.118867260113E+04   -0.64967E-04   -0.15628E-03  1280   0.882E-02
   1 F= -.11886726E+04 E0= -.11886726E+04  d E =-.103406E-32  mag=    -3.0000

  free  energy   TOTEN  =     -1188.67260113 eV
  energy  without entropy=    -1188.67260113  energy(sigma->0) =    -1188.67260113
```

It has 3 electrons more than the nominal charges would give. It started from the perfect crystal's positions, with the bonds round one or two ions bent to hold the extra charge, slightly shaken. In 17 steps F fell by 1.49 eV, E0 ended at −1188.6726 eV, and the largest force ended at 0.033 eV/Å. The cell's moment is −3.00 μB, against 0.00 without the defect. The relaxation and the second sampling of k took 163 min of wall time on 16 CPU cores.

Its atoms are Cl 1 to 48, Co 49 to 57, Rb 58 to 65, Cs 66 to 73 and Tl 74 to 80. These are the relaxed atoms nearest to the defect, and any others that moved far, with the moments that VASP found in their spheres.

| Atom | From the defect (Å) | Offset x, y, z (Å) | Moved (Å) | Moment (μB) |
|---|---|---|---|---|
| Co53 (the defect's) | 0.00 | 0.00 0.00 0.00 | 0.01 | 2.73 |
| Cl10 | 2.39 | −0.79 −2.18 −0.56 | 0.16 | 0.04 |
| Cl12 | 2.39 | 0.77 2.19 0.56 | 0.15 | 0.03 |
| Cl21 | 2.41 | −0.07 −0.52 2.35 | 0.15 | 0.03 |
| Cl5 | 2.41 | 0.06 0.53 −2.35 | 0.16 | 0.04 |
| Cl39 | 2.68 | 2.56 −0.78 −0.12 | 0.15 | −0.03 |
| Cl31 | 2.72 | −2.60 0.79 0.10 | 0.13 | 0.06 |
| Rb65 | 4.26 | −3.18 −1.53 2.39 | 0.17 | 0.00 |
| Rb62 | 4.26 | 3.17 1.54 −2.40 | 0.16 | 0.00 |
| Cs69 | 4.27 | 3.09 0.80 2.85 | 0.10 | 0.00 |
| Cs66 | 4.28 | −3.09 −0.79 −2.86 | 0.11 | 0.00 |
| Rb64 | 4.31 | 0.84 −3.72 2.01 | 0.24 | 0.00 |
| Rb63 | 4.32 | −0.86 3.72 −2.02 | 0.24 | 0.00 |
| Tl75 | 4.39 | −0.94 2.11 3.73 | 0.28 | 0.00 |

On the way, 1 of the magnetic ions' moments turned over, so this energy also has that change of spin order in it.

VASP's levels round the last filled one were these, in eV.

```
 spin component 1
 k-point     1 :       0.2300   -0.2300    0.2500
  band No.  band energies     occupation
    312      -0.3974      1.00000
    313      -0.3677      1.00000
    314      -0.3365      1.00000
    315      -0.2677      1.00000
    316      -0.1997      1.00000
    317      -0.0093      1.00000
    318       1.7859      0.00000
    319       1.8856      0.00000
    320       1.9168      0.00000
    321       3.0647      0.00000
    322       3.1199      0.00000
    323       3.1630      0.00000
 spin component 2
 k-point     1 :       0.2300   -0.2300    0.2500
  band No.  band energies     occupation
    315      -0.4087      1.00000
    316      -0.3613      1.00000
    317      -0.3488      1.00000
    318      -0.2856      1.00000
    319      -0.1959      1.00000
    320      -0.1429      1.00000
    321       1.8037      0.00000
    322       1.8882      0.00000
    323       1.9574      0.00000
    324       3.0979      0.00000
    325       3.1886      0.00000
    326       3.2315      0.00000
```

The mean potential at the atoms differs from the perfect cell's so that +0.036 eV is added to each, and the perfect cell's highest filled level, −0.230 eV, is taken away. The shares are from VASP's projections on the atoms.

| Spin | Band | Level (eV) | Filling | Atoms spanned | Largest shares |
|---|---|---|---|---|---|
| up | 317 | 0.26 | 1.00 | 5.3 | Co53 28%, Cl21 17%, Cl12 16% |
| up | 318 | 2.05 | 0.00 | 9.2 | Tl79 23%, Tl76 17%, Cl36 6% |
| down | 320 | 0.12 | 1.00 | 2.7 | Co53 59%, Cl10 7%, Cl12 6% |
| down | 321 | 2.07 | 0.00 | 8.5 | Tl79 28%, Tl76 12%, Cl34 7% |

VASP's potentials at the atoms were these, in eV.

```
       1 -97.1361       2 -97.2574       3 -97.6332       4 -97.4348       5 -96.7269
       6 -97.2890       7 -97.6697       8 -97.0768       9 -97.5738      10 -96.5054
      11 -97.0937      12 -96.5188      13 -97.4543      14 -97.1044      15 -97.6702
      16 -97.1483      17 -97.5861      18 -97.0791      19 -97.6441      20 -96.9609
      21 -96.7301      22 -97.3839      23 -96.9446      24 -97.3770      25 -97.1614
      26 -97.1749      27 -97.6297      28 -97.2052      29 -97.6455      30 -97.1479
      31 -97.1222      32 -96.9943      33 -97.6348      34 -97.5389      35 -96.9749
      36 -97.5445      37 -97.1832      38 -96.9764      39 -97.1498      40 -97.1533
      41 -97.6214      42 -96.9964      43 -97.6107      44 -96.8743      45 -97.6691
      46 -97.3287      47 -96.8804      48 -97.3298      49 -92.7767      50 -92.7659
      51 -92.7685      52 -92.8014      53 -92.5634      54 -92.5589      55 -92.7093
      56 -92.7053      57 -92.5546      58 -15.6427      59 -15.6660      60 -15.6745
      61 -15.6438      62 -15.4529      63 -15.5238      64 -15.5173      65 -15.4422
      66 -54.4017      67 -54.6910      68 -54.6804      69 -54.4088      70 -54.5583
      71 -54.7297      72 -54.7428      73 -54.5518      74 -93.5100      75 -93.5137
      76 -94.6725      77 -93.8035      78 -93.7891      79 -94.7650      80 -94.6672
```

The point-charge model gives +0.202 eV for the images. Beyond 6.31 Å the 43 far atoms' potentials differ from the model's by +0.057 V, with a scatter of 0.035 V. So E_corr = 0.202 − (−1)(0.057) = +0.259 eV.

E_defect − E_perfect = −1188.6726 − (−1229.9549) = 41.282 eV.

With the second sampling of k the same atoms gave this.

```
   1 F= -.11885991E+04 E0= -.11885991E+04  d E =-.780005E-32  mag=    -3.0339
```

There the difference is −1188.5991 − (−1229.9487) = 41.350 eV. The error bar is √(0.067² + 0.035² + 0.002²), which is rounded to 0.08 eV.

Against the pure elements, with E_F = 0, E_f = 41.282 + (0.259) + (−52.817) − (−11.382) + (−1)(−0.224) = 0.33 ± 0.08 eV. It becomes 0.33 + (−1.56) − (−2.67) = 1.44 eV when fixed by the rival phases.

##### Its transition levels

Its lowest states cross where E_F = (0.33 − (−0.09))/1 = 0.42 eV, from 0 to −1.

#### The Cl vacancy, on site Cl9

##### Charge +1

VASP printed this energy after each step of the relaxation, in eV, and then these last iterations.

```
   1 F= -.12226751E+04 E0= -.12226751E+04  d E =-.508731E-17  mag=     0.0101
   1 F= -.12231587E+04 E0= -.12231587E+04  d E =-.122316E+04  mag=    -0.0003
   2 F= -.12232063E+04 E0= -.12232063E+04  d E =-.122321E+04  mag=    -0.0003
   3 F= -.12232668E+04 E0= -.12232668E+04  d E =-.122327E+04  mag=     0.0002
   4 F= -.12232817E+04 E0= -.12232817E+04  d E =-.122328E+04  mag=    -0.0001
   5 F= -.12232935E+04 E0= -.12232935E+04  d E =-.122329E+04  mag=     0.0001
   6 F= -.12233035E+04 E0= -.12233035E+04  d E =-.122330E+04  mag=    -0.0001
   7 F= -.12233073E+04 E0= -.12233073E+04  d E =-.122331E+04  mag=    -0.0001
   8 F= -.12233101E+04 E0= -.12233101E+04  d E =-.122331E+04  mag=     0.0000
   1 F= -.12233120E+04 E0= -.12233120E+04  d E =-.170308E-13  mag=    -0.0000

       N       E                     dE             d eps       ncg     rms          rms(c)
...
DAV:   8    -0.122331365614E+04    0.11855E-02   -0.98020E-03  1545   0.192E-01    0.299E-01
DAV:   9    -0.122331356102E+04    0.95121E-04   -0.19397E-03  1575   0.896E-02    0.195E-01
DAV:  10    -0.122331327569E+04    0.28532E-03   -0.15348E-04   765   0.450E-02    0.130E-01
DAV:  11    -0.122331210787E+04    0.11678E-02   -0.27715E-03  1680   0.187E-01    0.117E-01
DAV:  12    -0.122331204057E+04    0.67298E-04   -0.18343E-03  1335   0.796E-02    0.134E-01
DAV:  13    -0.122331202433E+04    0.16244E-04   -0.29603E-04   750   0.395E-02
   1 F= -.12233120E+04 E0= -.12233120E+04  d E =-.170308E-13  mag=    -0.0000

  free  energy   TOTEN  =     -1223.31202433 eV
  energy  without entropy=    -1223.31202433  energy(sigma->0) =    -1223.31202433
```

At this charge every ion could keep its nominal one. It started from the perfect crystal's positions, slightly shaken. In 10 steps F fell by 0.64 eV, E0 ended at −1223.3120 eV, and the largest force ended at 0.036 eV/Å. The cell's moment is 0.00 μB, against 0.00 without the defect. The relaxation and the second sampling of k took 36 min of wall time on 60 CPU cores.

Its atoms are Cl 1 to 47, Co 48 to 55, Rb 56 to 63, Cs 64 to 71 and Tl 72 to 79. These are the relaxed atoms nearest to the defect, and any others that moved far, with the moments that VASP found in their spheres.

| Atom | From the defect (Å) | Offset x, y, z (Å) | Moved (Å) | Moment (μB) |
|---|---|---|---|---|
| Tl74 | 2.75 | 0.85 2.51 0.74 | 0.23 | 0.00 |
| Cl5 | 3.16 | 0.81 2.54 −1.70 | 0.42 | 0.00 |
| Cl20 | 3.19 | 0.67 1.29 2.84 | 0.49 | 0.00 |
| Cs66 | 3.28 | −0.86 −3.09 −0.70 | 0.10 | 0.00 |
| Cl37 | 3.37 | 2.85 −1.78 −0.30 | 0.38 | −0.04 |
| Cl30 | 3.55 | −1.84 2.94 0.74 | 0.12 | 0.03 |
| Cl1 | 3.66 | −1.45 −2.20 2.55 | 0.18 | 0.04 |
| Cs64 | 3.76 | −2.49 1.53 −2.37 | 0.13 | 0.00 |
| Cl19 | 3.76 | −3.73 −0.45 0.21 | 0.11 | −0.04 |
| Cl38 | 3.90 | 3.47 1.69 0.56 | 0.08 | −0.03 |
| Tl72 | 3.90 | 1.76 −0.17 −3.48 | 0.26 | 0.00 |
| Rb62 | 3.93 | 1.79 −1.85 2.98 | 0.34 | 0.00 |
| Rb63 | 4.28 | −2.63 0.82 3.27 | 0.17 | 0.00 |
| Co55 | 4.45 | 4.42 −0.16 −0.51 | 0.11 | −2.69 |

VASP's levels round the last filled one were these, in eV.

```
 spin component 1
 k-point     1 :       0.2300   -0.2300    0.2500
  band No.  band energies     occupation
    311      -0.4367      1.00000
    312      -0.3799      1.00000
    313      -0.3413      1.00000
    314      -0.3208      1.00000
    315      -0.3178      1.00000
    316      -0.2519      1.00000
    317       1.5094      0.00000
    318       1.8873      0.00000
    319       1.9367      0.00000
    320       2.1405      0.00000
    321       3.0592      0.00000
    322       3.2331      0.00000
 spin component 2
 k-point     1 :       0.2300   -0.2300    0.2500
  band No.  band energies     occupation
    311      -0.4203      1.00000
    312      -0.3682      1.00000
    313      -0.3350      1.00000
    314      -0.3103      1.00000
    315      -0.2953      1.00000
    316      -0.2205      1.00000
    317       1.5020      0.00000
    318       1.8851      0.00000
    319       1.9352      0.00000
    320       2.1405      0.00000
    321       3.0769      0.00000
    322       3.2196      0.00000
```

The mean potential at the atoms differs from the perfect cell's so that +0.072 eV is added to each, and the perfect cell's highest filled level, −0.230 eV, is taken away. The shares are from VASP's projections on the atoms.

| Spin | Band | Level (eV) | Filling | Atoms spanned | Largest shares |
|---|---|---|---|---|---|
| up | 316 | 0.05 | 1.00 | 4.2 | Co51 41%, Co50 22%, Cl13 9% |
| up | 317 | 1.81 | 0.00 | 4.4 | Tl74 40%, Cl20 16%, Cl5 16% |
| down | 316 | 0.08 | 1.00 | 2.9 | Co48 57%, Cl22 11%, Cl17 9% |
| down | 317 | 1.80 | 0.00 | 4.4 | Tl74 40%, Cl20 16%, Cl5 16% |

VASP's potentials at the atoms were these, in eV.

```
       1 -97.1373       2 -97.0860       3 -97.5503       4 -97.2495       5 -98.3652
       6 -97.1251       7 -97.4242       8 -97.0116       9 -97.5696      10 -96.9994
      11 -97.8635      12 -97.2500      13 -96.9192      14 -97.4218      15 -97.0851
      16 -97.5591      17 -96.9622      18 -97.5798      19 -96.8986      20 -98.2619
      21 -97.2872      22 -96.7808      23 -97.2950      24 -97.0769      25 -97.1632
      26 -97.5949      27 -97.4517      28 -97.3986      29 -97.1814      30 -97.8849
      31 -97.0496      32 -97.5507      33 -97.2939      34 -97.0697      35 -97.2735
      36 -97.4255      37 -97.1940      38 -97.7389      39 -97.0922      40 -97.5594
      41 -97.0343      42 -97.5768      43 -96.8600      44 -97.4124      45 -97.3396
      46 -96.8678      47 -97.3224      48 -92.5807      49 -92.7011      50 -92.6572
      51 -92.6207      52 -92.7729      53 -92.6627      54 -92.6864      55 -92.7921
      56 -15.4061      57 -15.5121      58 -15.4432      59 -15.4171      60 -15.5758
      61 -15.5999      62 -15.4939      63 -15.4933      64 -54.5271      65 -54.5625
      66 -54.8114      67 -54.4937      68 -54.3851      69 -54.6609      70 -54.5531
      71 -54.3719      72 -93.7083      73 -93.7609      74 -95.1846      75 -94.5919
      76 -93.5377      77 -93.5608      78 -94.4673      79 -94.6037
```

The point-charge model gives +0.202 eV for the images. Beyond 6.31 Å the 46 far atoms' potentials differ from the model's by +0.073 V, with a scatter of 0.046 V. So E_corr = 0.202 − (+1)(0.073) = +0.129 eV.

E_defect − E_perfect = −1223.3120 − (−1229.9549) = 6.643 eV.

With the second sampling of k the same atoms gave this.

```
   1 F= -.12233039E+04 E0= -.12233039E+04  d E =-.459454E-14  mag=    -0.0000
```

There the difference is −1223.3039 − (−1229.9487) = 6.645 eV. The error bar is √(0.002² + 0.046² + 0.001²), which is rounded to 0.05 eV.

Against the pure elements, with E_F = 0, E_f = 6.643 + (0.129) + (−5.949) + (+1)(−0.224) = 0.60 ± 0.05 eV. It becomes 0.60 + (−0.60) = 0.00 eV when fixed by the rival phases.

##### Charge +1, another start, from Cl8

VASP printed this energy after each step of the relaxation, in eV, and then these last iterations.

```
   1 F= -.12225054E+04 E0= -.12225054E+04  d E =-.146130E-13  mag=    -0.0003
   1 F= -.12229972E+04 E0= -.12229972E+04  d E =-.122300E+04  mag=     0.0004
   2 F= -.12230194E+04 E0= -.12230194E+04  d E =-.122302E+04  mag=     0.0002
   3 F= -.12230896E+04 E0= -.12230896E+04  d E =-.122309E+04  mag=     0.0000
   4 F= -.12231041E+04 E0= -.12231041E+04  d E =-.122310E+04  mag=    -0.0003
   5 F= -.12231154E+04 E0= -.12231154E+04  d E =-.122312E+04  mag=     0.0003
   6 F= -.12231228E+04 E0= -.12231228E+04  d E =-.122312E+04  mag=     0.0001
   7 F= -.12231257E+04 E0= -.12231257E+04  d E =-.122313E+04  mag=     0.0000
   8 F= -.12231273E+04 E0= -.12231273E+04  d E =-.122313E+04  mag=    -0.0001
   1 F= -.12231284E+04 E0= -.12231284E+04  d E =-.151819E-19  mag=     0.0000

       N       E                     dE             d eps       ncg     rms          rms(c)
...
DAV:   3    -0.122314601397E+04    0.10992E+00   -0.19012E-01  1455   0.720E-01    0.140E+00
DAV:   4    -0.122312651373E+04    0.19500E-01   -0.22847E-01  1380   0.721E-01    0.478E-01
DAV:   5    -0.122312908449E+04   -0.25708E-02   -0.27986E-02  1410   0.320E-01    0.710E-01
DAV:   6    -0.122312947454E+04   -0.39005E-03   -0.33247E-03  1650   0.136E-01    0.278E-01
DAV:   7    -0.122312832329E+04    0.11512E-02   -0.34471E-03  1260   0.108E-01    0.158E-01
DAV:   8    -0.122312835298E+04   -0.29685E-04   -0.10979E-03  1335   0.613E-02
   1 F= -.12231284E+04 E0= -.12231284E+04  d E =-.151819E-19  mag=     0.0000

  free  energy   TOTEN  =     -1223.12835298 eV
  energy  without entropy=    -1223.12835298  energy(sigma->0) =    -1223.12835298
```

At this charge every ion could keep its nominal one. It started from the perfect crystal's positions, slightly shaken. In 10 steps F fell by 0.62 eV, E0 ended at −1223.1283 eV, and the largest force ended at 0.039 eV/Å. The cell's moment is 0.00 μB, against 0.00 without the defect. The relaxation and the second sampling of k took 20 min of wall time on 60 CPU cores.

Its atoms are Cl 1 to 47, Co 48 to 55, Rb 56 to 63, Cs 64 to 71 and Tl 72 to 79. These are the relaxed atoms nearest to the defect, and any others that moved far, with the moments that VASP found in their spheres.

| Atom | From the defect (Å) | Offset x, y, z (Å) | Moved (Å) | Moment (μB) |
|---|---|---|---|---|
| Tl75 | 2.73 | −0.01 0.61 −2.66 | 0.19 | 0.00 |
| Cl23 | 3.11 | 0.70 2.64 −1.49 | 0.51 | 0.00 |
| Cl21 | 3.22 | −0.81 −1.70 −2.62 | 0.46 | 0.00 |
| Cl22 | 3.32 | −1.76 0.18 2.81 | 0.25 | 0.05 |
| Rb60 | 3.41 | −3.23 −1.09 0.04 | 0.08 | 0.00 |
| Cl7 | 3.43 | 1.36 −1.75 2.61 | 0.15 | 0.04 |
| Rb57 | 3.54 | 3.23 1.33 0.56 | 0.16 | 0.00 |
| Cl3 | 3.55 | 2.59 −0.10 −2.42 | 0.17 | 0.03 |
| Cs68 | 3.64 | 0.92 −3.52 −0.24 | 0.19 | 0.00 |
| Cs66 | 3.73 | −1.05 3.29 1.40 | 0.26 | 0.00 |
| Co48 | 3.74 | 0.28 −0.03 3.73 | 0.04 | 2.68 |
| Cl18 | 3.79 | −2.66 1.20 −2.41 | 0.06 | −0.03 |
| Cl17 | 4.18 | 1.57 1.78 3.44 | 0.07 | 0.05 |
| Cl28 | 4.53 | 4.09 −1.96 0.13 | 0.04 | 0.00 |

VASP's levels round the last filled one were these, in eV.

```
 spin component 1
 k-point     1 :       0.2300   -0.2300    0.2500
  band No.  band energies     occupation
    311      -0.4000      1.00000
    312      -0.3819      1.00000
    313      -0.3167      1.00000
    314      -0.3048      1.00000
    315      -0.2825      1.00000
    316      -0.2163      1.00000
    317       1.4059      0.00000
    318       1.9739      0.00000
    319       2.0258      0.00000
    320       2.1114      0.00000
    321       3.1253      0.00000
    322       3.2027      0.00000
 spin component 2
 k-point     1 :       0.2300   -0.2300    0.2500
  band No.  band energies     occupation
    311      -0.4177      1.00000
    312      -0.3810      1.00000
    313      -0.3424      1.00000
    314      -0.3252      1.00000
    315      -0.2958      1.00000
    316      -0.2256      1.00000
    317       1.4086      0.00000
    318       1.9739      0.00000
    319       2.0280      0.00000
    320       2.1119      0.00000
    321       3.1012      0.00000
    322       3.2130      0.00000
```

The mean potential at the atoms differs from the perfect cell's so that +0.070 eV is added to each, and the perfect cell's highest filled level, −0.230 eV, is taken away. The shares are from VASP's projections on the atoms.

| Spin | Band | Level (eV) | Filling | Atoms spanned | Largest shares |
|---|---|---|---|---|---|
| up | 316 | 0.08 | 1.00 | 4.2 | Co55 41%, Co54 23%, Cl37 9% |
| up | 317 | 1.71 | 0.00 | 4.3 | Tl75 41%, Cl21 16%, Cl23 16% |
| down | 316 | 0.07 | 1.00 | 4.4 | Co52 39%, Co53 24%, Cl41 8% |
| down | 317 | 1.71 | 0.00 | 4.3 | Tl75 41%, Cl23 16%, Cl21 16% |

VASP's potentials at the atoms were these, in eV.

```
       1 -97.1816       2 -97.2147       3 -97.9368       4 -97.3609       5 -97.4628
       6 -97.1840       7 -97.5762       8 -97.0021       9 -97.4005      10 -97.0022
      11 -97.3857      12 -97.3266      13 -96.9985      14 -97.5573      15 -97.1285
      16 -98.0777      17 -97.0216      18 -97.8584      19 -96.9076      20 -97.4535
      21 -98.2453      22 -96.9813      23 -98.2918      24 -97.0072      25 -97.1047
      26 -97.4608      27 -97.3243      28 -97.5054      29 -97.1065      30 -97.4813
      31 -97.0352      32 -97.4564      33 -97.4066      34 -97.0050      35 -97.4001
      36 -97.3048      37 -96.9042      38 -97.4648      39 -97.0122      40 -97.4527
      41 -96.9396      42 -97.4517      43 -96.8071      44 -97.5252      45 -97.1790
      46 -96.7756      47 -97.1814      48 -92.6762      49 -92.7789      50 -92.7594
      51 -92.6871      52 -92.6192      53 -92.6261      54 -92.6140      55 -92.5994
      56 -15.3793      57 -15.6068      58 -15.6218      59 -15.4395      60 -15.6105
      61 -15.4380      62 -15.4473      63 -15.5734      64 -54.3609      65 -54.8140
      66 -54.6650      67 -54.3830      68 -54.5373      69 -54.4969      70 -54.5195
      71 -54.5497      72 -93.6144      73 -93.5986      74 -94.5380      75 -95.2553
      76 -93.6394      77 -93.6228      78 -94.5868      79 -94.4822
```

The point-charge model gives +0.202 eV for the images. Beyond 6.31 Å the 48 far atoms' potentials differ from the model's by +0.071 V, with a scatter of 0.049 V. So E_corr = 0.202 − (+1)(0.071) = +0.132 eV.

E_defect − E_perfect = −1223.1283 − (−1229.9549) = 6.827 eV.

With the second sampling of k the same atoms gave this.

```
   1 F= -.12231148E+04 E0= -.12231148E+04  d E =-.294821E-19  mag=     0.0000
```

There the difference is −1223.1148 − (−1229.9487) = 6.834 eV. The error bar is √(0.007² + 0.049² + 0.001²), which is rounded to 0.05 eV.

Against the pure elements, with E_F = 0, E_f = 6.827 + (0.132) + (−5.949) + (+1)(−0.224) = 0.79 ± 0.05 eV. It becomes 0.79 + (−0.60) = 0.18 eV when fixed by the rival phases. The first start shown for this charge has a formation energy lower by 0.186 eV, and that one counts.

##### Charge 0

VASP printed this energy after each step of the relaxation, in eV, and then these last iterations.

```
   1 F= -.12214090E+04 E0= -.12214090E+04  d E =-.302506E-15  mag=    -0.9959
   1 F= -.12222054E+04 E0= -.12222054E+04  d E =-.122221E+04  mag=    -0.9997
   2 F= -.12222930E+04 E0= -.12222930E+04  d E =-.122229E+04  mag=    -1.0002
   3 F= -.12223077E+04 E0= -.12223077E+04  d E =-.122231E+04  mag=    -0.9994
   4 F= -.12223133E+04 E0= -.12223133E+04  d E =-.122231E+04  mag=    -0.9999
   5 F= -.12223166E+04 E0= -.12223166E+04  d E =-.122232E+04  mag=    -1.0000
   1 F= -.12223173E+04 E0= -.12223173E+04  d E =-.277119E-14  mag=    -1.0000

       N       E                     dE             d eps       ncg     rms          rms(c)
...
DAV:   4    -0.122231733330E+04    0.17235E-01   -0.15913E-01  1380   0.641E-01    0.361E-01
DAV:   5    -0.122231911022E+04   -0.17769E-02   -0.25988E-02  1425   0.307E-01    0.573E-01
DAV:   6    -0.122231856397E+04    0.54625E-03   -0.33102E-03  1605   0.156E-01    0.271E-01
DAV:   7    -0.122231752047E+04    0.10435E-02   -0.23064E-03  1515   0.116E-01    0.172E-01
DAV:   8    -0.122231730375E+04    0.21672E-03   -0.94852E-04  1350   0.789E-02    0.551E-02
DAV:   9    -0.122231730209E+04    0.16627E-05   -0.24772E-04   795   0.335E-02
   1 F= -.12223173E+04 E0= -.12223173E+04  d E =-.277119E-14  mag=    -1.0000

  free  energy   TOTEN  =     -1222.31730209 eV
  energy  without entropy=    -1222.31730209  energy(sigma->0) =    -1222.31730209
```

It has 1 electron more than the nominal charges would give. It started from PET-MAD's structure, slightly shaken. In 7 steps F fell by 0.91 eV, E0 ended at −1222.3173 eV, and the largest force ended at 0.019 eV/Å. The cell's moment is −1.00 μB, against 0.00 without the defect. The relaxation and the second sampling of k took 37 min of wall time on 60 CPU cores.

Its atoms are Cl 1 to 47, Co 48 to 55, Rb 56 to 63, Cs 64 to 71 and Tl 72 to 79. These are the relaxed atoms nearest to the defect, and any others that moved far, with the moments that VASP found in their spheres.

| Atom | From the defect (Å) | Offset x, y, z (Å) | Moved (Å) | Moment (μB) |
|---|---|---|---|---|
| Tl74 | 2.43 | 0.81 2.19 0.66 | 0.13 | −0.28 |
| Cs66 | 3.28 | −0.88 −3.07 −0.72 | 0.09 | 0.00 |
| Cl37 | 3.44 | 2.94 −1.78 −0.24 | 0.29 | −0.04 |
| Cl5 | 3.47 | 0.82 2.74 −1.97 | 0.24 | −0.16 |
| Cl20 | 3.61 | 0.70 1.48 3.22 | 0.24 | −0.17 |
| Cl30 | 3.67 | −2.03 2.97 0.76 | 0.11 | 0.00 |
| Cl1 | 3.70 | −1.50 −2.24 2.54 | 0.11 | 0.04 |
| Cs64 | 3.71 | −2.41 1.55 −2.35 | 0.08 | 0.00 |
| Cl19 | 3.76 | −3.72 −0.52 0.19 | 0.08 | −0.05 |
| Rb62 | 3.86 | 1.73 −1.71 3.00 | 0.24 | 0.00 |
| Tl72 | 3.87 | 1.79 0.04 −3.44 | 0.14 | 0.00 |
| Cl38 | 4.08 | 3.69 1.67 0.51 | 0.23 | −0.09 |
| Rb63 | 4.24 | −2.56 0.83 3.28 | 0.13 | 0.00 |
| Co55 | 4.56 | 4.52 −0.18 −0.55 | 0.04 | −2.69 |

VASP's levels round the last filled one were these, in eV.

```
 spin component 1
 k-point     1 :       0.2300   -0.2300    0.2500
  band No.  band energies     occupation
    311      -0.4290      1.00000
    312      -0.3956      1.00000
    313      -0.3756      1.00000
    314      -0.3312      1.00000
    315      -0.3244      1.00000
    316      -0.2960      1.00000
    317       1.1360      0.00000
    318       1.8438      0.00000
    319       1.9031      0.00000
    320       2.0089      0.00000
    321       3.1441      0.00000
    322       3.1854      0.00000
 spin component 2
 k-point     1 :       0.2300   -0.2300    0.2500
  band No.  band energies     occupation
    312      -0.4044      1.00000
    313      -0.3586      1.00000
    314      -0.3272      1.00000
    315      -0.3172      1.00000
    316      -0.2528      1.00000
    317       0.4541      1.00000
    318       1.8409      0.00000
    319       1.8987      0.00000
    320       2.0095      0.00000
    321       3.1315      0.00000
    322       3.1760      0.00000
    323       3.1941      0.00000
```

The mean potential at the atoms differs from the perfect cell's so that +0.044 eV is added to each, and the perfect cell's highest filled level, −0.230 eV, is taken away. The shares are from VASP's projections on the atoms.

| Spin | Band | Level (eV) | Filling | Atoms spanned | Largest shares |
|---|---|---|---|---|---|
| up | 316 | −0.02 | 1.00 | 3.6 | Co55 49%, Co54 13%, Cl43 10% |
| up | 317 | 1.41 | 0.00 | 4.3 | Tl74 39%, Cl20 19%, Cl5 19% |
| down | 317 | 0.73 | 1.00 | 4.7 | Tl74 37%, Cl20 18%, Cl5 18% |
| down | 318 | 2.11 | 0.00 | 9.5 | Tl75 26%, Tl78 9%, Tl79 8% |

E_defect − E_perfect = −1222.3173 − (−1229.9549) = 7.638 eV.

With the second sampling of k the same atoms gave this.

```
   1 F= -.12223111E+04 E0= -.12223111E+04  d E =-.113338E-15  mag=    -0.9999
```

There the difference is −1222.3111 − (−1229.9487) = 7.638 eV. The error bar is √(0.000² + 0.002²), which is rounded to 0.01 eV.

Against the pure elements, with E_F = 0, E_f = 7.638 + (−5.949) = 1.69 ± 0.01 eV. It becomes 1.69 + (−0.60) = 1.09 eV when fixed by the rival phases.

##### Charge 0, another start, from Cl8

VASP printed this energy after each step of the relaxation, in eV, and then these last iterations.

```
   1 F= -.12217454E+04 E0= -.12217454E+04  d E =-.255171E-11  mag=     0.9991
   1 F= -.12203571E+04 E0= -.12203571E+04  d E =-.122036E+04  mag=     3.0004
   1 F= -.12209151E+04 E0= -.12209151E+04  d E =-.152981E-26  mag=     3.0000
   1 F= -.12221870E+04 E0= -.12221870E+04  d E =-.366999E-14  mag=     1.0000
   1 F= -.12222308E+04 E0= -.12222308E+04  d E =-.149906E-24  mag=     1.0000
   1 F= -.12222385E+04 E0= -.12222385E+04  d E =-.664336E-24  mag=     1.0000
   1 F= -.12221969E+04 E0= -.12221969E+04  d E =-.359682E-12  mag=     1.0000
   1 F= -.12222435E+04 E0= -.12222435E+04  d E =-.109020E-25  mag=     1.0000
   1 F= -.12222492E+04 E0= -.12222492E+04  d E =-.177594E-27  mag=     1.0000
   1 F= -.12222529E+04 E0= -.12222529E+04  d E =-.887172E-11  mag=     1.0000

       N       E                     dE             d eps       ncg     rms          rms(c)
...
DAV:   8    -0.122225520309E+04    0.51964E-02   -0.13526E-02  1710   0.308E-01    0.308E-01
DAV:   9    -0.122225464737E+04    0.55572E-03   -0.70123E-03  1665   0.193E-01    0.232E-01
DAV:  10    -0.122225443669E+04    0.21068E-03   -0.49593E-04  1020   0.838E-02    0.189E-01
DAV:  11    -0.122225359828E+04    0.83841E-03   -0.12855E-03  1440   0.123E-01    0.826E-02
DAV:  12    -0.122225303369E+04    0.56458E-03   -0.16829E-03  1620   0.139E-01    0.940E-02
DAV:  13    -0.122225294710E+04    0.86592E-04   -0.13288E-03  1290   0.748E-02
   1 F= -.12222529E+04 E0= -.12222529E+04  d E =-.887172E-11  mag=     1.0000

  free  energy   TOTEN  =     -1222.25294710 eV
  energy  without entropy=    -1222.25294710  energy(sigma->0) =    -1222.25294710
```

It has 1 electron more than the nominal charges would give. It started from PET-OMat's structure, slightly shaken. In 10 steps F fell by 0.51 eV, E0 ended at −1222.2530 eV, and the largest force ended at 0.041 eV/Å. The cell's moment is 1.00 μB, against 0.00 without the defect. The relaxation and the second sampling of k took 60 min of wall time on 60 CPU cores.

Its atoms are Cl 1 to 47, Co 48 to 55, Rb 56 to 63, Cs 64 to 71 and Tl 72 to 79. These are the relaxed atoms nearest to the defect, and any others that moved far, with the moments that VASP found in their spheres.

| Atom | From the defect (Å) | Offset x, y, z (Å) | Moved (Å) | Moment (μB) |
|---|---|---|---|---|
| Tl75 | 2.45 | −0.03 0.51 −2.40 | 0.09 | 0.27 |
| Cl22 | 3.25 | −1.75 0.15 2.74 | 0.33 | 0.05 |
| Rb60 | 3.42 | −3.23 −1.10 −0.05 | 0.14 | 0.00 |
| Cl7 | 3.42 | 1.36 −1.77 2.58 | 0.17 | 0.04 |
| Cl23 | 3.43 | 0.86 2.93 −1.57 | 0.31 | 0.16 |
| Cs68 | 3.51 | 0.87 −3.38 −0.36 | 0.05 | 0.00 |
| Rb57 | 3.53 | 3.21 1.40 0.46 | 0.10 | 0.00 |
| Cs66 | 3.65 | −1.04 3.26 1.27 | 0.17 | 0.00 |
| Co48 | 3.68 | 0.29 −0.04 3.67 | 0.09 | 2.68 |
| Cl21 | 3.71 | −0.93 −1.98 −3.00 | 0.21 | 0.16 |
| Cl3 | 3.74 | 2.83 −0.07 −2.45 | 0.12 | 0.08 |
| Cl18 | 3.92 | −2.86 1.20 −2.40 | 0.14 | 0.00 |
| Cl17 | 4.13 | 1.56 1.77 3.39 | 0.11 | 0.05 |
| Cl28 | 4.55 | 4.11 −1.95 0.13 | 0.05 | 0.00 |

VASP's levels round the last filled one were these, in eV.

```
 spin component 1
 k-point     1 :       0.2300   -0.2300    0.2500
  band No.  band energies     occupation
    312      -0.3796      1.00000
    313      -0.3572      1.00000
    314      -0.3463      1.00000
    315      -0.2933      1.00000
    316      -0.2801      1.00000
    317       0.3133      1.00000
    318       1.8601      0.00000
    319       1.9914      0.00000
    320       2.0330      0.00000
    321       3.1741      0.00000
    322       3.2110      0.00000
    323       3.2271      0.00000
 spin component 2
 k-point     1 :       0.2300   -0.2300    0.2500
  band No.  band energies     occupation
    311      -0.4312      1.00000
    312      -0.3924      1.00000
    313      -0.3723      1.00000
    314      -0.3598      1.00000
    315      -0.3023      1.00000
    316      -0.2803      1.00000
    317       0.9298      0.00000
    318       1.8613      0.00000
    319       1.9967      0.00000
    320       2.0338      0.00000
    321       3.1535      0.00000
    322       3.2002      0.00000
```

The mean potential at the atoms differs from the perfect cell's so that +0.046 eV is added to each, and the perfect cell's highest filled level, −0.230 eV, is taken away. The shares are from VASP's projections on the atoms.

| Spin | Band | Level (eV) | Filling | Atoms spanned | Largest shares |
|---|---|---|---|---|---|
| up | 317 | 0.59 | 1.00 | 5.3 | Tl75 34%, Cl21 17%, Cl23 17% |
| up | 318 | 2.14 | 0.00 | 6.2 | Tl79 35%, Cl40 9%, Cl32 9% |
| down | 316 | 0.00 | 1.00 | 5.4 | Co52 35%, Co53 21%, Cl41 7% |
| down | 317 | 1.21 | 0.00 | 4.5 | Tl75 38%, Cl23 19%, Cl21 18% |

E_defect − E_perfect = −1222.2530 − (−1229.9549) = 7.702 eV.

With the second sampling of k the same atoms gave this.

```
   1 F= -.12222477E+04 E0= -.12222477E+04  d E =-.240531E-12  mag=     1.0000
```

There the difference is −1222.2477 − (−1229.9487) = 7.701 eV. The error bar is √(0.001² + 0.001²), which is rounded to 0.01 eV.

Against the pure elements, with E_F = 0, E_f = 7.702 + (−5.949) = 1.75 ± 0.01 eV. It becomes 1.75 + (−0.60) = 1.15 eV when fixed by the rival phases. The first start shown for this charge has a formation energy lower by 0.064 eV, and that one counts.

##### Charge −1

VASP printed this energy after each step of the relaxation, in eV, and then these last iterations.

```
   1 F= -.12200993E+04 E0= -.12200989E+04  d E =-.842280E-03  mag=     0.0003
   1 F= -.12209500E+04 E0= -.12209498E+04  d E =-.122095E+04  mag=    -0.0030
   2 F= -.12215156E+04 E0= -.12215156E+04  d E =-.122152E+04  mag=    -0.0017
   3 F= -.12216505E+04 E0= -.12216505E+04  d E =-.122165E+04  mag=     0.0005
   4 F= -.12217095E+04 E0= -.12217095E+04  d E =-.122171E+04  mag=     0.0002
   5 F= -.12217317E+04 E0= -.12217317E+04  d E =-.122173E+04  mag=    -0.0007
   6 F= -.12217428E+04 E0= -.12217428E+04  d E =-.122174E+04  mag=    -0.0003
   7 F= -.12217487E+04 E0= -.12217487E+04  d E =-.122175E+04  mag=     0.0000
   8 F= -.12217519E+04 E0= -.12217519E+04  d E =-.122175E+04  mag=    -0.0000
   9 F= -.12217558E+04 E0= -.12217558E+04  d E =-.122176E+04  mag=     0.0003
  10 F= -.12217624E+04 E0= -.12217624E+04  d E =-.122176E+04  mag=     0.0001
  11 F= -.12217644E+04 E0= -.12217644E+04  d E =-.122176E+04  mag=     0.0001
  12 F= -.12217758E+04 E0= -.12217758E+04  d E =-.122178E+04  mag=    -0.0004
  13 F= -.12217857E+04 E0= -.12217857E+04  d E =-.122179E+04  mag=     0.0001
  14 F= -.12217868E+04 E0= -.12217868E+04  d E =-.122179E+04  mag=     0.0003
  15 F= -.12217912E+04 E0= -.12217912E+04  d E =-.122179E+04  mag=    -0.0002
  16 F= -.12217926E+04 E0= -.12217926E+04  d E =-.122179E+04  mag=    -0.0000
   1 F= -.12217933E+04 E0= -.12217933E+04  d E =-.874731E-28  mag=     0.0000
   1 F= -.12216555E+04 E0= -.12216555E+04  d E =-.319674E-16  mag=    -0.0000
   1 F= -.12217918E+04 E0= -.12217918E+04  d E =-.658764E-27  mag=     0.0003
   1 F= -.12217943E+04 E0= -.12217943E+04  d E =-.211682E-24  mag=    -0.0000

       N       E                     dE             d eps       ncg     rms          rms(c)
...
DAV:   9    -0.122179677363E+04    0.55648E-03   -0.96133E-03  1665   0.228E-01    0.349E-01
DAV:  10    -0.122179577455E+04    0.99908E-03   -0.72464E-04  1140   0.171E-01    0.288E-01
DAV:  11    -0.122179496906E+04    0.80549E-03   -0.25715E-03  1575   0.154E-01    0.117E-01
DAV:  12    -0.122179441550E+04    0.55355E-03   -0.17825E-03  1620   0.161E-01    0.999E-02
DAV:  13    -0.122179440315E+04    0.12352E-04   -0.15802E-03  1455   0.851E-02    0.989E-02
DAV:  14    -0.122179432716E+04    0.75990E-04   -0.15036E-04   750   0.607E-02
   1 F= -.12217943E+04 E0= -.12217943E+04  d E =-.211682E-24  mag=    -0.0000

  free  energy   TOTEN  =     -1221.79432716 eV
  energy  without entropy=    -1221.79432716  energy(sigma->0) =    -1221.79432716
```

It has 2 electrons more than the nominal charges would give. It started from the perfect crystal's positions, slightly shaken. In 21 steps F fell by 1.69 eV, E0 ended at −1221.7943 eV, and the largest force ended at 0.026 eV/Å. The cell's moment is 0.00 μB, against 0.00 without the defect. The relaxation and the second sampling of k took 29 min of wall time on 60 CPU cores.

Its atoms are Cl 1 to 47, Co 48 to 55, Rb 56 to 63, Cs 64 to 71 and Tl 72 to 79. These are the relaxed atoms nearest to the defect, and any others that moved far, with the moments that VASP found in their spheres.

| Atom | From the defect (Å) | Offset x, y, z (Å) | Moved (Å) | Moment (μB) |
|---|---|---|---|---|
| Tl74 | 2.07 | 0.82 1.75 0.74 | 0.58 | 0.00 |
| Cs66 | 3.20 | −0.87 −3.00 −0.69 | 0.18 | 0.00 |
| Cl37 | 3.39 | 2.94 −1.68 −0.16 | 0.37 | −0.04 |
| Cl5 | 3.47 | 0.86 2.69 −2.01 | 0.30 | 0.00 |
| Cs64 | 3.63 | −2.32 1.54 −2.33 | 0.08 | 0.00 |
| Cl1 | 3.69 | −1.47 −2.18 2.59 | 0.19 | 0.05 |
| Cl30 | 3.72 | −2.16 2.92 0.77 | 0.25 | 0.04 |
| Cl19 | 3.75 | −3.70 −0.59 0.17 | 0.12 | −0.05 |
| Tl72 | 3.87 | 1.82 0.09 −3.41 | 0.15 | 0.00 |
| Rb62 | 3.90 | 1.74 −1.58 3.10 | 0.35 | 0.00 |
| Cl20 | 4.24 | 0.68 1.60 3.86 | 0.79 | −0.03 |
| Rb63 | 4.31 | −2.53 0.91 3.37 | 0.26 | 0.00 |
| Cl38 | 4.34 | 3.93 1.76 0.56 | 0.49 | −0.05 |
| Co55 | 4.61 | 4.58 −0.12 −0.54 | 0.08 | −2.69 |
| Rb61 | 6.04 | 0.02 5.90 −1.31 | 0.43 | 0.00 |
| Cl34 | 6.29 | 4.14 −2.74 −3.86 | 0.41 | −0.05 |
| Cl42 | 6.47 | 2.27 −0.23 6.05 | 0.39 | −0.02 |
| Co54 | 6.68 | 0.71 1.57 6.46 | 0.38 | −2.70 |

VASP's levels round the last filled one were these, in eV.

```
 spin component 1
 k-point     1 :       0.2300   -0.2300    0.2500
  band No.  band energies     occupation
    312      -0.3976      1.00000
    313      -0.3384      1.00000
    314      -0.2907      1.00000
    315      -0.2427      1.00000
    316      -0.2094      1.00000
    317       0.0141      1.00000
    318       1.7666      0.00000
    319       1.9119      0.00000
    320       1.9280      0.00000
    321       3.0548      0.00000
    322       3.1157      0.00000
    323       3.1820      0.00000
 spin component 2
 k-point     1 :       0.2300   -0.2300    0.2500
  band No.  band energies     occupation
    312      -0.4176      1.00000
    313      -0.3804      1.00000
    314      -0.3235      1.00000
    315      -0.2167      1.00000
    316      -0.1414      1.00000
    317       0.0568      1.00000
    318       1.7663      0.00000
    319       1.9095      0.00000
    320       1.9233      0.00000
    321       3.0310      0.00000
    322       3.0558      0.00000
    323       3.0809      0.00000
```

The mean potential at the atoms differs from the perfect cell's so that +0.018 eV is added to each, and the perfect cell's highest filled level, −0.230 eV, is taken away. The shares are from VASP's projections on the atoms.

| Spin | Band | Level (eV) | Filling | Atoms spanned | Largest shares |
|---|---|---|---|---|---|
| up | 317 | 0.26 | 1.00 | 8.8 | Tl74 21%, Cl5 16%, Co55 15% |
| up | 318 | 2.01 | 0.00 | 8.7 | Tl75 23%, Tl78 19%, Cl21 6% |
| down | 316 | 0.11 | 1.00 | 3.1 | Co52 55%, Cl41 8%, Cl46 7% |
| down | 317 | 0.30 | 1.00 | 7.6 | Tl74 22%, Cl5 18%, Cl20 17% |
| down | 318 | 2.01 | 0.00 | 8.8 | Tl75 22%, Tl78 20%, Cl21 6% |

VASP's potentials at the atoms were these, in eV.

```
       1 -97.3214       2 -97.3135       3 -97.6948       4 -97.4946       5 -96.4491
       6 -97.3450       7 -97.6930       8 -97.1992       9 -97.6337      10 -97.1068
      11 -96.3048      12 -97.4755      13 -97.0586      14 -97.6431      15 -97.2193
      16 -97.6127      17 -97.2122      18 -97.7196      19 -97.0060      20 -96.7454
      21 -97.4510      22 -96.9645      23 -97.4621      24 -97.0365      25 -97.0963
      26 -97.6312      27 -97.1965      28 -97.6953      29 -96.8529      30 -96.9433
      31 -96.9546      32 -97.5368      33 -97.5539      34 -96.6672      35 -97.5346
      36 -97.1522      37 -97.1099      38 -96.9877      39 -96.7919      40 -97.5891
      41 -96.8872      42 -97.4187      43 -96.8422      44 -97.7244      45 -97.2705
      46 -96.8788      47 -97.2389      48 -92.8409      49 -92.9028      50 -92.8074
      51 -92.8250      52 -92.4873      53 -92.6799      54 -92.6306      55 -92.5343
      56 -15.5543      57 -15.6825      58 -15.6296      59 -15.6332      60 -15.4118
      61 -15.4875      62 -15.7170      63 -15.4911      64 -54.5366      65 -54.7178
      66 -55.0945      67 -54.3687      68 -54.5551      69 -54.7421      70 -54.5714
      71 -54.6047      72 -93.4543      73 -93.4451      74 -93.1458      75 -94.7280
      76 -93.8365      77 -93.8244      78 -94.7900      79 -94.5973
```

The point-charge model gives +0.202 eV for the images. Beyond 6.31 Å the 43 far atoms' potentials differ from the model's by +0.032 V, with a scatter of 0.117 V. So E_corr = 0.202 − (−1)(0.032) = +0.234 eV.

E_defect − E_perfect = −1221.7943 − (−1229.9549) = 8.161 eV.

With the second sampling of k the same atoms gave this.

```
   1 F= -.12217704E+04 E0= -.12217704E+04  d E =-.715899E-15  mag=    -0.0000
```

There the difference is −1221.7704 − (−1229.9487) = 8.178 eV. The error bar is √(0.018² + 0.117² + 0.001²), which is rounded to 0.12 eV.

Against the pure elements, with E_F = 0, E_f = 8.161 + (0.234) + (−5.949) + (−1)(−0.224) = 2.67 ± 0.12 eV. It becomes 2.67 + (−0.60) = 2.07 eV when fixed by the rival phases.

##### Its transition levels

Its lowest states cross where E_F = (2.67 − (0.60))/2 = 1.03 eV, from +1 to −1.

#### The Cl interstitial, from void 2

##### Charge +1

VASP printed this energy after each step of the relaxation, in eV, and then these last iterations.

```
   1 F= -.12332008E+04 E0= -.12331925E+04  d E =-.165542E-01  mag=     1.2820
   1 F= -.12345380E+04 E0= -.12345305E+04  d E =-.123454E+04  mag=     1.4593
   2 F= -.12346533E+04 E0= -.12346466E+04  d E =-.123465E+04  mag=     1.5714
   3 F= -.12347536E+04 E0= -.12347471E+04  d E =-.123475E+04  mag=     1.5686
   4 F= -.12347730E+04 E0= -.12347656E+04  d E =-.123477E+04  mag=     1.4432
   5 F= -.12348785E+04 E0= -.12348709E+04  d E =-.123488E+04  mag=     1.3835
   6 F= -.12349193E+04 E0= -.12349117E+04  d E =-.123492E+04  mag=     1.3678
   7 F= -.12348577E+04 E0= -.12348501E+04  d E =-.123486E+04  mag=     1.3946
   8 F= -.12349465E+04 E0= -.12349391E+04  d E =-.123495E+04  mag=     1.3666
   9 F= -.12348822E+04 E0= -.12348744E+04  d E =-.123488E+04  mag=     1.3677
  10 F= -.12349380E+04 E0= -.12349304E+04  d E =-.123494E+04  mag=     1.4247
  11 F= -.12348580E+04 E0= -.12348504E+04  d E =-.123486E+04  mag=     1.4522
  12 F= -.12349413E+04 E0= -.12349336E+04  d E =-.123494E+04  mag=     1.3799
  13 F= -.12349233E+04 E0= -.12349154E+04  d E =-.123492E+04  mag=     1.3775
  14 F= -.12349272E+04 E0= -.12349194E+04  d E =-.123493E+04  mag=     1.4981
  15 F= -.12348449E+04 E0= -.12348379E+04  d E =-.123484E+04  mag=     1.5012
   1 F= -.12349561E+04 E0= -.12349484E+04  d E =-.154081E-01  mag=     1.4382
   1 F= -.12347286E+04 E0= -.12347237E+04  d E =-.966434E-02  mag=     1.5662
   1 F= -.12349854E+04 E0= -.12349795E+04  d E =-.117901E-01  mag=     1.5654

       N       E                     dE             d eps       ncg     rms          rms(c)
DAV:   1    -0.123498718334E+04   -0.12350E+04   -0.70310E-03   880   0.308E-01    0.123E+00
DAV:   2    -0.123498630660E+04    0.87674E-03   -0.12851E-03   736   0.153E-01    0.112E+00
DAV:   3    -0.123498543198E+04    0.87462E-03   -0.88623E-04   720   0.808E-02
   1 F= -.12349854E+04 E0= -.12349795E+04  d E =-.117901E-01  mag=     1.5654

  free  energy   TOTEN  =     -1234.98543198 eV
  energy  without entropy=    -1234.97364187  energy(sigma->0) =    -1234.97953692
```

It has 2 holes more than the nominal charges would give. It started from PET-MAD's structure, with the bonds round one or two ions bent to hold the extra charge, slightly shaken. In 19 steps F fell by 1.78 eV, E0 ended at −1234.9795 eV, and the largest force ended at 0.244 eV/Å. The cell's moment is 1.58 μB, against 0.00 without the defect. The relaxation and the second sampling of k took 429 min of wall time on 16 CPU cores.

Its atoms are Cl 1 to 49, Co 50 to 57, Rb 58 to 65, Cs 66 to 73 and Tl 74 to 81. These are the relaxed atoms nearest to the defect, and any others that moved far, with the moments that VASP found in their spheres.

| Atom | From the defect (Å) | Offset x, y, z (Å) | Moved (Å) | Moment (μB) |
|---|---|---|---|---|
| Cl49 (the defect's) | 0.00 | 0.00 0.00 0.00 |  | 0.32 |
| Co52 | 2.40 | 1.34 1.85 0.73 | 0.27 | −2.55 |
| Cl11 | 2.80 | −0.76 2.68 0.29 | 0.32 | 0.21 |
| Cl19 | 3.15 | 3.10 0.52 −0.08 | 0.55 | −0.01 |
| Cl27 | 3.20 | −2.79 −1.55 −0.24 | 0.64 | 0.07 |
| Cl32 | 3.32 | 0.87 −3.16 −0.54 | 0.12 | 0.17 |
| Co55 | 3.36 | −1.21 −2.88 −1.23 | 0.09 | 2.81 |
| Rb63 | 3.37 | −2.01 0.27 2.69 | 0.12 | 0.00 |
| Cl16 | 3.38 | 1.20 1.21 2.93 | 0.17 | −0.06 |
| Rb61 | 3.44 | −2.01 1.13 −2.55 | 0.19 | 0.00 |
| Cl45 | 3.62 | 1.21 2.15 −2.65 | 0.16 | 0.00 |
| Rb62 | 3.71 | 2.23 −1.87 2.30 | 0.17 | 0.00 |
| Rb60 | 3.88 | 2.28 −1.09 −2.94 | 0.19 | 0.00 |
| Cl25 | 3.93 | −0.95 −1.98 −3.26 | 0.10 | 0.09 |
| Cl26 | 5.45 | −2.29 −4.83 −1.06 | 0.31 | 0.10 |
| Tl74 | 6.24 | −0.11 −6.14 1.12 | 0.34 | 0.00 |

VASP's levels round the last filled one were these, in eV.

```
 spin component 1
 k-point     1 :       0.2300   -0.2300    0.2500
  band No.  band energies     occupation
    319      -0.3857      1.00000
    320      -0.3539      1.00000
    321      -0.2522      1.00000
    322      -0.2161      1.00000
    323      -0.1752      0.99287
    324      -0.1524      0.79871
    325       1.9766      0.00000
    326       2.0500      0.00000
    327       2.1253      0.00000
    328       2.2089      0.00000
    329       2.8013      0.00000
    330       2.9871      0.00000
 spin component 2
 k-point     1 :       0.2300   -0.2300    0.2500
  band No.  band energies     occupation
    317      -0.4388      1.00000
    318      -0.3875      1.00000
    319      -0.3067      1.00000
    320      -0.2526      1.00000
    321      -0.2318      1.00000
    322      -0.1584      0.89699
    323      -0.1336      0.31143
    324       0.2407      0.00000
    325       1.9744      0.00000
    326       2.0472      0.00000
    327       2.1582      0.00000
    328       2.1900      0.00000
```

The mean potential at the atoms differs from the perfect cell's so that −0.016 eV is added to each, and the perfect cell's highest filled level, −0.230 eV, is taken away. The shares are from VASP's projections on the atoms.

| Spin | Band | Level (eV) | Filling | Atoms spanned | Largest shares |
|---|---|---|---|---|---|
| up | 324 | 0.06 | 0.80 | 2.7 | Co53 59%, Cl20 12%, Cl14 10% |
| up | 325 | 2.19 | 0.00 | 14 | Tl77 17%, Tl80 13%, Tl81 9% |
| down | 322 | 0.06 | 0.90 | 5.1 | Co50 36%, Co51 23%, Cl18 6% |
| down | 323 | 0.08 | 0.31 | 5.7 | Co55 35%, Co54 20%, Cl32 5% |
| down | 324 | 0.46 | 0.00 | 3.9 | Cl49 38%, Cl11 30%, Co52 12% |

Some of these orbitals are only partly filled, so a further distortion or another spin state could lower the energy.

VASP's potentials at the atoms were these, in eV.

```
       1 -97.0118       2 -97.0660       3 -97.5704       4 -97.3045       5 -97.3274
       6 -97.0497       7 -97.4809       8 -96.9462       9 -97.3199      10 -97.2370
      11 -97.7165      12 -97.1794      13 -97.2869      14 -97.0456      15 -97.4370
      16 -96.7751      17 -97.3077      18 -97.0705      19 -97.3811      20 -96.9027
      21 -97.3806      22 -97.1161      23 -96.8986      24 -97.1101      25 -97.1919
      26 -97.2689      27 -97.4608      28 -97.2915      29 -97.4023      30 -97.0387
      31 -97.4216      32 -97.2531      33 -97.4259      34 -97.3194      35 -96.8669
      36 -97.3802      37 -97.1552      38 -96.9133      39 -97.3919      40 -96.9808
      41 -97.4157      42 -97.1137      43 -97.5929      44 -96.7382      45 -97.3964
      46 -97.1428      47 -96.9517      48 -97.1584      49 -97.7421      50 -92.8600
      51 -92.7135      52 -93.0407      53 -92.9877      54 -93.1661      55 -93.3616
      56 -92.5994      57 -92.5627      58 -15.3555      59 -15.3693      60 -15.4568
      61 -15.4055      62 -15.3316      63 -15.4031      64 -15.3666      65 -15.3230
      66 -54.3426      67 -54.3943      68 -54.4648      69 -54.2911      70 -54.2871
      71 -54.5550      72 -54.5096      73 -54.2875      74 -93.6324      75 -93.5042
      76 -94.4141      77 -94.3942      78 -93.5648      79 -93.5915      80 -94.5100
      81 -94.4645
```

The point-charge model gives +0.202 eV for the images. Beyond 6.31 Å the 43 far atoms' potentials differ from the model's by +0.054 V, with a scatter of 0.135 V. So E_corr = 0.202 − (+1)(0.054) = +0.148 eV.

E_defect − E_perfect = −1234.9795 − (−1229.9549) = −5.025 eV.

With the second sampling of k the same atoms gave this.

```
   1 F= -.12349436E+04 E0= -.12349405E+04  d E =-.619472E-02  mag=     2.0000
```

There the difference is −1234.9405 − (−1229.9487) = −4.992 eV. The error bar is √(0.033² + 0.135² + 0.039²), which is rounded to 0.15 eV.

Against the pure elements, with E_F = 0, E_f = −5.025 + (0.148) − (−5.949) + (+1)(−0.224) = 0.85 ± 0.15 eV. It becomes 0.85 − (−0.60) = 1.45 eV when fixed by the rival phases.

##### Charge +1, another start, started with one Tl oxidised by two

VASP printed this energy after each step of the relaxation, in eV, and then these last iterations.

```
   1 F= -.12346093E+04 E0= -.12346013E+04  d E =-.161259E-01  mag=    -0.8931
   1 F= -.12352564E+04 E0= -.12352483E+04  d E =-.123526E+04  mag=    -0.9182
   2 F= -.12352407E+04 E0= -.12352327E+04  d E =-.123524E+04  mag=    -0.8651
   3 F= -.12352671E+04 E0= -.12352590E+04  d E =-.123527E+04  mag=    -0.8584
   4 F= -.12352424E+04 E0= -.12352342E+04  d E =-.123524E+04  mag=    -0.8975
   5 F= -.12352746E+04 E0= -.12352666E+04  d E =-.123527E+04  mag=    -0.8984
   6 F= -.12352306E+04 E0= -.12352224E+04  d E =-.123523E+04  mag=    -0.9295
   7 F= -.12349996E+04 E0= -.12349921E+04  d E =-.123500E+04  mag=    -0.9896
   8 F= -.12351523E+04 E0= -.12351448E+04  d E =-.123515E+04  mag=    -1.0599
   9 F= -.12348196E+04 E0= -.12348124E+04  d E =-.123482E+04  mag=    -1.1112
  10 F= -.12351026E+04 E0= -.12350949E+04  d E =-.123510E+04  mag=    -1.0963
  11 F= -.12351879E+04 E0= -.12351801E+04  d E =-.123519E+04  mag=    -1.0378
  12 F= -.12350059E+04 E0= -.12349981E+04  d E =-.123501E+04  mag=    -1.3536
   1 F= -.12352186E+04 E0= -.12352106E+04  d E =-.161511E-01  mag=    -1.1173
   1 F= -.12352832E+04 E0= -.12352752E+04  d E =-.160557E-01  mag=    -0.8923

       N       E                     dE             d eps       ncg     rms          rms(c)
DAV:   1    -0.123528409742E+04   -0.12353E+04   -0.10267E-02   744   0.144E-01    0.882E-01
DAV:   2    -0.123528368862E+04    0.40881E-03   -0.72755E-04   736   0.890E-02    0.820E-01
DAV:   3    -0.123528322990E+04    0.45871E-03   -0.89916E-04   720   0.576E-02
   1 F= -.12352832E+04 E0= -.12352752E+04  d E =-.160557E-01  mag=    -0.8923

  free  energy   TOTEN  =     -1235.28322990 eV
  energy  without entropy=    -1235.26717421  energy(sigma->0) =    -1235.27520206
```

It started from the atoms of charge 0, with that cation's neighbours drawn in. In 15 steps F fell by 0.67 eV, E0 ended at −1235.2752 eV, and the largest force ended at 0.170 eV/Å. The cell's moment is −0.85 μB, against 0.00 without the defect. The relaxation and the second sampling of k took 377 min of wall time on 16 CPU cores.

Its atoms are Cl 1 to 49, Co 50 to 57, Rb 58 to 65, Cs 66 to 73 and Tl 74 to 81. These are the relaxed atoms nearest to the defect, and any others that moved far, with the moments that VASP found in their spheres.

| Atom | From the defect (Å) | Offset x, y, z (Å) | Moved (Å) | Moment (μB) |
|---|---|---|---|---|
| Cl49 (the defect's) | 0.00 | 0.00 0.00 0.00 |  | −0.20 |
| Co52 | 2.22 | 0.87 1.87 0.83 | 0.49 | −2.98 |
| Cl19 | 3.11 | 3.03 0.64 0.25 | 0.74 | −0.05 |
| Cl11 | 3.23 | −1.12 2.96 0.64 | 0.62 | −0.16 |
| Cl27 | 3.26 | −2.95 −1.39 −0.08 | 0.52 | 0.03 |
| Co55 | 3.37 | −1.43 −2.86 −1.06 | 0.14 | 2.71 |
| Cl16 | 3.41 | 0.92 1.32 3.01 | 0.27 | −0.15 |
| Rb61 | 3.42 | −2.23 1.22 −2.29 | 0.27 | 0.00 |
| Cl45 | 3.50 | 0.98 2.29 −2.46 | 0.24 | −0.01 |
| Cl32 | 3.51 | 0.66 −3.41 −0.46 | 0.21 | 0.06 |
| Rb60 | 3.52 | 2.07 −1.03 −2.66 | 0.30 | 0.00 |
| Rb62 | 3.60 | 2.05 −1.89 2.28 | 0.27 | 0.00 |
| Rb63 | 3.62 | −2.27 0.31 2.80 | 0.18 | 0.00 |
| Cl25 | 3.79 | −1.16 −1.89 −3.07 | 0.13 | 0.06 |
| Cl6 | 4.36 | 2.10 3.74 0.74 | 0.49 | −0.16 |
| Tl77 | 5.47 | 5.46 −0.38 0.04 | 0.33 | 0.00 |
| Tl79 | 5.49 | −0.06 5.36 −1.19 | 0.41 | 0.00 |
| Cl24 | 6.62 | 6.28 2.01 0.62 | 0.32 | 0.00 |

VASP's levels round the last filled one were these, in eV.

```
 spin component 1
 k-point     1 :       0.2300   -0.2300    0.2500
  band No.  band energies     occupation
    318      -0.4338      1.00000
    319      -0.4253      1.00000
    320      -0.3167      1.00000
    321      -0.2332      1.00000
    322      -0.1670      0.92816
    323      -0.1517      0.64821
    324       0.7255      0.00000
    325       0.9286      0.00000
    326       1.0588      0.00000
    327       1.8946      0.00000
    328       2.0374      0.00000
    329       2.1502      0.00000
 spin component 2
 k-point     1 :       0.2300   -0.2300    0.2500
  band No.  band energies     occupation
    318      -0.4269      1.00000
    319      -0.4129      1.00000
    320      -0.3045      1.00000
    321      -0.2587      1.00000
    322      -0.2366      1.00000
    323      -0.1608      0.84767
    324      -0.1490      0.57596
    325       2.0153      0.00000
    326       2.1123      0.00000
    327       2.1747      0.00000
    328       2.2668      0.00000
    329       2.9387      0.00000
```

The mean potential at the atoms differs from the perfect cell's so that 0.000 eV is added to each, and the perfect cell's highest filled level, −0.230 eV, is taken away. The shares are from VASP's projections on the atoms.

| Spin | Band | Level (eV) | Filling | Atoms spanned | Largest shares |
|---|---|---|---|---|---|
| up | 323 | 0.08 | 0.65 | 6.6 | Co56 26%, Co57 21%, Co53 17% |
| up | 324 | 0.96 | 0.00 | 1.6 | Co52 78%, Cl49 8%, Cl16 4% |
| up | 325 | 1.16 | 0.00 | 1.9 | Co52 72%, Cl49 8%, Cl6 6% |
| up | 326 | 1.29 | 0.00 | 1.4 | Co52 84%, Cl6 5%, Cl49 4% |
| down | 323 | 0.07 | 0.85 | 7.2 | Co51 24%, Co50 22%, Co54 13% |
| down | 324 | 0.08 | 0.58 | 6.7 | Co54 32%, Co55 14%, Co51 10% |

The orbital that holds the hole, or part of it, spans 6.6 atoms and lies near the valence band's edge, so the hole has gone to the band. Another start for this charge left no carrier in a band, and that one counts as the defect's own state. Its cell's energy is 0.30 eV higher than this, so in this functional it is only metastable.

##### Charge 0

VASP printed this energy after each step of the relaxation, in eV, and then these last iterations.

```
   1 F= -.12336039E+04 E0= -.12336039E+04  d E =-.207241E-13  mag=    -1.0076
   1 F= -.12346118E+04 E0= -.12346118E+04  d E =-.851448E-17  mag=    -1.0000
   1 F= -.12349019E+04 E0= -.12349019E+04  d E =-.952677E-15  mag=    -1.0000
   1 F= -.12349948E+04 E0= -.12349948E+04  d E =-.103655E-23  mag=    -1.0000
   1 F= -.12349936E+04 E0= -.12349936E+04  d E =-.214484E-16  mag=    -1.0000
   1 F= -.12350607E+04 E0= -.12350607E+04  d E =-.525603E-16  mag=    -1.0018
   1 F= -.12350705E+04 E0= -.12350705E+04  d E =-.173340E-16  mag=     1.0000
   1 F= -.12350910E+04 E0= -.12350910E+04  d E =-.418172E-19  mag=     1.0011
   1 F= -.12351202E+04 E0= -.12351202E+04  d E =-.578437E-20  mag=     1.0000
   1 F= -.12351411E+04 E0= -.12351411E+04  d E =-.221473E-16  mag=     1.0000
   1 F= -.12351112E+04 E0= -.12351112E+04  d E =-.423768E-28  mag=    -4.9993
   1 F= -.12351792E+04 E0= -.12351792E+04  d E =-.973914E-19  mag=    -4.9890
   1 F= -.12352341E+04 E0= -.12352341E+04  d E =-.154727E-30  mag=    -1.0000
   1 F= -.12352652E+04 E0= -.12352652E+04  d E =-.948164E-14  mag=    -1.0000
   1 F= -.12353148E+04 E0= -.12353148E+04  d E =-.827172E-27  mag=    -1.0000
   1 F= -.12350600E+04 E0= -.12350600E+04  d E =-.130500E-21  mag=    -7.0057
   1 F= -.12353145E+04 E0= -.12353145E+04  d E =-.671034E-18  mag=    -7.0000
   1 F= -.12352773E+04 E0= -.12352773E+04  d E =-.218078E-31  mag=    -7.0049
   1 F= -.12353600E+04 E0= -.12353600E+04  d E =-.243521E-25  mag=    -7.0000
   1 F= -.12353742E+04 E0= -.12353742E+04  d E =-.326228E-26  mag=    -7.0000
   1 F= -.12354009E+04 E0= -.12354009E+04  d E =-.102288E-24  mag=    -7.0000
   1 F= -.12354223E+04 E0= -.12354223E+04  d E =-.343691E-20  mag=    -7.0000
   1 F= -.12354334E+04 E0= -.12354334E+04  d E =-.781712E-24  mag=    -7.0000
   1 F= -.12354378E+04 E0= -.12354378E+04  d E =-.317774E-26  mag=    -7.0000

       N       E                     dE             d eps       ncg     rms          rms(c)
...
DAV:  13    -0.123543807201E+04    0.22051E-02   -0.72120E-03  2085   0.337E-01    0.349E-01
DAV:  14    -0.123543866614E+04   -0.59414E-03   -0.98982E-03  1785   0.210E-01    0.434E-01
DAV:  15    -0.123543831565E+04    0.35050E-03   -0.14643E-03  1470   0.928E-02    0.376E-01
DAV:  16    -0.123543804259E+04    0.27305E-03   -0.59662E-04  1125   0.668E-02    0.314E-01
DAV:  17    -0.123543773108E+04    0.31152E-03   -0.14626E-03  1635   0.129E-01    0.123E-01
DAV:  18    -0.123543780833E+04   -0.77258E-04   -0.45384E-04  1050   0.478E-02
   1 F= -.12354378E+04 E0= -.12354378E+04  d E =-.317774E-26  mag=    -7.0000

  free  energy   TOTEN  =     -1235.43780833 eV
  energy  without entropy=    -1235.43780833  energy(sigma->0) =    -1235.43780833
```

It has 1 hole more than the nominal charges would give. It started from PET-MAD's structure, slightly shaken. In 24 steps F fell by 1.83 eV, E0 ended at −1235.4378 eV, and the largest force ended at 0.082 eV/Å. The cell's moment is −7.00 μB, against 0.00 without the defect. The relaxation and the second sampling of k took 73 min of wall time on 60 CPU cores.

Its atoms are Cl 1 to 49, Co 50 to 57, Rb 58 to 65, Cs 66 to 73 and Tl 74 to 81. These are the relaxed atoms nearest to the defect, and any others that moved far, with the moments that VASP found in their spheres.

| Atom | From the defect (Å) | Offset x, y, z (Å) | Moved (Å) | Moment (μB) |
|---|---|---|---|---|
| Cl49 (the defect's) | 0.00 | 0.00 0.00 0.00 |  | −0.20 |
| Co52 | 2.24 | 0.91 1.89 0.78 | 0.49 | −2.98 |
| Cl19 | 3.12 | 3.02 0.71 0.26 | 0.75 | −0.06 |
| Cl11 | 3.20 | −1.08 2.95 0.59 | 0.57 | −0.15 |
| Cl27 | 3.26 | −2.95 −1.37 −0.10 | 0.54 | −0.04 |
| Co55 | 3.36 | −1.42 −2.85 −1.08 | 0.14 | −2.69 |
| Cl16 | 3.39 | 0.94 1.33 2.97 | 0.28 | −0.15 |
| Rb61 | 3.42 | −2.22 1.22 −2.30 | 0.27 | 0.00 |
| Cl32 | 3.49 | 0.68 −3.39 −0.47 | 0.20 | −0.06 |
| Cl45 | 3.50 | 0.99 2.31 −2.44 | 0.26 | −0.01 |
| Rb60 | 3.52 | 2.04 −1.03 −2.68 | 0.28 | 0.00 |
| Rb62 | 3.58 | 2.04 −1.87 2.27 | 0.25 | 0.00 |
| Rb63 | 3.60 | −2.26 0.33 2.79 | 0.18 | 0.00 |
| Cl25 | 3.80 | −1.17 −1.86 −3.10 | 0.11 | −0.05 |
| Cl6 | 4.40 | 2.12 3.78 0.71 | 0.49 | −0.16 |
| Tl77 | 5.50 | 5.49 −0.35 0.03 | 0.34 | 0.00 |
| Tl79 | 5.51 | −0.03 5.37 −1.22 | 0.40 | −0.01 |
| Cl24 | 6.63 | 6.27 2.05 0.63 | 0.31 | 0.00 |

On the way, 1 of the magnetic ions' moments turned over, so this energy also has that change of spin order in it.

VASP's levels round the last filled one were these, in eV.

```
 spin component 1
 k-point     1 :       0.2300   -0.2300    0.2500
  band No.  band energies     occupation
    315      -0.2597      1.00000
    316      -0.2314      1.00000
    317      -0.2078      1.00000
    318      -0.1733      1.00000
    319      -0.1572      1.00000
    320      -0.1405      1.00000
    321       0.7305      0.00000
    322       0.9743      0.00000
    323       1.0290      0.00000
    324       1.8729      0.00000
    325       2.0008      0.00000
    326       2.1075      0.00000
 spin component 2
 k-point     1 :       0.2300   -0.2300    0.2500
  band No.  band energies     occupation
    322      -0.3421      1.00000
    323      -0.2774      1.00000
    324      -0.2291      1.00000
    325      -0.2154      1.00000
    326      -0.1787      1.00000
    327      -0.1391      1.00000
    328       2.0025      0.00000
    329       2.0866      0.00000
    330       2.1577      0.00000
    331       2.1989      0.00000
    332       3.3038      0.00000
    333       3.3569      0.00000
```

The mean potential at the atoms differs from the perfect cell's so that −0.043 eV is added to each, and the perfect cell's highest filled level, −0.230 eV, is taken away. The shares are from VASP's projections on the atoms.

| Spin | Band | Level (eV) | Filling | Atoms spanned | Largest shares |
|---|---|---|---|---|---|
| up | 320 | 0.05 | 1.00 | 6.2 | Co57 29%, Co56 25%, Co53 8% |
| up | 321 | 0.92 | 0.00 | 1.6 | Co52 78%, Cl49 8%, Cl16 4% |
| up | 322 | 1.16 | 0.00 | 1.9 | Co52 72%, Cl6 8%, Cl49 6% |
| up | 323 | 1.22 | 0.00 | 1.4 | Co52 84%, Cl11 5%, Cl49 5% |
| down | 327 | 0.05 | 1.00 | 2.4 | Co54 62%, Cl47 12%, Cl42 11% |
| down | 328 | 2.19 | 0.00 | 16.4 | Tl80 12%, Tl81 12%, Tl77 11% |

E_defect − E_perfect = −1235.4378 − (−1229.9549) = −5.483 eV.

With the second sampling of k the same atoms gave this.

```
   1 F= -.12354299E+04 E0= -.12354299E+04  d E =-.373531E-30  mag=    -7.0012
```

There the difference is −1235.4299 − (−1229.9487) = −5.481 eV. The error bar is √(0.002² + 0.037²), which is rounded to 0.04 eV.

Against the pure elements, with E_F = 0, E_f = −5.483 − (−5.949) = 0.47 ± 0.04 eV. It becomes 0.47 − (−0.60) = 1.07 eV when fixed by the rival phases.

##### Charge −1

VASP printed this energy after each step of the relaxation, in eV, and then these last iterations.

```
   1 F= -.12325800E+04 E0= -.12325800E+04  d E =-.375240E-18  mag=    -0.0012
   1 F= -.12338999E+04 E0= -.12338999E+04  d E =-.123390E+04  mag=    -0.0000
   2 F= -.12346778E+04 E0= -.12346778E+04  d E =-.123468E+04  mag=     0.0000
   3 F= -.12351095E+04 E0= -.12351095E+04  d E =-.123511E+04  mag=    -0.0000
   4 F= -.12352459E+04 E0= -.12352459E+04  d E =-.123525E+04  mag=    -0.0000
   5 F= -.12353079E+04 E0= -.12353079E+04  d E =-.123531E+04  mag=     0.0000
   6 F= -.12353271E+04 E0= -.12353271E+04  d E =-.123533E+04  mag=    -0.0000
   7 F= -.12353496E+04 E0= -.12353496E+04  d E =-.123535E+04  mag=     0.0000
   8 F= -.12353580E+04 E0= -.12353580E+04  d E =-.123536E+04  mag=     0.0000
   9 F= -.12353608E+04 E0= -.12353608E+04  d E =-.123536E+04  mag=     0.0000
  10 F= -.12353623E+04 E0= -.12353623E+04  d E =-.123536E+04  mag=     0.0000
   1 F= -.12353632E+04 E0= -.12353632E+04  d E =-.222425E-16  mag=     0.0000
   1 F= -.12352474E+04 E0= -.12352474E+04  d E =-.819325E-19  mag=     0.0003
   1 F= -.12353595E+04 E0= -.12353595E+04  d E =-.894884E-19  mag=     0.0062

       N       E                     dE             d eps       ncg     rms          rms(c)
...
DAV:  15    -0.123536288814E+04    0.14209E-02   -0.24603E-02  1800   0.473E-01    0.397E-01
DAV:  16    -0.123536222377E+04    0.66437E-03   -0.53758E-03  1755   0.251E-01    0.320E-01
DAV:  17    -0.123536129910E+04    0.92467E-03   -0.10080E-03  1485   0.119E-01    0.228E-01
DAV:  18    -0.123535945448E+04    0.18446E-02   -0.76606E-03  1815   0.361E-01    0.185E-01
DAV:  19    -0.123535947517E+04   -0.20690E-04   -0.35525E-03  1650   0.114E-01    0.149E-01
DAV:  20    -0.123535945319E+04    0.21984E-04   -0.38095E-04   975   0.394E-02
   1 F= -.12353595E+04 E0= -.12353595E+04  d E =-.894884E-19  mag=     0.0062

  free  energy   TOTEN  =     -1235.35945319 eV
  energy  without entropy=    -1235.35945319  energy(sigma->0) =    -1235.35945319
```

At this charge every ion could keep its nominal one. It started from PET-MAD's structure, slightly shaken. In 14 steps F fell by 2.78 eV, E0 ended at −1235.3594 eV, and the largest force ended at 0.028 eV/Å. The cell's moment is 0.00 μB, against 0.00 without the defect. The relaxation and the second sampling of k took 65 min of wall time on 60 CPU cores.

Its atoms are Cl 1 to 49, Co 50 to 57, Rb 58 to 65, Cs 66 to 73 and Tl 74 to 81. These are the relaxed atoms nearest to the defect, and any others that moved far, with the moments that VASP found in their spheres.

| Atom | From the defect (Å) | Offset x, y, z (Å) | Moved (Å) | Moment (μB) |
|---|---|---|---|---|
| Cl49 (the defect's) | 0.00 | 0.00 0.00 0.00 |  | 0.00 |
| Co52 | 2.53 | 0.98 2.18 0.81 | 0.50 | −2.70 |
| Co55 | 2.55 | −0.99 −2.21 −0.81 | 0.49 | 2.70 |
| Cl19 | 3.23 | 3.06 1.00 0.18 | 0.68 | −0.01 |
| Cl27 | 3.23 | −3.06 −1.02 −0.17 | 0.67 | 0.02 |
| Cl11 | 3.41 | −1.07 3.19 0.51 | 0.49 | −0.04 |
| Cl32 | 3.42 | 1.06 −3.21 −0.51 | 0.50 | 0.04 |
| Rb61 | 3.44 | −2.13 1.53 −2.23 | 0.32 | 0.00 |
| Rb62 | 3.45 | 2.13 −1.54 2.24 | 0.32 | 0.00 |
| Cl25 | 3.51 | −0.98 −1.51 −3.01 | 0.23 | 0.04 |
| Cl16 | 3.51 | 0.98 1.50 3.02 | 0.22 | −0.04 |
| Rb63 | 3.51 | −2.17 0.69 2.67 | 0.27 | 0.00 |
| Rb60 | 3.52 | 2.18 −0.70 −2.67 | 0.27 | 0.00 |
| Cl45 | 3.71 | 1.09 2.58 −2.43 | 0.20 | 0.00 |
| Cl6 | 4.80 | 2.24 4.18 0.76 | 0.42 | −0.04 |
| Cl26 | 4.83 | −2.25 −4.20 −0.76 | 0.42 | 0.04 |
| Tl77 | 5.52 | 5.52 0.03 0.05 | 0.31 | 0.00 |
| Tl81 | 5.52 | −5.52 −0.04 −0.04 | 0.31 | 0.00 |
| Cs68 | 5.99 | 4.12 2.62 3.48 | 0.32 | 0.00 |
| Cs71 | 6.00 | −4.12 −2.63 −3.47 | 0.32 | 0.00 |

On the way, 2 of the magnetic ions' moments turned over, so this energy also has that change of spin order in it.

VASP's levels round the last filled one were these, in eV.

```
 spin component 1
 k-point     1 :       0.2300   -0.2300    0.2500
  band No.  band energies     occupation
    319      -0.2863      1.00000
    320      -0.2588      1.00000
    321      -0.2418      1.00000
    322      -0.2082      1.00000
    323      -0.1692      1.00000
    324      -0.1533      1.00000
    325       1.9276      0.00000
    326       2.0168      0.00000
    327       2.1187      0.00000
    328       2.1390      0.00000
    329       3.2092      0.00000
    330       3.3003      0.00000
 spin component 2
 k-point     1 :       0.2300   -0.2300    0.2500
  band No.  band energies     occupation
    319      -0.3176      1.00000
    320      -0.2694      1.00000
    321      -0.2516      1.00000
    322      -0.2406      1.00000
    323      -0.2184      1.00000
    324      -0.1458      1.00000
    325       1.9287      0.00000
    326       2.0146      0.00000
    327       2.1238      0.00000
    328       2.1439      0.00000
    329       3.1965      0.00000
    330       3.2423      0.00000
```

The mean potential at the atoms differs from the perfect cell's so that −0.078 eV is added to each, and the perfect cell's highest filled level, −0.230 eV, is taken away. The shares are from VASP's projections on the atoms.

| Spin | Band | Level (eV) | Filling | Atoms spanned | Largest shares |
|---|---|---|---|---|---|
| up | 324 | 0.00 | 1.00 | 9.4 | Co52 26%, Co57 11%, Co50 10% |
| up | 325 | 2.08 | 0.00 | 15 | Tl80 17%, Tl76 12%, Tl77 7% |
| down | 324 | 0.01 | 1.00 | 7.3 | Co55 30%, Co54 16%, Cl49 7% |
| down | 325 | 2.08 | 0.00 | 15.4 | Tl76 15%, Tl80 13%, Tl81 8% |

VASP's potentials at the atoms were these, in eV.

```
       1 -97.0671       2 -97.0773       3 -97.6654       4 -97.1697       5 -97.4015
       6 -96.8109       7 -97.4561       8 -96.9450       9 -97.3474      10 -97.4195
      11 -96.7844      12 -97.3120      13 -97.2289      14 -96.8833      15 -97.4504
      16 -96.6564      17 -97.3859      18 -96.8721      19 -97.1795      20 -96.7921
      21 -97.3745      22 -97.1364      23 -96.7527      24 -97.1075      25 -96.6783
      26 -96.8159      27 -97.1790      28 -97.2234      29 -97.3878      30 -97.0682
      31 -97.4362      32 -96.7883      33 -97.3911      34 -97.3174      35 -96.9498
      36 -97.4179      37 -97.1686      38 -96.8750      39 -97.4532      40 -97.0701
      41 -97.3553      42 -96.8744      43 -97.6600      44 -96.7544      45 -97.4127
      46 -97.1138      47 -96.7876      48 -97.1416      49 -96.7147      50 -92.5652
      51 -92.6197      52 -92.6391      53 -92.6345      54 -92.6011      55 -92.6571
      56 -92.6158      57 -92.5555      58 -15.4471      59 -15.4357      60 -15.4561
      61 -15.3169      62 -15.3057      63 -15.4466      64 -15.4397      65 -15.4391
      66 -54.4357      67 -54.5872      68 -54.5092      69 -54.3508      70 -54.3498
      71 -54.5217      72 -54.5951      73 -54.4329      74 -93.4515      75 -93.6367
      76 -94.5572      77 -94.4308      78 -93.6462      79 -93.4487      80 -94.5656
      81 -94.4375
```

The point-charge model gives +0.202 eV for the images. Beyond 6.31 Å the 38 far atoms' potentials differ from the model's by −0.102 V, with a scatter of 0.071 V. So E_corr = 0.202 − (−1)(−0.102) = +0.100 eV.

E_defect − E_perfect = −1235.3594 − (−1229.9549) = −5.405 eV.

With the second sampling of k the same atoms gave this.

```
   1 F= -.12353465E+04 E0= -.12353465E+04  d E =-.136473E-23  mag=     0.0000
```

There the difference is −1235.3465 − (−1229.9487) = −5.398 eV. The error bar is √(0.007² + 0.071² + 0.005²), which is rounded to 0.07 eV.

Against the pure elements, with E_F = 0, E_f = −5.405 + (0.100) − (−5.949) + (−1)(−0.224) = 0.87 ± 0.07 eV. It becomes 0.87 − (−0.60) = 1.47 eV when fixed by the rival phases.

##### Its transition levels

Its lowest states cross where E_F = (0.87 − (0.47))/1 = 0.40 eV, from 0 to −1.

### Self-trapping

A carrier can trap itself in the perfect crystal, if the ions' relaxation pays for its confinement. To test that, it's added to the perfect supercell and started on one ion of the kind that makes up its band's edge, which needn't be the best site.

#### An added hole

VASP printed this energy after each step of the relaxation, in eV, and then these last iterations.

```
   1 F= -.12296105E+04 E0= -.12296028E+04  d E =-.153780E-01  mag=     0.4548
   1 F= -.12297096E+04 E0= -.12297020E+04  d E =-.122971E+04  mag=     0.4813
   2 F= -.12297207E+04 E0= -.12297132E+04  d E =-.122972E+04  mag=     0.4034
   3 F= -.12297141E+04 E0= -.12297071E+04  d E =-.122971E+04  mag=     0.3564
   1 F= -.12296842E+04 E0= -.12296761E+04  d E =-.161710E-01  mag=     0.1004
   1 F= -.12297370E+04 E0= -.12297287E+04  d E =-.166424E-01  mag=     0.2407

       N       E                     dE             d eps       ncg     rms          rms(c)
...
DAV:  15    -0.122973762479E+04    0.12708E-02   -0.16906E-02  1725   0.462E-01    0.573E-01
DAV:  16    -0.122973803953E+04   -0.41474E-03   -0.13974E-02  1710   0.602E-01    0.634E-01
DAV:  17    -0.122973776530E+04    0.27423E-03   -0.64390E-03  1710   0.320E-01    0.682E-01
DAV:  18    -0.122973712720E+04    0.63810E-03   -0.21252E-03  1335   0.249E-01    0.340E-01
DAV:  19    -0.122973705420E+04    0.72993E-04   -0.18505E-03  1425   0.208E-01    0.192E-01
DAV:  20    -0.122973701846E+04    0.35740E-04   -0.12697E-03  1410   0.141E-01
   1 F= -.12297370E+04 E0= -.12297287E+04  d E =-.166424E-01  mag=     0.2407

  free  energy   TOTEN  =     -1229.73701846 eV
  energy  without entropy=    -1229.72037610  energy(sigma->0) =    -1229.72869728
```

It started from the perfect crystal's positions, with the bonds round one or two ions bent to hold the extra charge, slightly shaken. In 6 steps F fell by 0.13 eV, E0 ended at −1229.7287 eV, and the largest force ended at 0.050 eV/Å. The cell's moment is 0.19 μB, against 0.00 without the defect. The relaxation and the second sampling of k took 53 min of wall time on 60 CPU cores.

Its atoms are Cl 1 to 48, Co 49 to 56, Rb 57 to 64, Cs 65 to 72 and Tl 73 to 80. None ended more than 0.05 Å from its place in the perfect crystal.

VASP's levels round the last filled one were these, in eV.

```
 spin component 1
 k-point     1 :       0.2300   -0.2300    0.2500
  band No.  band energies     occupation
    315      -0.4241      1.00000
    316      -0.3855      1.00000
    317      -0.3288      1.00000
    318      -0.3137      1.00000
    319      -0.2450      0.90251
    320      -0.2338      0.69372
    321       1.9181      0.00000
    322       1.9763      0.00000
    323       2.0987      0.00000
    324       2.1064      0.00000
    325       3.0307      0.00000
    326       3.0711      0.00000
 spin component 2
 k-point     1 :       0.2300   -0.2300    0.2500
  band No.  band energies     occupation
    314      -0.5291      1.00000
    315      -0.4744      1.00000
    316      -0.4271      1.00000
    317      -0.3357      1.00000
    318      -0.3193      1.00000
    319      -0.2395      0.81845
    320      -0.2297      0.58532
    321       1.9163      0.00000
    322       1.9751      0.00000
    323       2.0955      0.00000
    324       2.1034      0.00000
    325       2.8647      0.00000
```

The mean potential at the atoms differs from the perfect cell's so that +0.046 eV is added to each, and the perfect cell's highest filled level, −0.230 eV, is taken away. The shares are from VASP's projections on the atoms.

| Spin | Band | Level (eV) | Filling | Atoms spanned | Largest shares |
|---|---|---|---|---|---|
| up | 320 | 0.04 | 0.69 | 6.7 | Co56 27%, Co55 24%, Co51 7% |
| up | 321 | 2.19 | 0.00 | 13 | Tl76 20%, Tl80 13%, Tl79 6% |
| down | 319 | 0.04 | 0.82 | 7.7 | Co53 26%, Co54 17%, Co49 12% |
| down | 320 | 0.05 | 0.59 | 7.8 | Co49 25%, Co50 19%, Co53 12% |

The orbital that holds the hole, or part of it, spans 7.7 atoms and lies near the valence band's edge, so the hole has gone to the band. It didn't trap itself from this one start, though another start might find a trapped state.

#### An added electron

VASP printed this energy after each step of the relaxation, in eV, and then these last iterations.

```
   1 F= -.12277830E+04 E0= -.12277827E+04  d E =-.634245E-03  mag=     0.9989
   1 F= -.12280954E+04 E0= -.12280949E+04  d E =-.122810E+04  mag=     1.0046
   2 F= -.12282328E+04 E0= -.12282321E+04  d E =-.122823E+04  mag=     1.0025
   3 F= -.12282933E+04 E0= -.12282930E+04  d E =-.122829E+04  mag=     0.9982
   4 F= -.12284075E+04 E0= -.12284075E+04  d E =-.122841E+04  mag=     1.0001
   5 F= -.12284298E+04 E0= -.12284298E+04  d E =-.122843E+04  mag=     0.9993
   6 F= -.12284701E+04 E0= -.12284701E+04  d E =-.122847E+04  mag=     0.9984
   7 F= -.12284714E+04 E0= -.12284714E+04  d E =-.122847E+04  mag=     0.9996
   8 F= -.12284743E+04 E0= -.12284743E+04  d E =-.122847E+04  mag=     1.0006
   1 F= -.12284764E+04 E0= -.12284764E+04  d E =-.197767E-16  mag=     1.0000
   1 F= -.12284403E+04 E0= -.12284403E+04  d E =-.624459E-15  mag=     1.0000
   1 F= -.12284745E+04 E0= -.12284745E+04  d E =-.115570E-12  mag=     0.9997

       N       E                     dE             d eps       ncg     rms          rms(c)
...
DAV:  12    -0.122847504472E+04    0.46452E-02   -0.19601E-02  1800   0.399E-01    0.398E-01
DAV:  13    -0.122847551683E+04   -0.47211E-03   -0.10952E-02  1485   0.187E-01    0.175E-01
DAV:  14    -0.122847529196E+04    0.22487E-03   -0.49266E-04  1110   0.562E-02    0.155E-01
DAV:  15    -0.122847457895E+04    0.71301E-03   -0.12687E-03  1515   0.152E-01    0.110E-01
DAV:  16    -0.122847441838E+04    0.16057E-03   -0.17166E-03  1695   0.114E-01    0.849E-02
DAV:  17    -0.122847445385E+04   -0.35468E-04   -0.80442E-04  1275   0.516E-02
   1 F= -.12284745E+04 E0= -.12284745E+04  d E =-.115570E-12  mag=     0.9997

  free  energy   TOTEN  =     -1228.47445385 eV
  energy  without entropy=    -1228.47445385  energy(sigma->0) =    -1228.47445385
```

It started from the perfect crystal's positions, with the bonds round one or two ions bent to hold the extra charge, slightly shaken. In 12 steps F fell by 0.69 eV, E0 ended at −1228.4744 eV, and the largest force ended at 0.039 eV/Å. The cell's moment is 1.00 μB, against 0.00 without the defect. The relaxation and the second sampling of k took 27 min of wall time on 60 CPU cores.

Its atoms are Cl 1 to 48, Co 49 to 56, Rb 57 to 64, Cs 65 to 72 and Tl 73 to 80. These are the relaxed atoms nearest to the carrier, which is placed at the centre of the change in the moments, and any others that moved far, with the moments that VASP found in their spheres.

| Atom | From the carrier (Å) | Offset x, y, z (Å) | Moved (Å) | Moment (μB) |
|---|---|---|---|---|
| Tl80 | 0.02 | −0.01 0.01 −0.01 | 0.02 | 0.30 |
| Cl33 | 2.70 | 0.00 −0.53 2.65 | 0.17 | 0.13 |
| Cl41 | 2.72 | −0.04 0.56 −2.66 | 0.21 | 0.13 |
| Cl46 | 2.83 | −0.91 −2.58 −0.71 | 0.28 | 0.08 |
| Cl48 | 2.83 | 0.87 2.60 0.71 | 0.27 | 0.08 |
| Cl27 | 2.96 | 2.90 −0.57 −0.04 | 0.21 | 0.07 |
| Cl43 | 2.97 | −2.90 0.63 0.07 | 0.16 | −0.01 |
| Rb62 | 4.28 | 3.04 0.89 2.87 | 0.10 | 0.00 |
| Rb63 | 4.29 | −3.09 −0.86 −2.85 | 0.10 | 0.00 |
| Rb60 | 4.29 | 3.09 1.63 −2.50 | 0.05 | 0.00 |
| Rb57 | 4.32 | −3.13 −1.59 2.52 | 0.05 | 0.00 |
| Cs65 | 4.43 | 0.81 −3.81 2.12 | 0.10 | 0.00 |
| Cs68 | 4.46 | −0.85 3.83 −2.11 | 0.10 | 0.00 |
| Cs70 | 4.60 | 0.93 −2.59 −3.68 | 0.07 | 0.00 |

VASP's levels round the last filled one were these, in eV.

```
 spin component 1
 k-point     1 :       0.2300   -0.2300    0.2500
  band No.  band energies     occupation
    316      -0.3535      1.00000
    317      -0.3394      1.00000
    318      -0.2816      1.00000
    319      -0.2782      1.00000
    320      -0.2081      1.00000
    321       1.0240      1.00000
    322       1.7827      0.00000
    323       2.0118      0.00000
    324       2.0198      0.00000
    325       3.1785      0.00000
    326       3.2078      0.00000
    327       3.2143      0.00000
 spin component 2
 k-point     1 :       0.2300   -0.2300    0.2500
  band No.  band energies     occupation
    315      -0.3585      1.00000
    316      -0.3471      1.00000
    317      -0.3279      1.00000
    318      -0.2799      1.00000
    319      -0.2663      1.00000
    320      -0.2054      1.00000
    321       1.5058      0.00000
    322       1.7837      0.00000
    323       2.0174      0.00000
    324       2.0225      0.00000
    325       3.1853      0.00000
    326       3.2111      0.00000
```

The mean potential at the atoms differs from the perfect cell's so that −0.025 eV is added to each, and the perfect cell's highest filled level, −0.230 eV, is taken away. The shares are from VASP's projections on the atoms.

| Spin | Band | Level (eV) | Filling | Atoms spanned | Largest shares |
|---|---|---|---|---|---|
| up | 321 | 1.23 | 1.00 | 5.1 | Tl80 37%, Cl33 13%, Cl41 13% |
| up | 322 | 1.99 | 0.00 | 5.2 | Tl76 39%, Cl9 10%, Cl17 10% |
| down | 320 | 0.00 | 1.00 | 3.6 | Co54 49%, Co53 14%, Cl26 7% |
| down | 321 | 1.71 | 0.00 | 4.8 | Tl80 39%, Cl41 14%, Cl33 14% |
| down | 322 | 1.99 | 0.00 | 5.3 | Tl76 38%, Cl9 10%, Cl17 10% |

VASP's potentials at the atoms were these, in eV.

```
       1 -97.1293       2 -97.1649       3 -97.6596       4 -97.2792       5 -97.5080
       6 -97.1652       7 -97.5564       8 -96.8906       9 -97.6469      10 -97.3737
      11 -96.8947      12 -97.3724      13 -97.2767      14 -97.0532      15 -97.5551
      16 -97.1329      17 -97.6512      18 -97.0475      19 -97.6648      20 -96.9079
      21 -97.5096      22 -97.4349      23 -96.9027      24 -97.4342      25 -97.0324
      26 -97.1106      27 -97.1820      28 -97.2991      29 -97.5270      30 -97.1150
      31 -97.4933      32 -97.0225      33 -96.8245      34 -97.3592      35 -97.0352
      36 -97.3564      37 -97.2929      38 -96.9627      39 -97.4915      40 -97.0236
      41 -96.8303      42 -96.9620      43 -97.2158      44 -96.8125      45 -97.5289
      46 -96.5751      47 -96.8077      48 -96.5860      49 -92.6839      50 -92.6961
      51 -92.7024      52 -92.6926      53 -92.6665      54 -92.5780      55 -92.5620
      56 -92.6660      57 -15.4127      58 -15.5847      59 -15.5940      60 -15.4112
      61 -15.5505      62 -15.4105      63 -15.4109      64 -15.5588      65 -54.3902
      66 -54.7278      67 -54.7259      68 -54.3858      69 -54.5042      70 -54.4862
      71 -54.4954      72 -54.5139      73 -93.6970      74 -93.6968      75 -94.5986
      76 -94.7362      77 -93.5736      78 -93.5625      79 -94.6180      80 -93.4216
```

The point-charge model gives +0.202 eV for the images. Beyond 6.31 Å the 43 far atoms' potentials differ from the model's by +0.001 V, with a scatter of 0.032 V. So E_corr = 0.202 − (−1)(0.001) = +0.203 eV.

E_defect − E_perfect = −1228.4744 − (−1229.9549) = 1.480 eV.

With the second sampling of k the same atoms gave this.

```
   1 F= -.12284660E+04 E0= -.12284660E+04  d E =-.282183E-16  mag=     1.0000
```

There the difference is −1228.4660 − (−1229.9487) = 1.483 eV. The error bar is √(0.002² + 0.032² + 0.004²), which is rounded to 0.03 eV.

Against a free electron at the band's edge its energy is 1.480 + 0.203 + (−1)(1.876) = −0.19 ± 0.03 eV. A negative value means that it traps itself.

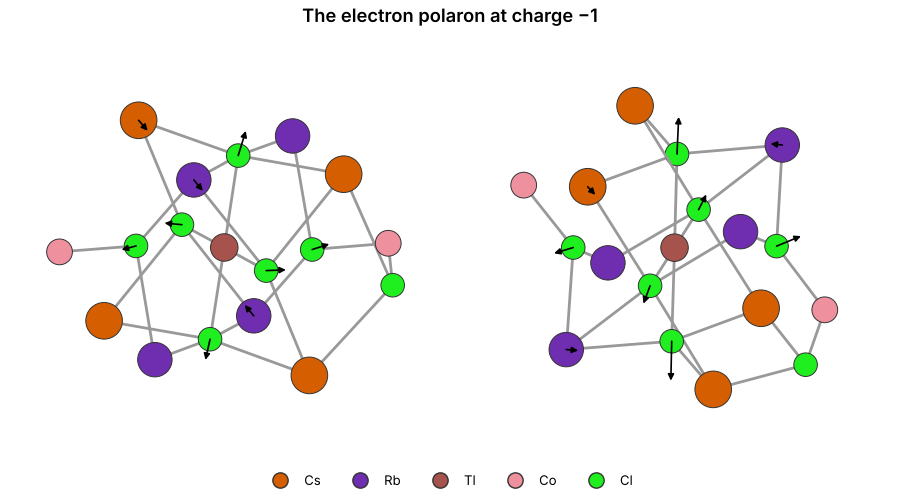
The relaxed atoms within 5.0 Å of the electron polaron at charge −1, in two views. An arrow starts at an atom's new place and shows the move that brought it there, 4 times enlarged, where that is over 0.1 Å.

### All the formation energies

| Defect | Charge | fixed by the rival phases (eV) | Error bar (eV) |
|---|---|---|---|
| Cs vacancy | −1 | 1.70 | 0.04 |
| Cs interstitial | +1 | 0.06 | 0.10 |
| Cs interstitial | 0 | 1.62 | 0.01 |
| Cs interstitial | −1 | 4.52 | 0.21 |
| Cs-on-Rb antisite | 0 | 0.10 | 0.01 |
| Cs-on-Rb antisite | −1 | 1.95 | 0.17 |
| Cs-on-Tl antisite | +1 | 1.61 | 0.24 |
| Cs-on-Tl antisite | 0 | 0.07 | 0.01 |
| Cs-on-Tl antisite | −1 | 3.09 | 0.14 |
| Cs-on-Co antisite | +1 | 0.90 | 0.18 |
| Cs-on-Co antisite | 0 | 2.69 | 0.01 |
| Cs-on-Co antisite | −1 | 2.85 | 0.09 |
| Cs-on-Co antisite | −2 | 4.82 | 0.30 |
| Rb vacancy | +1 | 1.60 | 0.07 |
| Rb vacancy | 0 | 1.54 | 0.01 |
| Rb vacancy | −1 | 1.82 | 0.05 |
| Rb interstitial | +1 | 0.38 | 0.06 |
| Rb interstitial | 0 | 1.91 | 0.01 |
| Rb interstitial | −1 | 3.21 | 0.31 |
| Rb-on-Cs antisite | 0 | −0.09 | 0.01 |
| Rb-on-Cs antisite | −1 | 1.71 | 0.28 |
| Rb-on-Tl antisite | +2 | 0.49 | 0.32 |
| Rb-on-Tl antisite | +1 | 1.64 | 0.13 |
| Rb-on-Tl antisite | 0 | 0.02 | 0.01 |
| Rb-on-Tl antisite | −1 | 3.01 | 0.09 |
| Rb-on-Co antisite | 0 | 2.10 | 0.01 |
| Rb-on-Co antisite | −1 | 2.48 | 0.07 |
| Rb-on-Co antisite | −2 | 5.35 | 0.30 |
| Tl vacancy | +1 | 2.75 | 0.09 |
| Tl vacancy | 0 | 1.39 | 0.02 |
| Tl vacancy | −1 | 1.68 | 0.05 |
| Tl interstitial | +1 | 0.08 | 0.07 |
| Tl interstitial | 0 | 1.56 | 0.01 |
| Tl interstitial | −1 | 3.44 | 0.23 |
| Tl-on-Cs antisite | 0 | −0.04 | 0.01 |
| Tl-on-Cs antisite | −1 | 1.73 | 0.28 |
| Tl-on-Rb antisite | 0 | 0.04 | 0.01 |
| Tl-on-Rb antisite | −1 | 1.90 | 0.13 |
| Tl-on-Co antisite | +1 | −0.46 | 0.07 |
| Tl-on-Co antisite | 0 | 0.81 | 0.01 |
| Tl-on-Co antisite | −1 | 1.98 | 0.13 |
| Tl-on-Co antisite | −2 | 3.67 | 0.57 |
| Co vacancy | +1 | 2.79 | 0.18 |
| Co vacancy | 0 | 2.79 | 0.01 |
| Co vacancy | −1 | 3.00 | 0.09 |
| Co vacancy | −2 | 3.93 | 0.19 |
| Co vacancy | −3 | 6.20 | 0.79 |
| Co interstitial | +3 | 1.10 | 0.64 |
| Co interstitial | +2 | 0.45 | 0.21 |
| Co interstitial | +1 | 1.69 | 0.19 |
| Co interstitial | 0 | 2.72 | 0.01 |
| Co interstitial | −1 | 4.47 | 0.17 |
| Co-on-Cs antisite | +2 | 1.21 | 0.18 |
| Co-on-Cs antisite | +1 | 0.69 | 0.07 |
| Co-on-Cs antisite | 0 | 1.85 | 0.01 |
| Co-on-Cs antisite | −1 | 2.69 | 0.23 |
| Co-on-Rb antisite | +2 | 1.18 | 0.26 |
| Co-on-Rb antisite | +1 | 0.60 | 0.09 |
| Co-on-Rb antisite | 0 | 1.98 | 0.01 |
| Co-on-Rb antisite | −1 | 2.72 | 0.23 |
| Co-on-Tl antisite | 0 | 1.02 | 0.01 |
| Co-on-Tl antisite | −1 | 1.44 | 0.08 |
| Cl vacancy | +1 | 0.00 | 0.05 |
| Cl vacancy | 0 | 1.09 | 0.01 |
| Cl vacancy | −1 | 2.07 | 0.12 |
| Cl interstitial | +1 | 1.45 | 0.15 |
| Cl interstitial | 0 | 1.07 | 0.04 |
| Cl interstitial | −1 | 1.47 | 0.07 |

These are for a Fermi level at the valence band's top, and each grows by its charge times the Fermi level.

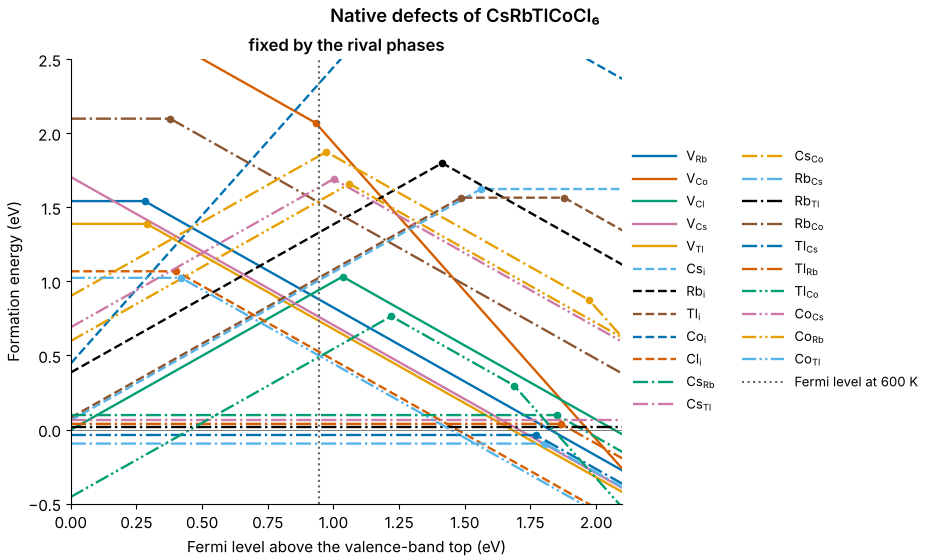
Each defect's formation energy against the Fermi level, in the lowest of the charge states that gave an energy, at the chemical potentials that the neighbouring phases fix. A line's slope is the charge, and a dot is a transition level. Vacancies (V) are solid, interstitials (i) dashed and antisites dash-dotted. The dotted line is the Fermi level at which the undoped crystal is neutral at 600 K. Lines above 2.5 eV or below −0.5 eV are cut off.

| Defect | Transition levels (eV above the valence band's top) |
|---|---|
| Cs interstitial | (+1/0) at 1.56 ± 0.10 (at 0 the electron is on a host Tl 4.4 Å away) |
| Cs-on-Rb antisite | (0/−1) at 1.85 ± 0.17 (at −1 the electron is on a host Tl 4.3 Å away) |
| Cs-on-Tl antisite | 0 throughout, of the charges tried |
| Cs-on-Co antisite | (+1/−1) at 0.97 ± 0.10; (−1/−2) at 1.97 ± 0.31 (at −2 an electron is on a host Tl 6.2 Å away) |
| Rb vacancy | (0/−1) at 0.28 ± 0.04 (at 0 the hole is on a host Co 4.1 Å away) |
| Rb interstitial | (+1/−1) at 1.41 ± 0.16 (at −1 an electron is on a host Tl 4.8 Å away) |
| Rb-on-Cs antisite | (0/−1) at 1.81 ± 0.28 (at −1 the electron is on a host Tl 9.0 Å away) |
| Rb-on-Tl antisite | 0 throughout, of the charges tried |
| Rb-on-Co antisite | (0/−1) at 0.38 ± 0.07 (at 0 a hole is on a host Co 7.2 Å away) |
| Tl interstitial | (+1/0) at 1.48 ± 0.06; (0/−1) at 1.88 ± 0.22 (at 0 the electron is on a host Tl 5.5 Å away) (at −1 an electron is on a host Tl 5.7 Å away) |
| Tl-on-Cs antisite | (0/−1) at 1.77 ± 0.28 (at −1 the electron is on a host Tl 8.9 Å away) |
| Tl-on-Rb antisite | (0/−1) at 1.87 ± 0.13 (at −1 the electron is on a host Tl 4.2 Å away) |
| Tl-on-Co antisite | (+1/−1) at 1.22 ± 0.07; (−1/−2) at 1.69 ± 0.58 (at −2 an electron is on a host Tl 7.5 Å away) |
| Co vacancy | (+1/0) at 0.01 ± 0.18; (0/−1) at 0.21 ± 0.08; (−1/−2) at 0.93 ± 0.21 (doubtful: partly filled orbitals at +1) (at 0 a hole is on a host Co 7.1 Å away) |
| Co interstitial | (+2/0) at 1.14 ± 0.10; (0/−1) at 1.75 ± 0.17 (at 0 an electron is on a host Tl 5.2 Å away) (at −1 an electron is on a host Tl 5.3 Å away) |
| Co-on-Cs antisite | (+1/−1) at 1.00 ± 0.12 |
| Co-on-Rb antisite | (+1/−1) at 1.06 ± 0.12 |
| Co-on-Tl antisite | (0/−1) at 0.42 ± 0.07 |
| Cl vacancy | (+1/−1) at 1.03 ± 0.06 |
| Cl interstitial | (0/−1) at 0.40 ± 0.08 |
| Cs vacancy | −1 throughout, of the charges tried |
| Tl vacancy | (0/−1) at 0.29 ± 0.05 (at 0 the hole is on a host Co 3.9 Å away) |

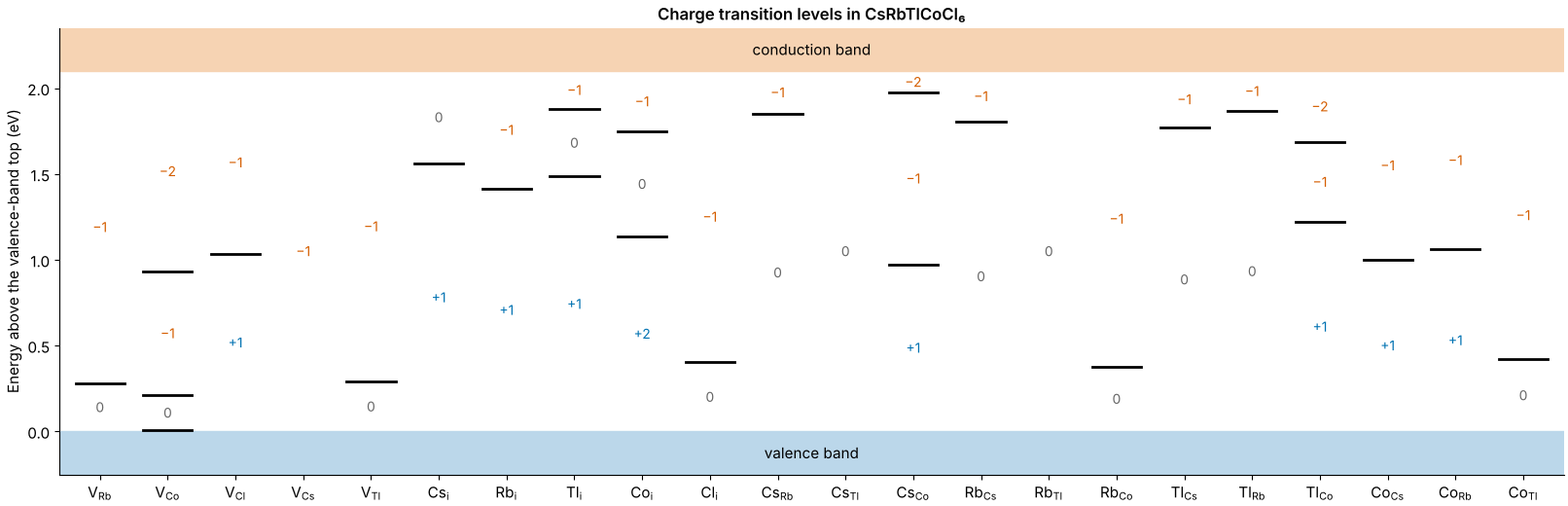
Each defect's transition levels in the gap, as black bars, with the charge that it takes for a Fermi level between them. Only some charges were tried, so a level can be missing, most of all for a dear defect. A defect without a bar keeps one of those charges across the gap, and a range too narrow for a label has none.

### Disorder that keeps the composition

A set of defects that changes neither the composition nor the charge has an energy that depends on no chemical potential or band edge. Its members are far apart, and take the cheapest of their calculated charges that cancel, one for each kind. Where a charge gave no energy, that can force unlikely ones, and the sum is only an upper bound. In its error bar their changes with k add with their signs.

| Set | Defects | Their E_f against the pure elements (eV) | Sum (eV) | For each defect (eV) |
|---|---|---|---|---|
| Cs–Rb exchange | Cs-on-Rb antisite at 0, Rb-on-Cs antisite at 0 | (−0.14) + (0.14) | 0.00 ± 0.02 | 0.00 |
| Cs–Tl exchange | Cs-on-Tl antisite at 0, Tl-on-Cs antisite at 0 | (−2.40) + (2.43) | 0.03 ± 0.01 | 0.01 |
| Rb–Tl exchange | Rb-on-Tl antisite at 0, Tl-on-Rb antisite at 0 | (−2.22) + (2.27) | 0.06 ± 0.02 | 0.03 |
| Tl–Co exchange | Tl-on-Co antisite at +1, Co-on-Tl antisite at −1 | (0.66) + (0.33) | 0.99 ± 0.11 | 0.49 |
| Cl Frenkel pair | Cl vacancy at +1, Cl interstitial at −1 | (0.60) + (0.87) | 1.47 ± 0.09 | 0.73 |
| Tl Frenkel pair | Tl vacancy at −1, Tl interstitial at +1 | (3.23) + (−1.48) | 1.76 ± 0.08 | 0.88 |
| Cs Frenkel pair | Cs vacancy at −1, Cs interstitial at +1 | (5.73) + (−3.96) | 1.77 ± 0.11 | 0.88 |
| Rb Frenkel pair | Rb vacancy at −1, Rb interstitial at +1 | (5.61) + (−3.41) | 2.21 ± 0.08 | 1.10 |
| Schottky set | 6 × Cl vacancy at +1, Co vacancy at −3, Cs vacancy at −1, Rb vacancy at −1, Tl vacancy at −1 | 6 × (0.60) + (8.87) + (5.73) + (5.61) + (3.23), with 10 atoms returned to the crystal at −1.565 each | 11.39 ± 0.85 | 1.14 |
| Rb–Co exchange | Rb-on-Co antisite at −1, Co-on-Rb antisite at +1 | (1.36) + (1.72) | 3.07 ± 0.12 | 1.54 |
| Cs–Co exchange | Cs-on-Co antisite at −1, Co-on-Cs antisite at +1 | (1.49) + (2.05) | 3.54 ± 0.12 | 1.77 |
| Co Frenkel pair | Co vacancy at −2, Co interstitial at +2 | (6.60) + (−2.22) | 4.38 ± 0.28 | 2.19 |

### A larger supercell

The error bars leave out the supercell's size, so the leading defects were relaxed again in 160 atoms, a cell with edges of 17.53, 17.61 and 19.00 Å. Only the directions in which it grew are tested. Each started from the smaller cell's displacements, with the k-point (0.230, −0.230, −0.250).

The perfect supercell's runs took 182 min of wall time on 16 CPU cores. VASP's last iterations for it, and its energy in eV, were these.

```
       N       E                     dE             d eps       ncg     rms          rms(c)
...
DAV:  16    -0.245991507748E+04    0.93695E-02   -0.30892E-02  3616   0.604E-01    0.510E-01
DAV:  17    -0.245991541418E+04   -0.33671E-03   -0.24997E-02  3064   0.228E-01    0.356E-01
DAV:  18    -0.245991536920E+04    0.44982E-04   -0.41161E-03  2840   0.954E-02    0.306E-01
DAV:  19    -0.245991494248E+04    0.42673E-03   -0.58964E-04  1504   0.103E-01    0.254E-01
DAV:  20    -0.245991438777E+04    0.55470E-03   -0.41602E-03  3016   0.169E-01    0.943E-02
DAV:  21    -0.245991444696E+04   -0.59184E-04   -0.26182E-03  2416   0.974E-02
   1 F= -.24599144E+04 E0= -.24599144E+04  d E =-.111064E-31  mag=     0.0000

  free  energy   TOTEN  =     -2459.91444696 eV
  energy  without entropy=    -2459.91444696  energy(sigma->0) =    -2459.91444696
```

It printed this electrostatic potential at each atom, as an electron's energy in eV. Its atoms are Cl 1 to 96, Co 97 to 112, Rb 113 to 128, Cs 129 to 144 and Tl 145 to 160.

```
       1 -97.0476       2 -97.1278       3 -97.5301       4 -97.3009       5 -97.4638
       6 -97.1330       7 -97.4874       8 -96.9766       9 -97.5180      10 -97.3619
      11 -96.9810      12 -97.3647      13 -97.2986      14 -96.9576      15 -97.4867
      16 -97.0518      17 -97.5130      18 -96.9600      19 -97.5386      20 -96.8269
      21 -97.4680      22 -97.2639      23 -96.8288      24 -97.2713      25 -97.0500
      26 -97.1311      27 -97.5318      28 -97.3001      29 -97.4610      30 -97.1371
      31 -97.4892      32 -96.9778      33 -97.5223      34 -97.3616      35 -96.9854
      36 -97.3627      37 -97.3005      38 -96.9587      39 -97.4889      40 -97.0557
      41 -97.5147      42 -96.9612      43 -97.5426      44 -96.8253      45 -97.4649
      46 -97.2630      47 -96.8266      48 -97.2732      49 -97.0530      50 -97.1359
      51 -97.5390      52 -97.2998      53 -97.4665      54 -97.1307      55 -97.4864
      56 -96.9828      57 -97.5126      58 -97.3631      59 -96.9793      60 -97.3616
      61 -97.3022      62 -96.9597      63 -97.4872      64 -97.0509      65 -97.5179
      66 -96.9589      67 -97.5310      68 -96.8258      69 -97.4625      70 -97.2701
      71 -96.8242      72 -97.2623      73 -97.0519      74 -97.1354      75 -97.5382
      76 -97.2999      77 -97.4672      78 -97.1293      79 -97.4896      80 -96.9804
      81 -97.5139      82 -97.3636      83 -96.9747      84 -97.3617      85 -97.3000
      86 -96.9572      87 -97.4863      88 -97.0423      89 -97.5214      90 -96.9590
      91 -97.5315      92 -96.8269      93 -97.4630      94 -97.2724      95 -96.8274
      96 -97.2625      97 -92.6289      98 -92.6438      99 -92.6546     100 -92.6301
     101 -92.6292     102 -92.6513     103 -92.6646     104 -92.6299     105 -92.6258
     106 -92.6596     107 -92.6502     108 -92.6259     109 -92.6304     110 -92.6557
     111 -92.6416     112 -92.6264     113 -15.4674     114 -15.4956     115 -15.4849
     116 -15.4598     117 -15.4527     118 -15.4884     119 -15.4744     120 -15.4461
     121 -15.4429     122 -15.4719     123 -15.4877     124 -15.4531     125 -15.4585
     126 -15.4845     127 -15.4952     128 -15.4657     129 -54.4171     130 -54.5797
     131 -54.5821     132 -54.4146     133 -54.4068     134 -54.5842     135 -54.5887
     136 -54.4076     137 -54.4057     138 -54.5829     139 -54.5778     140 -54.4054
     141 -54.4108     142 -54.5809     143 -54.5769     144 -54.4134     145 -93.6153
     146 -93.6164     147 -94.5593     148 -94.5749     149 -93.6052     150 -93.6050
     151 -94.5582     152 -94.5782     153 -93.6043     154 -93.6046     155 -94.5532
     156 -94.5652     157 -93.6123     158 -93.6142     159 -94.5528     160 -94.5649
```

#### The Rb-on-Cs antisite at 0

VASP's energies, step by step, were these.

```
   1 F= -.24487925E+04 E0= -.24487925E+04  d E =-.207340E-23  mag=     0.0024
   1 F= -.24488362E+04 E0= -.24488362E+04  d E =-.244884E+04  mag=     0.0000
   2 F= -.24488412E+04 E0= -.24488412E+04  d E =-.244884E+04  mag=    -0.0000
   3 F= -.24488413E+04 E0= -.24488413E+04  d E =-.244884E+04  mag=    -0.0000
   4 F= -.24488449E+04 E0= -.24488449E+04  d E =-.244884E+04  mag=    -0.0000
   5 F= -.24488473E+04 E0= -.24488473E+04  d E =-.244885E+04  mag=     0.0000
   6 F= -.24488475E+04 E0= -.24488475E+04  d E =-.244885E+04  mag=     0.0000
   1 F= -.24488485E+04 E0= -.24488485E+04  d E =-.134922E-17  mag=    -0.0000

  free  energy   TOTEN  =     -2448.84847681 eV
  energy  without entropy=    -2448.84847681  energy(sigma->0) =    -2448.84847681
```

The difference from the perfect cell is −2448.8485 − (−2459.9145) = 11.066 eV. So the formation energy changes by (11.066) − (11.066) = 0.00 eV. The relaxation took 151 min of wall time on 16 CPU cores.

#### The Tl-on-Cs antisite at 0

VASP's energies, step by step, were these.

```
   1 F= -.24856744E+04 E0= -.24856744E+04  d E =-.832646E-19  mag=    -0.0000
   1 F= -.24859827E+04 E0= -.24859827E+04  d E =-.248598E+04  mag=     0.0000
   2 F= -.24846665E+04 E0= -.24846665E+04  d E =-.248467E+04  mag=     0.0000
   3 F= -.24857093E+04 E0= -.24857093E+04  d E =-.248571E+04  mag=     0.0000
   4 F= -.24857295E+04 E0= -.24857295E+04  d E =-.248573E+04  mag=     0.0000
   5 F= -.24857327E+04 E0= -.24857327E+04  d E =-.248573E+04  mag=     0.0000
   6 F= -.24857339E+04 E0= -.24857339E+04  d E =-.248573E+04  mag=     0.0000
   1 F= -.24857352E+04 E0= -.24857352E+04  d E =-.446919E-16  mag=    -0.0000
   1 F= -.24857258E+04 E0= -.24857258E+04  d E =-.124485E-23  mag=     0.0000
   1 F= -.24857250E+04 E0= -.24857250E+04  d E =-.384447E-21  mag=    -0.0001
   1 F= -.24857336E+04 E0= -.24857336E+04  d E =-.248573E+04  mag=     0.0000
   2 F= -.24857364E+04 E0= -.24857364E+04  d E =-.248574E+04  mag=     0.0000
   1 F= -.24857367E+04 E0= -.24857367E+04  d E =-.137229E-17  mag=     0.0000

  free  energy   TOTEN  =     -2485.73673471 eV
  energy  without entropy=    -2485.73673471  energy(sigma->0) =    -2485.73673471
```

The difference from the perfect cell is −2485.7367 − (−2459.9145) = −25.822 eV. So the formation energy changes by (−25.822) − (−25.823) = 0.00 eV. The last 4 of those steps, a run of their own, took 92 min of wall time on 16 CPU cores.

The tables and diagrams keep the smaller cell's energies, so that all the defects are treated alike.

### Equilibrium

A charge state's concentration is its sites per cm³ times exp(−E_f/kT), held below the number of sites, which a defect's charges share, and the Fermi level is where all charges cancel. Different defects don't compete for a site. Only the chosen site and its equivalents are counted. The entropy of vibrations and of spins is left out, as are clusters of defects. Free carriers follow Boltzmann's statistics in one parabolic valley, whose mass comes from the curvatures along x, y and z at the band's very edge. Those are taken from the calculation that relaxed the crystal with no Hubbard term and parallel spins. In a band this undercounts the states, and so the carriers, if there are several valleys, other bands near the edge, or a heavy direction between the axes. For holes the inverse masses along x, y and z are 0.089, 0.100 and 0.147, so the mass is (1² × 11.24 × 10.00 × 6.80)^(1/3) = 9.14, where the first factor is the edge's degeneracy. For electrons the inverse masses along x, y and z are 0.210, 0.042 and 0.451, so the mass is (1² × 4.76 × 23.81 × 2.22)^(1/3) = 6.31, where the first factor is the edge's degeneracy. A band then offers 2(2πmkT/h²)^(3/2) states, which at 600 K is 2.0×10²¹ cm⁻³ for holes and 1.1×10²¹ cm⁻³ for electrons. Self-trapped carriers count towards the neutrality too, with one site on each ion of the kind that holds them. The temperatures are chosen to show the trend, and aren't a recipe for growth. The crystal may not survive the higher ones.

#### fixed by the rival phases

|  | 450 K | 600 K | 750 K | 900 K | E_f at 600 K (eV) |
|---|---|---|---|---|---|
| Fermi level (eV) | 0.95 | 0.95 | 0.94 | 0.94 |  |
| Rb-on-Cs antisite at 0 (cm⁻³) | 1.6×10²¹ | 1.5×10²¹ | 1.4×10²¹ | 1.3×10²¹ | −0.09 |
| Tl-on-Cs antisite at 0 (cm⁻³) | 1.2×10²¹ | 1.1×10²¹ | 1.1×10²¹ | 1.0×10²¹ | −0.04 |
| Tl-on-Rb antisite at 0 (cm⁻³) | 4.6×10²⁰ | 5.4×10²⁰ | 6.0×10²⁰ | 6.4×10²⁰ | 0.04 |
| Rb-on-Tl antisite at 0 (cm⁻³) | 3.2×10²⁰ | 3.4×10²⁰ | 3.6×10²⁰ | 3.7×10²⁰ | 0.02 |
| Cs-on-Rb antisite at 0 (cm⁻³) | 1.3×10²⁰ | 2.2×10²⁰ | 3.1×10²⁰ | 3.7×10²⁰ | 0.10 |
| Cs-on-Tl antisite at 0 (cm⁻³) | 1.3×10²⁰ | 1.9×10²⁰ | 2.3×10²⁰ | 2.5×10²⁰ | 0.07 |
| Tl-on-Co antisite at +1 (cm⁻³) | 4.9×10¹⁵ | 1.3×10¹⁷ | 8.8×10¹⁷ | 3.3×10¹⁸ | 0.49 |
| Cl interstitial at −1 (cm⁻³) | 2.5×10¹⁵ | 6.8×10¹⁶ | 4.9×10¹⁷ | 1.8×10¹⁸ | 0.52 |
| Co-on-Tl antisite at −1 (cm⁻³) | 2.4×10¹⁵ | 5.6×10¹⁶ | 3.6×10¹⁷ | 1.3×10¹⁸ | 0.50 |
| Cs vacancy at −1 (cm⁻³) | 5.8×10¹² | 7.2×10¹⁴ | 1.3×10¹⁶ | 8.7×10¹⁶ | 0.76 |
| Tl vacancy at −1 (cm⁻³) | 5.9×10¹² | 6.1×10¹⁴ | 9.8×10¹⁵ | 6.2×10¹⁶ | 0.73 |
| Tl-on-Co antisite at 0 (cm⁻³) | 1.5×10¹² | 2.8×10¹⁴ | 6.3×10¹⁵ | 5.0×10¹⁶ | 0.81 |
| Tl-on-Cs antisite at −1 (cm⁻³) | 7.7×10¹¹ | 1.4×10¹⁴ | 3.0×10¹⁵ | 2.3×10¹⁶ | 0.79 |
| Rb-on-Cs antisite at −1 (cm⁻³) | 3.9×10¹¹ | 8.7×10¹³ | 2.2×10¹⁵ | 1.8×10¹⁶ | 0.77 |
| Free holes (cm⁻³) | 3.0×10¹⁰ | 2.2×10¹³ | 1.3×10¹⁵ | 2.0×10¹⁶ |  |
| Free electrons (cm⁻³) | 9.6×10⁷ | 2.3×10¹¹ | 2.7×10¹³ | 6.6×10¹⁴ |  |
| Fermi level after cooling to 300 K (eV) | 1.07 | 1.11 | 1.14 | 1.15 |  |
| Free holes after cooling (cm⁻³) | 8.0×10² | 1.3×10² | 5.2×10¹ | 3.2×10¹ |  |
| Free electrons after cooling (cm⁻³) | 1.8×10³ | 1.1×10⁴ | 2.8×10⁴ | 4.6×10⁴ |  |
| Self-trapped electrons (cm⁻³) | 6.3×10¹⁰ | 2.9×10¹³ | 1.1×10¹⁵ | 1.3×10¹⁶ |  |
| Self-trapped electrons after cooling (cm⁻³) | 2.6×10⁷ | 1.6×10⁸ | 4.1×10⁸ | 6.5×10⁸ |  |

The neutrality was solved again 300 times, with each formation and trapping energy drawn independently from its error bar. The middle 68% of those put the Fermi level at 600 K at 0.87 to 0.96 eV and the Rb-on-Cs antisite at 0 at 1.4×10²¹ to 1.5×10²¹ cm⁻³, and after cooling gave 1.6×10¹ to 4.5×10³ free holes and 3.3×10² to 9.0×10⁴ free electrons per cm³, with 2.5×10⁶ to 1.9×10⁹ self-trapped electrons.

When fixed by the rival phases, the Rb-on-Cs antisite at 0 fills 86% of the sites equivalent to its own at 600 K, which is beyond the dilute limit, so the figures only show that such disorder is easy.

In cooling, each kind of defect keeps the number that it had when hot, and only its charge changes.

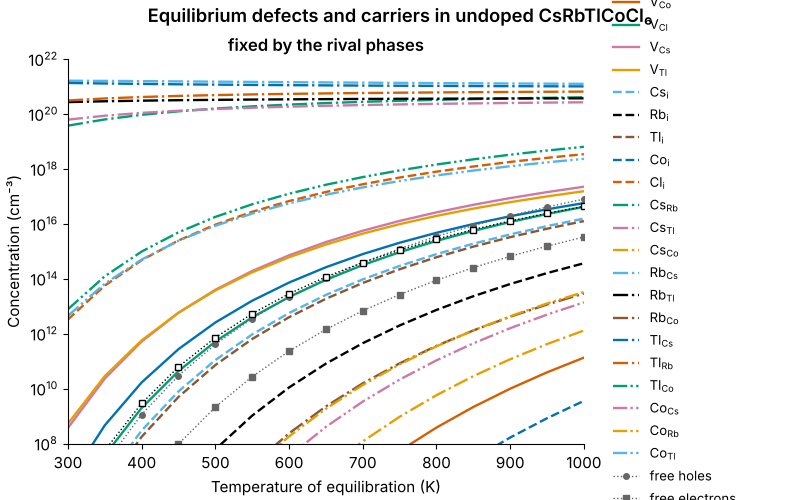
The concentrations of defects, summed over their charge states, and of carriers, if the crystal reaches equilibrium at each temperature. The formation energies and chemical potentials are those at 0 K. Two defects that compensate each other have nearly the same curve, so one can hide the other. What stays below the axis is left out.

### Limits on doping

Doping moves the Fermi level towards a band, which makes the defects of opposite sign cheaper, and it stops where one of them costs nothing. Each limit is taken at the point of the chemical potentials' region that favours it most, which a linear programme finds, and which can lie between corners. For p-type doping that is Δμ = −4.06 eV for Cs, −3.82 eV for Rb, −1.58 eV for Tl, −2.69 eV for Co and −0.58 eV for Cl. For n-type doping that is Δμ = −4.03 eV for Cs, −3.79 eV for Rb, −1.56 eV for Tl, −2.67 eV for Co and −0.60 eV for Cl. Even under the best conditions for p-type doping, the Tl-on-Co antisite at +1 costs nothing once the Fermi level falls to 0.45 eV, which is 0.45 eV short of the valence band. Even under the best conditions for n-type doping, the Co-on-Tl antisite at −1 costs nothing once the Fermi level rises to 1.44 eV, which is 0.66 eV short of the conduction band. This says nothing of whether a suitable dopant exists.

### Limits

The supercell has 80 atoms. In 160 atoms the energy changed by 0.00 eV for the Rb-on-Cs antisite at 0 and 0.00 eV for the Tl-on-Cs antisite at 0. Each kind was calculated on one site, from one start for each charge, except for the few that were started again, where the lowest corrected formation energy counts. Clusters and impurities are left out, so the commonest defect is only that among defects of single atoms. Of the 68 states that count, 2 hadn't finished relaxing. In 9 of the others the energy had nearly stopped falling, but a force of over 0.1 eV/Å was left. The error bars cover the k-points, the charge correction and the unfinished relaxation, and leave out the cell's size, the functional and any lower minimum that no start found. The gap of 2.10 eV is that of r²SCAN+rVV10+U, against 2.69 eV in HSE06, and the free carriers and doping limits depend on it. Charges beyond those listed weren't tried. Semilocal DFT tends to bind holes on anions too weakly. The filling of the shells with U wasn't controlled, so part of an energy's change with k may be a change of filling. Spin–orbit coupling is left out. The balance between an ion's charges, and so the levels and chemical potentials, depends on U. Only one of the polymorph's orderings was used, and it stands for orderings with 28% of the weight at 300 K. The ions' moments start with 2 Co up and 2 Co down in the cell of 40 atoms, an order taken from the study of its magnetism. A Hubbard term is added, with U − J = 2.2 eV on the d shell of Co (fitted so that the shell has HSE06's moment), in the crystal and in every phase that holds that element.

## Bound pairs of defects in polymorph F1 of CsRbTlCoCl₆

Defects of opposite charge attract, and two antisites that undo each other can sit side by side. So the cheapest neutral exchanges or pairs of vacancies were put in one cell and relaxed, the first on its chosen site and the second on the nearest site of its kind. A vacancy near its own interstitial wasn't tried. Such a pair may heal, but where it doesn't it can be much cheaper than the two apart. Such a cell is neutral, but its dipole still meets its images. That is taken away as for two point charges, of the size that the two have when apart, in the static permittivity, and half of it joins the error bar, taken at their nominal charges if those are larger.

The supercell of 80 atoms, the settings of VASP's r²SCAN+rVV10+U, the formation energy and the crystal's chemical potentials are those of the native point defects. There the perfect cell's energy was −1229.9549 eV, and the band edges gave E_v = −0.224 eV and a gap of 2.10 eV.

### The Cs-on-Rb antisite with the Rb-on-Cs antisite

The two sites are 4.48 Å apart in the perfect crystal. VASP printed this energy after each step of the relaxation, in eV, and then these last iterations.

```
   1 F= -.12298038E+04 E0= -.12298038E+04  d E =-.215125E-23  mag=     0.0030
   1 F= -.12298680E+04 E0= -.12298680E+04  d E =-.122987E+04  mag=    -0.0000
   2 F= -.12298783E+04 E0= -.12298783E+04  d E =-.122988E+04  mag=     0.0000
   3 F= -.12298829E+04 E0= -.12298829E+04  d E =-.122988E+04  mag=    -0.0000
   1 F= -.12298865E+04 E0= -.12298865E+04  d E =-.684472E-21  mag=    -0.0000
   1 F= -.12296840E+04 E0= -.12296840E+04  d E =-.882694E-21  mag=     0.0000
   1 F= -.12292210E+04 E0= -.12292210E+04  d E =-.159223E-22  mag=     5.9978
   1 F= -.12298519E+04 E0= -.12298519E+04  d E =-.543956E-22  mag=    -0.0000
   1 F= -.12298840E+04 E0= -.12298840E+04  d E =-.164090E-23  mag=    -0.0000
   1 F= -.12298867E+04 E0= -.12298867E+04  d E =-.101009E-21  mag=    -0.0000
   1 F= -.12298667E+04 E0= -.12298667E+04  d E =-.108104E-18  mag=     0.0000
   1 F= -.12298685E+04 E0= -.12298685E+04  d E =-.124583E-13  mag=     0.0000
   1 F= -.12293902E+04 E0= -.12293902E+04  d E =-.882154E-21  mag=     0.0024
   1 F= -.12294389E+04 E0= -.12294389E+04  d E =-.325628E-26  mag=    -5.9673
   1 F= -.12298859E+04 E0= -.12298859E+04  d E =-.224220E-21  mag=    -0.0006
   1 F= -.12298883E+04 E0= -.12298883E+04  d E =-.122989E+04  mag=    -0.0000
   1 F= -.12298889E+04 E0= -.12298889E+04  d E =-.109669E-23  mag=    -0.0000
   1 F= -.12295153E+04 E0= -.12295153E+04  d E =-.155973E-18  mag=    -0.0000
   1 F= -.12298860E+04 E0= -.12298860E+04  d E =-.306542E-22  mag=     6.0002

       N       E                     dE             d eps       ncg     rms          rms(c)
...
DAV:  32    -0.122988361684E+04   -0.35614E-03   -0.41436E-04   928   0.519E-02    0.649E-02
DAV:  33    -0.122988408979E+04   -0.47295E-03   -0.78498E-04   992   0.807E-02    0.577E-02
DAV:  34    -0.122988489415E+04   -0.80436E-03   -0.41662E-03  1176   0.164E-01    0.548E-02
DAV:  35    -0.122988544054E+04   -0.54639E-03   -0.53185E-03  1296   0.180E-01    0.527E-02
DAV:  36    -0.122988581091E+04   -0.37037E-03   -0.13690E-03  1112   0.843E-02    0.381E-02
DAV:  37    -0.122988596004E+04   -0.14913E-03   -0.93235E-04  1008   0.755E-02
   1 F= -.12298860E+04 E0= -.12298860E+04  d E =-.306542E-22  mag=     6.0002

  free  energy   TOTEN  =     -1229.88596004 eV
  energy  without entropy=    -1229.88596004  energy(sigma->0) =    -1229.88596004
```

With the other k-point the same atoms gave this.

```
   1 F= -.12298716E+04 E0= -.12298716E+04  d E =-.150667E-24  mag=     6.0002
```

Among the native defects, the two relaxed states gave these values.

| State | E_defect − E_perfect (eV) | Far atoms' constant (V) | E_corr (eV) | E_f against the pure elements, at E_F = 0 (eV) |
|---|---|---|---|---|
| Cs-on-Rb antisite at 0 | −11.064 | 0.000 | 0.000 | −0.14 |
| Rb-on-Cs antisite at 0 | 11.066 | 0.000 | 0.000 | 0.14 |

The pair's cell lies −1229.8860 − (−1229.9549) = 0.069 eV from the perfect one, and its largest force ended at 0.028 eV/Å. The last 5 of those steps, a run of their own, and the second sampling of k took 65 min of wall time on 16 CPU cores. Far apart the two are cheapest at charges 0 and 0, where they cost (−11.064) + (0.000) + (11.066) + (0.000) = 0.003 eV, counting each one's difference and its correction. Their binding energy is 0.003 − (0.069) = −0.07 ± 0.01 eV, where a positive value means that they attract. The error bar covers the k-points, the corrections and the three relaxations, and leaves out strain between images and the functional. An exchange adds and removes nothing, so the pair costs 0.07 eV under any conditions.

### The Cs-on-Tl antisite with the Tl-on-Cs antisite

The two sites are 4.47 Å apart in the perfect crystal. VASP printed this energy after each step of the relaxation, in eV, and then these last iterations.

```
   1 F= -.12294705E+04 E0= -.12294705E+04  d E =-.550513E-11  mag=    -0.0012
   1 F= -.12298340E+04 E0= -.12298340E+04  d E =-.122983E+04  mag=     0.0000
   2 F= -.12299074E+04 E0= -.12299074E+04  d E =-.122991E+04  mag=    -0.0000
   3 F= -.12299196E+04 E0= -.12299196E+04  d E =-.122992E+04  mag=    -0.0000
   4 F= -.12299249E+04 E0= -.12299249E+04  d E =-.122992E+04  mag=    -0.0000
   1 F= -.12299288E+04 E0= -.12299288E+04  d E =-.541272E-21  mag=    -0.0000
   1 F= -.12297574E+04 E0= -.12297574E+04  d E =-.973223E-22  mag=    -0.0030
   1 F= -.12299268E+04 E0= -.12299268E+04  d E =-.185169E-19  mag=    -0.0000
   1 F= -.12299330E+04 E0= -.12299330E+04  d E =-.575314E-19  mag=    -0.0000
   1 F= -.12296326E+04 E0= -.12296326E+04  d E =-.300873E-19  mag=    -0.0000
   1 F= -.12281447E+04 E0= -.12281447E+04  d E =-.591596E-12  mag=    -9.9974
   1 F= -.12297378E+04 E0= -.12297378E+04  d E =-.421525E-23  mag=     0.0000
   1 F= -.12299194E+04 E0= -.12299194E+04  d E =-.416362E-23  mag=    -6.0007

       N       E                     dE             d eps       ncg     rms          rms(c)
...
DAV:  20    -0.122992724921E+04    0.19222E-02   -0.71491E-03  1672   0.386E-01    0.396E-01
DAV:  21    -0.122992247789E+04    0.47713E-02   -0.66190E-03  1928   0.458E-01    0.229E-01
DAV:  22    -0.122991905202E+04    0.34259E-02   -0.13116E-02  1752   0.458E-01    0.267E-01
DAV:  23    -0.122991910359E+04   -0.51572E-04   -0.10031E-02  1640   0.254E-01    0.210E-01
DAV:  24    -0.122991940161E+04   -0.29802E-03   -0.10474E-03  1304   0.136E-01    0.143E-01
DAV:  25    -0.122991942863E+04   -0.27020E-04   -0.37933E-04   872   0.121E-01
   1 F= -.12299194E+04 E0= -.12299194E+04  d E =-.416362E-23  mag=    -6.0007

  free  energy   TOTEN  =     -1229.91942863 eV
  energy  without entropy=    -1229.91942863  energy(sigma->0) =    -1229.91942863
```

With the other k-point the same atoms gave this.

```
   1 F= -.12299105E+04 E0= -.12299105E+04  d E =-.262301E-24  mag=    -6.0003
```

Among the native defects, the two relaxed states gave these values.

| State | E_defect − E_perfect (eV) | Far atoms' constant (V) | E_corr (eV) | E_f against the pure elements, at E_F = 0 (eV) |
|---|---|---|---|---|
| Cs-on-Tl antisite at 0 | 25.852 | 0.000 | 0.000 | −2.40 |
| Tl-on-Cs antisite at 0 | −25.823 | 0.000 | 0.000 | 2.43 |

The pair's cell lies −1229.9194 − (−1229.9549) = 0.035 eV from the perfect one, and its largest force ended at 0.086 eV/Å. The relaxation and the second sampling of k took 257 min of wall time on 16 CPU cores. Far apart the two are cheapest at charges 0 and 0, where they cost (25.852) + (0.000) + (−25.823) + (0.000) = 0.028 eV, counting each one's difference and its correction. Their binding energy is 0.028 − (0.035) = −0.01 ± 0.03 eV, where a positive value means that they attract. The error bar covers the k-points, the corrections and the three relaxations, and leaves out strain between images and the functional. An exchange adds and removes nothing, so the pair costs 0.04 eV under any conditions.

### The Rb-on-Tl antisite with the Tl-on-Rb antisite

The two sites are 4.70 Å apart in the perfect crystal. VASP printed this energy after each step of the relaxation, in eV, and then these last iterations.

```
   1 F= -.12297140E+04 E0= -.12297140E+04  d E =-.357024E-26  mag=     0.0016
   1 F= -.12298718E+04 E0= -.12298718E+04  d E =-.122987E+04  mag=     0.0000
   2 F= -.12298894E+04 E0= -.12298894E+04  d E =-.122989E+04  mag=    -0.0000
   3 F= -.12298948E+04 E0= -.12298948E+04  d E =-.122989E+04  mag=    -0.0000
   4 F= -.12298956E+04 E0= -.12298956E+04  d E =-.122990E+04  mag=    -0.0000
   1 F= -.12298972E+04 E0= -.12298972E+04  d E =-.294919E-18  mag=    -0.0000

       N       E                     dE             d eps       ncg     rms          rms(c)
...
DAV:   5    -0.122990206595E+04   -0.39704E-02   -0.63157E-02  1504   0.495E-01    0.783E-01
DAV:   6    -0.122990045401E+04    0.16119E-02   -0.65748E-03  1808   0.274E-01    0.384E-01
DAV:   7    -0.122989790844E+04    0.25456E-02   -0.51361E-03  1664   0.233E-01    0.210E-01
DAV:   8    -0.122989753463E+04    0.37380E-03   -0.22985E-03  1360   0.111E-01    0.975E-02
DAV:   9    -0.122989735952E+04    0.17511E-03   -0.37763E-04   800   0.543E-02    0.826E-02
DAV:  10    -0.122989723497E+04    0.12455E-03   -0.14813E-04   736   0.692E-02
   1 F= -.12298972E+04 E0= -.12298972E+04  d E =-.294919E-18  mag=    -0.0000

  free  energy   TOTEN  =     -1229.89723497 eV
  energy  without entropy=    -1229.89723497  energy(sigma->0) =    -1229.89723497
```

With the other k-point the same atoms gave this.

```
   1 F= -.12298800E+04 E0= -.12298800E+04  d E =-.977253E-12  mag=    -0.0000
```

Among the native defects, the two relaxed states gave these values.

| State | E_defect − E_perfect (eV) | Far atoms' constant (V) | E_corr (eV) | E_f against the pure elements, at E_F = 0 (eV) |
|---|---|---|---|---|
| Rb-on-Tl antisite at 0 | 36.967 | 0.000 | 0.000 | −2.22 |
| Tl-on-Rb antisite at 0 | −36.910 | 0.000 | 0.000 | 2.27 |

The pair's cell lies −1229.8972 − (−1229.9549) = 0.058 eV from the perfect one, and its largest force ended at 0.027 eV/Å. The relaxation and the second sampling of k took 25 min of wall time on 16 CPU cores. Far apart the two are cheapest at charges 0 and 0, where they cost (36.967) + (0.000) + (−36.910) + (0.000) = 0.057 eV, counting each one's difference and its correction. Their binding energy is 0.057 − (0.058) = 0.00 ± 0.01 eV, where a positive value means that they attract. The error bar covers the k-points, the corrections and the three relaxations, and leaves out strain between images and the functional. An exchange adds and removes nothing, so the pair costs 0.06 eV under any conditions.

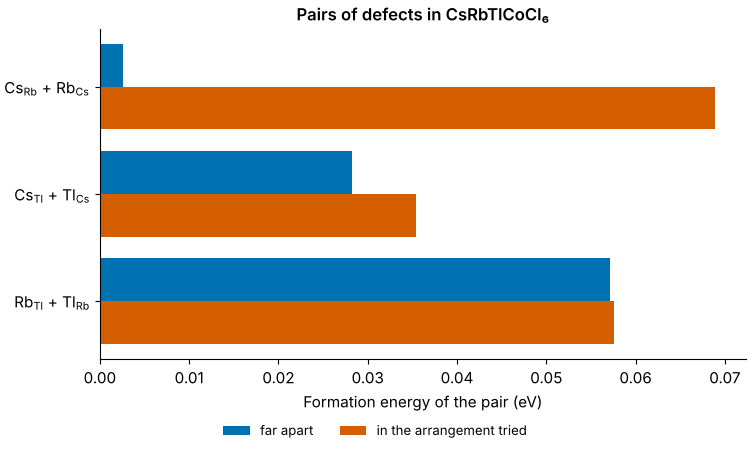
Each neutral pair's formation energy with its two defects far apart, and with the second on the nearest site of its kind to the first one's chosen site, which needn't be the closest pair in the crystal. The difference is their binding energy. A subscript is the site.

One arrangement of each pair was tried: the first defect on its chosen site, and the second on the nearest to that, which needn't be its own best. Another may bind more strongly.

